# Simulated properties of TiMn2Se4O2, polymorph F1 (part 2 of 2)

The nominal charges in TiMn2Se4O2 are Ti +4, Mn +4, Se -2 and O -2. A structure search gave the polymorphs and their orderings their names. “The learned potential” is the interatomic potential of that search. PET-MAD and PET-OMat are open learned potentials, and are named wherever they're used. These logs supplement a report on the compound, whose other calculations supply the inputs that aren't derived here.

F1-1, one ordering of polymorph F1, as relaxed in r²SCAN+rVV10 with no U, in fractional coordinates:
P21; a 7.146, b 5.194, c 9.410, α 90.0, β 101.4, γ 90.0
Ti 2a 0.913 0.547 0.593
Mn 2a 0.508 0.414 0.388
Mn 2a 0.750 0.534 0.001
Se 2a 0.062 0.329 0.158
Se 2a 0.429 0.710 0.848
Se 2a 0.253 0.705 0.228
Se 2a 0.225 0.354 0.780
O 2a 0.340 0.141 0.459
O 2a 0.070 0.782 0.530
Ti has 5 Se/O at 1.82–2.74 Å; Mn has 4 or 6 Se/O at 2.01–2.75 Å; Se–Se contacts of 2.36–2.40 Å.
By those neighbours, the Ti polyhedra share corners with one another and form chains; the Mn polyhedra share corners with one another and form a three-dimensional network. All the bonds between cations and anions together form a three-dimensional network.

A calculation below may use another cell or other axes, or relax the structure again.

## Native point defects in polymorph F1 of TiMn₂Se₄O₂

### The set-up

The host is state F1-1, which belongs to polymorph F1. Its space group is P2_1, with 18 atoms in its smallest cell.

Each defect is put in a supercell of 72 atoms, whose edges are 10.75, 11.84 and 12.61 Å and whose angles are 83.8°, 72.5° and 112.3°. A defect lies 10.75 Å from its nearest image. The supercell's vectors are the rows (1, 0, 1), (1, −1, −1) and (2, 1, 0) in the small cell's. The cell is held at the perfect crystal's size and shape, as suits a dilute defect, and all the atoms move, with no symmetry imposed.

The energies are from VASP in r²SCAN+rVV10, with plane waves to 420 eV and lighter PAW datasets than the crystal's own relaxation had, as is usual for supercells. The supercell has one k-point, (0.230, 0.228, 0.250), chosen so that the waves of the shortest lattice vectors are small there, which is meant to average a defect level's dispersion. A second point, (0.230, 0.103, −0.292), is used to measure the error of that choice. VASP's output for the small cell, with these settings, ended as follows.

```
       N       E                     dE             d eps       ncg     rms          rms(c)
...
DAV:  13    -0.242444539310E+03   -0.23484E-02   -0.13960E-02  8694   0.609E-01    0.383E-01
DAV:  14    -0.242446713954E+03   -0.21746E-02   -0.37752E-03 10314   0.309E-01    0.190E-01
DAV:  15    -0.242447985813E+03   -0.12719E-02   -0.18858E-03  9027   0.184E-01    0.985E-02
DAV:  16    -0.242448173417E+03   -0.18760E-03   -0.41793E-04 10269   0.958E-02    0.602E-02
DAV:  17    -0.242448265998E+03   -0.92581E-04   -0.46192E-05  8307   0.406E-02    0.349E-02
DAV:  18    -0.242448298161E+03   -0.32163E-04   -0.57164E-05  8001   0.307E-02    0.150E-02
DAV:  19    -0.242448308093E+03   -0.99327E-05   -0.64893E-06  4914   0.145E-02    0.941E-03
DAV:  20    -0.242448301605E+03    0.64880E-05   -0.74272E-06  5085   0.170E-02
   1 F= -.24244830E+03 E0= -.24244830E+03  d E =-.377345E-25  mag=    -0.0000

  free  energy   TOTEN  =      -242.44830161 eV
  energy  without entropy=     -242.44830161  energy(sigma->0) =     -242.44830161
```

The perfect supercell's runs took 15 min of wall time on 16 CPU cores. VASP's last iterations for it, and its energy in eV, were these.

```
       N       E                     dE             d eps       ncg     rms          rms(c)
...
DAV:   4    -0.969436080306E+03    0.66693E-01   -0.24555E-01  1472   0.193E+00    0.493E-01
DAV:   5    -0.969445175597E+03   -0.90953E-02   -0.10076E-01  1296   0.762E-01    0.585E-01
DAV:   6    -0.969444516335E+03    0.65926E-03   -0.41589E-03  1464   0.156E-01    0.514E-01
DAV:   7    -0.969442718155E+03    0.17982E-02   -0.72639E-03  1400   0.192E-01    0.340E-01
DAV:   8    -0.969442569344E+03    0.14881E-03   -0.77698E-03  1472   0.230E-01    0.193E-01
DAV:   9    -0.969442622256E+03   -0.52912E-04   -0.12548E-03  1104   0.100E-01
   1 F= -.96944262E+03 E0= -.96944262E+03  d E =-.788452E-19  mag=    -0.0000

  free  energy   TOTEN  =      -969.44262226 eV
  energy  without entropy=     -969.44262226  energy(sigma->0) =     -969.44262226
```

With the second sampling of k, which measures the error of the first, it gave this.

```
   1 F= -.96965916E+03 E0= -.96965916E+03  d E =-.174873E-14  mag=    -0.0000
```

Its levels round the gap, in eV, were these.

```
 spin component 1
 k-point     1 :       0.2300    0.2280    0.2500
  band No.  band energies     occupation
    283       3.3632      1.00000
    284       3.3759      1.00000
    285       3.5999      1.00000
    286       3.7543      1.00000
    287       3.7686      1.00000
    288       3.8383      1.00000
    289       4.9716      0.00000
    290       5.0613      0.00000
    291       5.0998      0.00000
    292       5.1128      0.00000
    293       5.1594      0.00000
    294       5.1734      0.00000
 spin component 2
 k-point     1 :       0.2300    0.2280    0.2500
  band No.  band energies     occupation
    283       3.3496      1.00000
    284       3.5160      1.00000
    285       3.6151      1.00000
    286       3.7047      1.00000
    287       3.7064      1.00000
    288       3.7525      1.00000
    289       4.9412      0.00000
    290       5.0484      0.00000
    291       5.0832      0.00000
    292       5.1626      0.00000
    293       5.1898      0.00000
    294       5.2281      0.00000
```

It printed this electrostatic potential at each atom, as an electron's energy in eV. Its atoms are O 1 to 16, Ti 17 to 24, Mn 25 to 40 and Se 41 to 72.

```
       1 -75.2874       2 -75.2765       3 -75.4442       4 -75.4561       5 -75.2644
       6 -75.2746       7 -75.4360       8 -75.4435       9 -75.2874      10 -75.2771
      11 -75.4451      12 -75.4554      13 -75.2656      14 -75.2759      15 -75.4368
      16 -75.4426      17 -58.9446      18 -58.9403      19 -58.9444      20 -58.9409
      21 -58.9447      22 -58.9401      23 -58.9442      24 -58.9409      25 -75.8867
      26 -75.9070      27 -75.8870      28 -75.8895      29 -75.8890      30 -75.9070
      31 -75.8910      32 -75.8853      33 -75.8864      34 -75.9068      35 -75.8872
      36 -75.8895      37 -75.8890      38 -75.9071      39 -75.8913      40 -75.8858
      41 -58.8412      42 -58.7993      43 -58.8209      44 -58.8151      45 -58.5627
      46 -58.8487      47 -58.5752      48 -58.8379      49 -58.8448      50 -58.8037
      51 -58.8242      52 -58.8164      53 -58.5599      54 -58.8486      55 -58.5736
      56 -58.8334      57 -58.8406      58 -58.7993      59 -58.8208      60 -58.8150
      61 -58.5626      62 -58.8485      63 -58.5750      64 -58.8381      65 -58.8447
      66 -58.8038      67 -58.8245      68 -58.8163      69 -58.5597      70 -58.8487
      71 -58.5734      72 -58.8335
```

With these settings the largest force in the small cell was 0.336 eV/Å, so its atoms were relaxed again, which left 0.023 eV/Å on a 5×4×3 mesh. All the work on the small cell took 4 min of wall time on 60 CPU cores. The perfect supercell's energy is −969.4426 eV, or −13.4645 eV per atom, against −242.4483/18 = −13.4694 from the small cell on that mesh. Defects are compared with the perfect supercell, and the second sampling shows how much of that difference cancels. The ions' moments start with 2 Mn up and 2 Mn down in the cell of 18 atoms, an order taken from the study of its magnetism. A Hubbard term is added, with U − J = 1.9 eV on the d shell of Mn (fitted so that the shell has HSE06's moment in polymorph S24), in the crystal and in every phase that holds that element.

A defect's formation energy is

E_f = E_defect − E_perfect + E_corr − Σ n_i μ_i + q (E_v + E_F),

where n_i atoms of element i are added from a reservoir at the chemical potential μ_i, q is the defect's charge, E_v is the top of the valence band, E_F is the Fermi level above it, and E_corr removes what the charge owes to the cell's finite size. The sections that follow find each term.

The builds of VASP (r numbers its revisions) were r10 for the crystal's own cells, and r8 and an earlier one for the competing phases.

### The band edges and the screening

These are the small cell's levels, in eV, at the k-points that hold the valence band's top and the conduction band's bottom.

```
 spin component 2
 k-point     3 :       0.4000    0.0000    0.0000
  band No.  band energies     occupation
     69       3.0926      1.00000
     70       3.3735      1.00000
     71       3.5463      1.00000
     72       3.8867      1.00000
     73       5.0402      0.00000
     74       5.1354      0.00000
     75       5.2975      0.00000

 spin component 1
 k-point     2 :       0.0000    0.5000   -0.5000
  band No.  band energies     occupation
     70       2.8807      1.00000
     71       3.0943      1.00000
     72       3.7399      1.00000
     73       4.8817      0.00000
     74       4.9821      0.00000
     75       5.2538      0.00000
     76       5.4964      0.00000
```

In the small cell the valence band's top is at 3.887 eV and the conduction band's bottom at 4.882 eV, from the cell's mean electrostatic potential. That is a gap of 1.00 eV with the Hubbard term, against 0.38 eV with the fuller PAW datasets and cutoff of the crystal's own relaxation and no such term, where the spins were also parallel.

The edges aren't shifted to a hybrid functional's here, so E_v = 3.887 eV and the gap of 1.00 eV are those of r²SCAN+rVV10+U. The calculation of the optical properties, which has its error bar, gave this polymorph an HSE06 gap of 1.56 eV, 0.56 eV wider than the one used here. So a level's distance from an edge may be off by about that much, and the free carriers are probably overcounted.

A charged defect is screened by both the electrons and the relaxed ions, so its correction needs the static permittivity.

The tensor is the one that DFT gave for this polymorph's dielectric response, and its principal values are 10.7, 14.7 and 19.6.

| Static permittivity | x | y | z |
|---|---|---|---|
| x | 14.61 | 0.00 | −0.62 |
| y | 0.00 | 19.56 | 0.00 |
| z | −0.62 | 0.00 | 10.81 |

### The chemical potentials

The potentials must add up to the crystal's energy, and mustn't be so high that another phase would grow instead. From the competing phases that the structure search had relaxed in its learned potential, those that bound this region were picked, with the pure elements, and calculated with the supercells' settings. Each takes the form that that potential puts lowest at 0 K, or a nearly equal one, so molecular elements are solids or lone molecules with no thermal energy. A U suits ions and not metals, so the pure metals that have one, and their alloys, may be far too high, the more so if they ran without moments. That shifts their Δμ and every value against the pure elements, but cancels under any condition that those phases don't bound. A phase whose cell had already been relaxed in DFT, for the crystal's stability, keeps that cell, and only its atoms move.

VASP's last line for each phase is this, with the cell that it's for.

```
Mn1Se1          1 F= -.29881981E+02 E0= -.29881981E+02  d E =-.386544E-36  mag=     5.0000
Ti2Mn2O6        1 F= -.11651775E+03 E0= -.11651775E+03  d E =-.156106E-26  mag=    10.0000
Mn29            1 F= -.37423821E+03 E0= -.37418832E+03  d E =-.997762E-01  mag=   111.4244
O4Ti2           1 F= -.68488089E+02 E0= -.68488089E+02  d E =-.230871E-50
Ti1Se2          1 F= -.44923231E+02 E0= -.44922139E+02  d E =-.218347E-02
Ti2             1 F= -.25395693E+02 E0= -.25391303E+02  d E =-.878019E-02
Se3             1 F= -.42476266E+02 E0= -.42476266E+02  d E =-.316101E-14
O2              1 F= -.11352063E+02 E0= -.11352063E+02  d E =-.307837E-23  mag=     2.0000
Se10Ti2         1 F= -.17469100E+03 E0= -.17469100E+03  d E =-.219383E-11
Se6Ti2          1 F= -.11796998E+03 E0= -.11796998E+03  d E =-.294771E-11
```

A phase's energy is its E0 over its atoms, and its formation energy is that less the pure elements' in the same proportions. For the crystal that is −13.4694 − (0.1111 × (−12.6957) + 0.2222 × (−12.9030) + 0.4444 × (−14.1588) + 0.2222 × (−5.6760)) = −1.637 eV per atom.

| Phase | Space group | Energy (eV/atom) | Formation energy (eV/atom) | In the learned potential | Source | Wall time |
|---|---|---|---|---|---|---|
| MnSe | Fm-3m | −14.9410 | −1.410 | −0.949 | DFT | 29 s on 16 CPU cores, with the cell held |
| TiMnO₃ | R-3 | −11.6518 | −3.126 | −2.816 | DFT | 10 min on 16 CPU cores, with the cell's relaxation |
| Mn | I-43m | −12.9030 | 0.000 | 0.000 | DFT | 138 min on 60 CPU cores, with the cell's relaxation |
| TiO₂ | I4_1/amd | −11.4147 | −3.399 | −3.226 | DFT | 3 min on 16 CPU cores, with the cell held |
| TiSe₂ | P-3m1 | −14.9740 | −1.303 | −1.215 | DFT | 4 min on 16 CPU cores, with the cell's relaxation |
| Ti | P6_3/mmc | −12.6957 | 0.000 | 0.000 | DFT | 56 s on 16 CPU cores, with the cell's relaxation |
| Se | P3_221 | −14.1588 | 0.000 | 0.000 | DFT | 3 min on 16 CPU cores, with the cell's relaxation |
| O | a lone molecule | −5.6760 | 0.000 | 0.000 | DFT | 9 min on 16 CPU cores, with the cell held |
| TiSe₅ | Cmcm | −14.5576 | −0.643 | −0.626 | DFT | 11 min on 16 CPU cores, with the cell's relaxation |
| TiSe₃ | P2_1/m | −14.7462 | −0.953 | −0.931 | DFT | 11 min on 16 CPU cores, with the cell's relaxation |
| TiMn₂Se₄O₂ | P2_1 | −13.4694 | −1.637 |  | DFT |  |

With these settings the crystal lies 122 meV per atom above a mixture of MnSe, TiO₂ and Se, so no chemical potentials make it stable. A choice has to be made, and the one made here is to raise every other phase by those 122 meV per atom. The crystal then just touches that mixture, and the potentials can move only as far as the mixture's own can. This describes a metastable crystal that is kept from splitting, and a potential can exceed its pure element's by that much.

Writing Δμ for a potential less the pure element's, the crystal requires 0.1111 Δμ(Ti) + 0.2222 Δμ(Mn) + 0.4444 Δμ(Se) + 0.2222 Δμ(O) = −1.637 eV. The region's corners are these, in eV.

| Δμ(Ti) | Δμ(Mn) | Δμ(Se) | Δμ(O) | Phases that it touches |
|---|---|---|---|---|
| −4.84 | −2.70 | 0.12 | −2.49 | MnSe, TiMnO₃, TiO₂, Se |
| −3.79 | −2.70 | 0.12 | −3.02 | MnSe, TiO₂, TiSe₂, Se |

Two conditions are followed in full, each the mean of the corners at one extreme. O-rich, where the crystal touches MnSe, TiMnO₃, TiO₂ and Se, has Δμ = −4.84 eV for Ti, −2.70 eV for Mn, 0.12 eV for Se and −2.49 eV for O. O-poor, where the crystal touches MnSe, TiO₂, TiSe₂ and Se, has Δμ = −3.79 eV for Ti, −2.70 eV for Mn, 0.12 eV for Se and −3.02 eV for O.

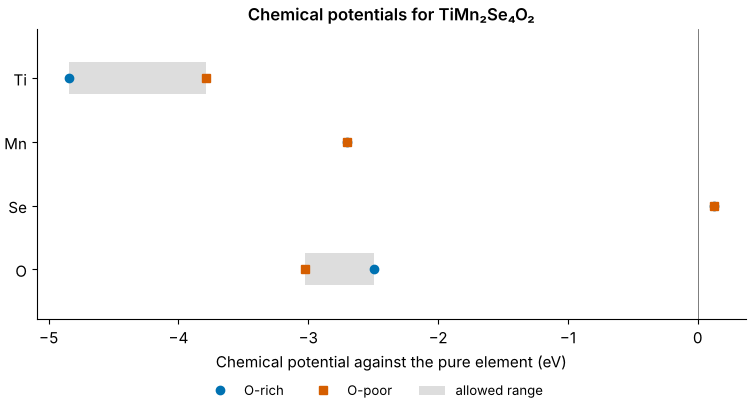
The range over which each element's chemical potential can vary, and its values under the two conditions that are used. The ranges aren't independent, since the potentials must add up to the crystal's own energy.

### Choosing each defect's site

The small cell has 9 distinct sites, and the widest corners of the atoms' Voronoi cells give 8 distinct voids. Its vectors are (0.000, −5.194, 0.000), (−7.146, 0.000, 0.004) and (1.850, 0.000, −9.226) Å.

| Site | Fractional coordinates | In the small cell | Nearest atom (Å) |
|---|---|---|---|
| Ti1 | 0.953 0.086 0.407 | 2 |  |
| Mn1 | 0.086 0.492 0.612 | 2 |  |
| Mn2 | 0.966 0.249 0.999 | 2 |  |
| Se1 | 0.170 0.938 0.842 | 2 |  |
| Se2 | 0.789 0.571 0.152 | 2 |  |
| Se3 | 0.794 0.747 0.772 | 2 |  |
| Se4 | 0.146 0.774 0.221 | 2 |  |
| O1 | 0.358 0.660 0.541 | 2 |  |
| O2 | 0.717 0.930 0.471 | 2 |  |
| void 1 | 0.026 0.677 0.970 | 2 | 2.35 |
| void 2 | 0.422 0.175 0.985 | 2 | 2.34 |
| void 3 | 0.829 0.506 0.902 | 2 | 2.31 |
| void 4 | 0.477 0.336 0.585 | 2 | 2.31 |
| void 5 | 0.608 0.468 0.655 | 2 | 2.29 |
| void 6 | 0.617 0.002 0.917 | 2 | 2.25 |
| void 7 | 0.560 0.818 0.255 | 2 | 2.19 |
| void 8 | 0.019 0.836 0.601 | 2 | 2.18 |

Every vacancy, interstitial and antisite was first relaxed, shaken and neutral, in the potential PET-MAD, with the far atoms held, and the lowest site of each kind went on to DFT. Cations and anions were put on one another's sites only where their electronegativities are close. Such a potential knows no charge states, so a charged defect may prefer another site. The table gives the energy that it returned for each, in eV, with a star where the relaxation hadn't ended. The perfect supercell's was −501.483.

| Defect | Sites | Chosen |
|---|---|---|
| Ti vacancy | Ti1 −488.249 | Ti1 |
| Ti interstitial | void 1 −511.351; void 2 −511.384; void 3 −509.307; void 4 −511.298; void 5 −511.222; void 6 −510.696; void 7 −511.076; void 8 −510.428 | void 2 |
| Ti-on-Mn antisite | Mn1 −502.005; Mn2 −501.246 | Mn1 |
| Mn vacancy | Mn1 −490.914; Mn2 −490.539 | Mn1 |
| Mn interstitial | void 1 −511.607; void 2 −511.565; void 3 −510.581; void 4 −509.625; void 5 −510.212*; void 6 −511.344; void 7 −511.130; void 8 −510.721 | void 1 |
| Mn-on-Ti antisite | Ti1 −499.479 | Ti1 |
| Se vacancy | Se1 −496.169; Se2 −494.931; Se3 −494.738; Se4 −495.691 | Se1 |
| Se interstitial | void 1 −502.786; void 2 −502.762; void 3 −503.185*; void 4 −504.464; void 5 −504.513; void 6 −504.144*; void 7 −504.394; void 8 −505.003 | void 8 |
| Se-on-O antisite | O1 −497.258; O2 −496.579 | O1 |
| O vacancy | O1 −490.719; O2 −491.301 | O2 |
| O interstitial | void 1 −507.172; void 2 −506.161; void 3 −507.865*; void 4 −508.162*; void 5 −508.073*; void 6 −507.774; void 7 −507.158; void 8 −509.096 | void 8 |
| O-on-Se antisite | Se1 −504.022; Se2 −504.364; Se3 −504.227; Se4 −504.866 | Se4 |

Together these 50 relaxations took 3 min of wall time on 60 CPU cores.

As a check on that choice, the same relaxations were made in PET-OMat. The two potentials move the perfect crystal's atoms from DFT's places by 0.72 and 0.04 Å (root mean square). Where the second prefers another site, that one went to DFT too, and the lower energy counts.

| Defect | Sites |
|---|---|
| Ti vacancy | Ti1 −442.542* |
| Ti interstitial | void 1 −465.665*; void 2 −464.399; void 3 −464.394; void 4 −466.188*; void 5 −466.279; void 6 −464.949*; void 7 −463.296; void 8 −466.410 |
| Ti-on-Mn antisite | Mn1 −456.707; Mn2 −456.711 |
| Mn vacancy | Mn1 −446.748; Mn2 −448.353 |
| Mn interstitial | void 1 −465.196; void 2 −463.876; void 3 −462.222; void 4 −462.810*; void 5 −464.299*; void 6 −462.517; void 7 −462.798*; void 8 −462.778 |
| Mn-on-Ti antisite | Ti1 −451.496 |
| Se vacancy | Se1 −451.232; Se2 −451.593; Se3 −451.289; Se4 −452.833* |
| Se interstitial | void 1 −456.570*; void 2 −457.963; void 3 −457.754; void 4 −458.161; void 5 −457.835; void 6 −459.208; void 7 −458.655; void 8 −458.076 |
| Se-on-O antisite | O1 −451.884; O2 −450.183 |
| O vacancy | O1 −448.064; O2 −445.318 |
| O interstitial | void 1 −461.238; void 2 −460.407; void 3 −461.193; void 4 −462.204*; void 5 −460.730*; void 6 −460.709; void 7 −460.422; void 8 −460.944 |
| O-on-Se antisite | Se1 −457.799; Se2 −458.024; Se3 −457.804; Se4 −457.866 |

Together these 50 relaxations took 1 min of wall time on 60 CPU cores.

### How a charged supercell is read

A charged supercell has a neutralising background, and its charge meets its own images. The correction is that of Kumagai and Oba: the energy of a point charge's lattice in the permittivity above is taken away, and so is q times the constant by which the potential at the far atoms differs from that point charge's. The scatter about that constant, to which strain, shifted layers and any carrier held far from the defect also add, goes into the error bar. One thing is added to their method. A host atom whose potential misses the far atoms' median by over 1.5 V, and five times their median miss, has usually changed its charge or its bonds. So it and its nearest neighbours aren't counted among the far atoms.

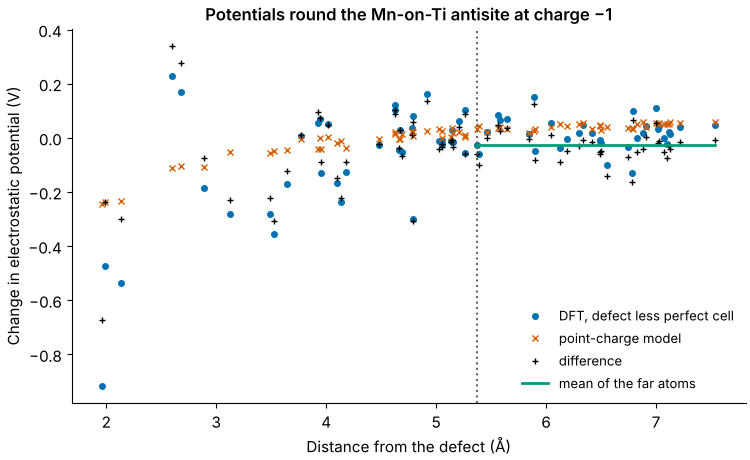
The change in potential at each atom round the Mn-on-Ti antisite at charge −1, against that of a screened point charge. Beyond the dotted line, at 5.37 Å, the difference averages −0.027 V and scatters by 0.057 V.

Each defect's orbitals are measured from the perfect supercell's highest filled level, 3.838 eV, after aligning the two cells' mean potentials. Those well inside its gap, which ends at 1.10 eV on this scale, are listed, with the last filled and first empty ones. That highest level isn't E_v, since the supercell's one k-point misses the true band edges. In the same functional those lie at 0.05 and 1.04 eV on this scale. Atoms are numbered as in each supercell.

An orbital spans 1/Σw² atoms, where w are its shares in the atoms' spheres. The perfect supercell's highest filled and lowest empty orbitals span 29.5 and 14.5. A carrier counts as gone to a band if its orbital spans over 40% as many atoms as that band's, and lies no more than 0.35 eV into the gap from it. If the orbital closely resembles the band's own, twice that depth is allowed. An orbital that spans at most 12 atoms, and is centred within 3.2 Å of the defect, always counts as the defect's own. So does one that is mostly on a single ion, or whose band's edge is itself a level of single ions. And so does one that lies over 0.2 eV into the gap, if its cell also lies that far below the next charge with a free carrier, both with the charge corrections, less the error bar, and without them.

### The defects, one by one

Each energy's error bar adds these in quadrature, in this order: its change with the second sampling of k, the charge times the scatter of the far atoms' potentials, and the energy that the optimiser still expected to gain, or that of the last three steps where a large force was left. The sum goes up to the next 0.01 eV, unless it's within 0.003 eV of the one below, and is never under 0.01 eV. In VASP's lines F is the free energy and E0 the energy without smearing, which is the one used, and the count of steps starts again whenever the program did. Each defect's first charges were guessed from its ions' nominal charges or valence electrons, and go up to three steps towards neutral or just past it. The cheaper defects at least got a further charge where the last was stable and wouldn't repel another carrier, or lost a carrier to a band, and some a second start where two charges had relaxed to different structures. A transition level's error bar is found in the same way, from the difference of its two states' changes with k and from their other parts, over the change of charge.

The nominal charges, +4 for Ti, +4 for Mn, −2 for Se and −2 for O, balance the formula and choose the charges and dopants that are tried. They needn't be the ions' real ones.

#### The Ti vacancy, on site Ti1

##### Charge −1

VASP printed this energy after each step of the relaxation, in eV, and then these last iterations.

```
   1 F= -.94079643E+03 E0= -.94079601E+03  d E =-.835107E-03  mag=     0.9997
   1 F= -.94300399E+03 E0= -.94300382E+03  d E =-.943004E+03  mag=     0.9819
   2 F= -.94373252E+03 E0= -.94373252E+03  d E =-.943733E+03  mag=     0.9967
   3 F= -.94422062E+03 E0= -.94422062E+03  d E =-.944221E+03  mag=     1.0017
   4 F= -.94450700E+03 E0= -.94450700E+03  d E =-.944507E+03  mag=     1.0012
   5 F= -.94462124E+03 E0= -.94462124E+03  d E =-.944621E+03  mag=     1.0000
   6 F= -.94469676E+03 E0= -.94469676E+03  d E =-.944697E+03  mag=     0.9997
   7 F= -.94474026E+03 E0= -.94474026E+03  d E =-.944740E+03  mag=     1.0001
   8 F= -.94477198E+03 E0= -.94477198E+03  d E =-.944772E+03  mag=     1.0025
   9 F= -.94479086E+03 E0= -.94479086E+03  d E =-.944791E+03  mag=     0.9999
  10 F= -.94480166E+03 E0= -.94480166E+03  d E =-.944802E+03  mag=     0.9995
  11 F= -.94480441E+03 E0= -.94480441E+03  d E =-.944804E+03  mag=     0.9988
  12 F= -.94480918E+03 E0= -.94480918E+03  d E =-.944809E+03  mag=     1.0003
  13 F= -.94481217E+03 E0= -.94481217E+03  d E =-.944812E+03  mag=     0.9993
  14 F= -.94481445E+03 E0= -.94481445E+03  d E =-.944814E+03  mag=     0.9994
  15 F= -.94481675E+03 E0= -.94481675E+03  d E =-.944817E+03  mag=     1.0004
  16 F= -.94481884E+03 E0= -.94481884E+03  d E =-.944819E+03  mag=     0.9999
  17 F= -.94482003E+03 E0= -.94482003E+03  d E =-.944820E+03  mag=     0.9992
  18 F= -.94482018E+03 E0= -.94482018E+03  d E =-.944820E+03  mag=     0.9992
   1 F= -.94481965E+03 E0= -.94481965E+03  d E =-.138155E-09  mag=     1.0000

       N       E                     dE             d eps       ncg     rms          rms(c)
...
DAV:   5    -0.944823734656E+03    0.25445E-02   -0.10369E-01  1376   0.855E-01    0.832E-01
DAV:   6    -0.944820883390E+03    0.28513E-02   -0.27418E-02  1528   0.409E-01    0.491E-01
DAV:   7    -0.944820025002E+03    0.85839E-03   -0.56365E-03  1408   0.225E-01    0.332E-01
DAV:   8    -0.944819726065E+03    0.29894E-03   -0.19960E-03  1440   0.131E-01    0.197E-01
DAV:   9    -0.944819736329E+03   -0.10264E-04   -0.17044E-03  1344   0.966E-02    0.122E-01
DAV:  10    -0.944819653678E+03    0.82651E-04   -0.19908E-04   712   0.547E-02
   1 F= -.94481965E+03 E0= -.94481965E+03  d E =-.138155E-09  mag=     1.0000

  free  energy   TOTEN  =      -944.81965368 eV
  energy  without entropy=     -944.81965368  energy(sigma->0) =     -944.81965368
```

It started from the perfect crystal's positions, with the bonds round one or two ions bent to hold the extra charge, slightly shaken. In 20 steps F fell by 4.02 eV, E0 ended at −944.8197 eV, and the largest force ended at 0.044 eV/Å. The cell's moment is 1.00 μB, against 0.00 without the defect. The relaxation and the second sampling of k took 40 min of wall time on 16 CPU cores.

Its atoms are O 1 to 16, Ti 17 to 23, Mn 24 to 39 and Se 40 to 71. These are the relaxed atoms nearest to the defect, and any others that moved far, with the moments that VASP found in their spheres.

| Atom | From the defect (Å) | Offset x, y, z (Å) | Moved (Å) | Moment (μB) |
|---|---|---|---|---|
| O8 | 1.93 | 0.02 −1.33 −1.39 | 0.36 | 0.00 |
| O11 | 2.46 | 2.01 1.33 −0.50 | 0.78 | −0.02 |
| Mn28 | 2.57 | −1.95 −0.55 −1.58 | 0.65 | 4.51 |
| Se45 | 2.58 | −0.28 1.47 2.10 | 0.17 | −0.05 |
| O2 | 2.74 | −2.60 0.79 −0.35 | 0.95 | −0.01 |
| Se55 | 2.81 | −1.47 −1.82 1.56 | 0.04 | −0.07 |
| Se68 | 2.94 | 1.96 −1.14 1.87 | 0.27 | 0.14 |
| Ti23 | 3.26 | 1.31 −2.43 −1.73 | 0.32 | 0.06 |
| Se46 | 3.52 | −0.32 1.42 −3.21 | 0.28 | 0.01 |
| Ti21 | 3.56 | 1.81 2.55 −1.71 | 0.27 | 0.02 |
| O13 | 3.90 | 3.11 −2.02 −1.22 | 0.24 | 0.01 |
| Mn29 | 3.97 | −1.79 −0.06 3.54 | 0.21 | 4.38 |
| O4 | 3.97 | 0.47 3.78 −1.11 | 0.17 | 0.01 |
| O15 | 4.06 | 1.09 −3.88 −0.55 | 0.18 | −0.01 |
| Mn27 | 4.15 | −3.55 2.13 0.31 | 0.55 | −3.84 |
| O9 | 4.99 | 3.55 3.21 −1.45 | 0.31 | −0.01 |
| Mn32 | 6.58 | −2.22 −5.85 −2.06 | 0.30 | 4.48 |

VASP's levels round the last filled one were these, in eV.

```
 spin component 1
 k-point     1 :       0.2300    0.2280    0.2500
  band No.  band energies     occupation
    279       3.1743      1.00000
    280       3.1962      1.00000
    281       3.2455      1.00000
    282       3.3871      1.00000
    283       3.5718      1.00000
    284       3.5832      1.00000
    285       3.8064      0.00000
    286       4.8044      0.00000
    287       4.8939      0.00000
    288       4.9462      0.00000
    289       4.9616      0.00000
    290       5.0442      0.00000
 spin component 2
 k-point     1 :       0.2300    0.2280    0.2500
  band No.  band energies     occupation
    278       3.1841      1.00000
    279       3.2603      1.00000
    280       3.3908      1.00000
    281       3.4628      1.00000
    282       3.5464      1.00000
    283       3.6357      1.00000
    284       3.8637      0.00000
    285       4.2890      0.00000
    286       4.8440      0.00000
    287       4.9197      0.00000
    288       4.9994      0.00000
    289       5.0481      0.00000
```

The mean potential at the atoms differs from the perfect cell's so that +0.158 eV is added to each, and the perfect cell's highest filled level, 3.838 eV, is taken away. The shares are from VASP's projections on the atoms.

| Spin | Band | Level (eV) | Filling | Atoms spanned | Largest shares |
|---|---|---|---|---|---|
| up | 284 | −0.10 | 1.00 | 27.5 | Mn33 8%, Se67 7%, Se70 6% |
| up | 285 | 0.13 | 0.00 | 20.6 | Se55 8%, Se45 8%, Se59 7% |
| down | 283 | −0.04 | 1.00 | 17.7 | Se68 18%, Se57 6%, Mn34 6% |
| down | 284 | 0.18 | 0.00 | 12.2 | Se68 20%, Mn38 12%, Se57 11% |
| down | 285 | 0.61 | 0.00 | 5.9 | Mn27 38%, O2 9%, Se41 7% |

The orbital that holds the hole, or part of it, spans 20.6 atoms and lies near the valence band's edge, so the hole has gone to the band. From this start the defect doesn't localise that carrier, so this isn't counted as a charge state of its own. The carrier is taken as free, which leaves out any weaker binding.

##### Charge −2

VASP printed this energy after each step of the relaxation, in eV, and then these last iterations.

```
   1 F= -.93729099E+03 E0= -.93729099E+03  d E =-.214958E-05  mag=    -0.0000
   1 F= -.93948262E+03 E0= -.93948259E+03  d E =-.939483E+03  mag=    -0.0012
   2 F= -.94001091E+03 E0= -.94001091E+03  d E =-.940011E+03  mag=     0.0004
   3 F= -.94048139E+03 E0= -.94048138E+03  d E =-.940481E+03  mag=     0.0003
   4 F= -.94074466E+03 E0= -.94074201E+03  d E =-.940745E+03  mag=     0.2194
   5 F= -.94083512E+03 E0= -.94083371E+03  d E =-.940835E+03  mag=     0.0940
   6 F= -.94089462E+03 E0= -.94089361E+03  d E =-.940895E+03  mag=     0.0631
   7 F= -.94091969E+03 E0= -.94091902E+03  d E =-.940920E+03  mag=     0.0379
   8 F= -.94093339E+03 E0= -.94093307E+03  d E =-.940933E+03  mag=     0.0150
   9 F= -.94094171E+03 E0= -.94094117E+03  d E =-.940942E+03  mag=     0.0291
  10 F= -.94094583E+03 E0= -.94094534E+03  d E =-.940946E+03  mag=     0.0250
  11 F= -.94094991E+03 E0= -.94094959E+03  d E =-.940950E+03  mag=     0.0160
  12 F= -.94094343E+03 E0= -.94094328E+03  d E =-.940943E+03  mag=     0.0089
  13 F= -.94095411E+03 E0= -.94095387E+03  d E =-.940954E+03  mag=     0.0114
  14 F= -.94095587E+03 E0= -.94095564E+03  d E =-.940956E+03  mag=     0.0119
  15 F= -.94095776E+03 E0= -.94095763E+03  d E =-.940958E+03  mag=     0.0064
  16 F= -.94095942E+03 E0= -.94095937E+03  d E =-.940959E+03  mag=     0.0022
  17 F= -.94096013E+03 E0= -.94096010E+03  d E =-.940960E+03  mag=     0.0012
  18 F= -.94096134E+03 E0= -.94096130E+03  d E =-.940961E+03  mag=     0.0021
   1 F= -.94096218E+03 E0= -.94096213E+03  d E =-.909380E-04  mag=     0.0019

       N       E                     dE             d eps       ncg     rms          rms(c)
...
DAV:   3    -0.941063501081E+03    0.93354E-01   -0.12607E-01  1504   0.139E+00    0.197E+00
DAV:   4    -0.940972556103E+03    0.90945E-01   -0.18957E-01  1592   0.192E+00    0.102E+00
DAV:   5    -0.940962815800E+03    0.97403E-02   -0.10559E-01  1376   0.935E-01    0.755E-01
DAV:   6    -0.940962258517E+03    0.55728E-03   -0.15840E-02  1448   0.353E-01    0.497E-01
DAV:   7    -0.940962062563E+03    0.19595E-03   -0.11890E-02  1408   0.270E-01    0.294E-01
DAV:   8    -0.940962179678E+03   -0.11711E-03   -0.13581E-03  1192   0.107E-01
   1 F= -.94096218E+03 E0= -.94096213E+03  d E =-.909380E-04  mag=     0.0019

  free  energy   TOTEN  =      -940.96217968 eV
  energy  without entropy=     -940.96208874  energy(sigma->0) =     -940.96213421
```

It started from the perfect crystal's positions, with the bonds round one or two ions bent to hold the extra charge, slightly shaken. In 20 steps F fell by 3.67 eV, E0 ended at −940.9621 eV, and the largest force ended at 0.071 eV/Å. The cell's moment is 0.00 μB, against 0.00 without the defect. The relaxation and the second sampling of k took 75 min of wall time on 16 CPU cores.

Its atoms are O 1 to 16, Ti 17 to 23, Mn 24 to 39 and Se 40 to 71. These are the relaxed atoms nearest to the defect, and any others that moved far, with the moments that VASP found in their spheres.

| Atom | From the defect (Å) | Offset x, y, z (Å) | Moved (Å) | Moment (μB) |
|---|---|---|---|---|
| O8 | 1.99 | 0.04 −1.35 −1.46 | 0.38 | 0.00 |
| O11 | 2.45 | 1.98 1.33 −0.53 | 0.77 | −0.03 |
| O2 | 2.48 | −2.43 0.44 −0.25 | 0.73 | 0.00 |
| Se45 | 2.58 | −0.23 1.47 2.11 | 0.19 | −0.04 |
| Mn28 | 2.65 | −1.93 −0.61 −1.71 | 0.60 | 4.36 |
| Se55 | 2.70 | −1.44 −1.76 1.45 | 0.15 | −0.03 |
| Se68 | 2.79 | 1.78 −1.02 1.89 | 0.29 | 0.10 |
| Ti23 | 3.30 | 1.33 −2.45 −1.76 | 0.26 | 0.06 |
| Se46 | 3.54 | −0.34 1.42 −3.23 | 0.26 | 0.00 |
| Ti21 | 3.56 | 1.80 2.55 −1.73 | 0.26 | 0.03 |
| Mn27 | 3.92 | −3.38 1.96 0.26 | 0.32 | −4.32 |
| O13 | 3.93 | 3.13 −2.02 −1.24 | 0.19 | 0.01 |
| Mn29 | 3.93 | −1.78 −0.09 3.50 | 0.26 | 4.40 |
| O4 | 3.97 | 0.44 3.78 −1.12 | 0.15 | 0.01 |
| O9 | 4.99 | 3.52 3.22 −1.46 | 0.31 | −0.02 |

VASP's levels round the last filled one were these, in eV.

```
 spin component 1
 k-point     1 :       0.2300    0.2280    0.2500
  band No.  band energies     occupation
    279       3.1854      1.00000
    280       3.2249      1.00000
    281       3.3092      1.00000
    282       3.4699      1.00000
    283       3.5588      1.00000
    284       3.6519      1.00000
    285       3.8245      0.00095
    286       4.8349      0.00000
    287       4.9069      0.00000
    288       4.9603      0.00000
    289       4.9847      0.00000
    290       5.0633      0.00000
 spin component 2
 k-point     1 :       0.2300    0.2280    0.2500
  band No.  band energies     occupation
    279       3.1904      1.00000
    280       3.3464      1.00000
    281       3.4596      1.00000
    282       3.5397      1.00000
    283       3.6399      1.00000
    284       3.7367      0.99905
    285       3.9434      0.00000
    286       4.8400      0.00000
    287       4.9057      0.00000
    288       4.9972      0.00000
    289       5.0510      0.00000
    290       5.1126      0.00000
```

The mean potential at the atoms differs from the perfect cell's so that +0.120 eV is added to each, and the perfect cell's highest filled level, 3.838 eV, is taken away. The shares are from VASP's projections on the atoms.

| Spin | Band | Level (eV) | Filling | Atoms spanned | Largest shares |
|---|---|---|---|---|---|
| up | 284 | −0.07 | 1.00 | 27.5 | Mn28 9%, Mn37 7%, Se55 6% |
| up | 285 | 0.11 | 0.00 | 20.8 | Mn28 12%, Se54 7%, Se45 7% |
| down | 284 | 0.02 | 1.00 | 15.2 | Se68 16%, Se57 13%, Mn34 8% |
| down | 285 | 0.23 | 0.00 | 17.1 | Se68 14%, Mn27 11%, Mn38 10% |

The orbital that holds the hole, or part of it, spans 20.8 atoms and lies near the valence band's edge, so the hole has gone to the band. From this start the defect doesn't localise that carrier, so this isn't counted as a charge state of its own. The carrier is taken as free, which leaves out any weaker binding.

##### Charge −3

VASP printed this energy after each step of the relaxation, in eV, and then these last iterations.

```
   1 F= -.93369744E+03 E0= -.93369719E+03  d E =-.493646E-03  mag=     0.9880
   1 F= -.93580566E+03 E0= -.93580566E+03  d E =-.935806E+03  mag=     1.0009
   2 F= -.93630790E+03 E0= -.93630790E+03  d E =-.936308E+03  mag=     1.0002
   3 F= -.93674692E+03 E0= -.93674692E+03  d E =-.936747E+03  mag=     0.9996
   4 F= -.93690594E+03 E0= -.93690594E+03  d E =-.936906E+03  mag=     0.9997
   5 F= -.93702721E+03 E0= -.93702721E+03  d E =-.937027E+03  mag=     0.9997
   6 F= -.93709501E+03 E0= -.93709501E+03  d E =-.937095E+03  mag=     1.0002
   7 F= -.93713869E+03 E0= -.93713869E+03  d E =-.937139E+03  mag=     0.9998
   8 F= -.93716520E+03 E0= -.93716520E+03  d E =-.937165E+03  mag=     1.0001
   9 F= -.93718408E+03 E0= -.93718408E+03  d E =-.937184E+03  mag=     1.0000
  10 F= -.93719891E+03 E0= -.93719891E+03  d E =-.937199E+03  mag=     1.0000
  11 F= -.93720925E+03 E0= -.93720925E+03  d E =-.937209E+03  mag=     0.9996
  12 F= -.93721608E+03 E0= -.93721608E+03  d E =-.937216E+03  mag=     0.9995
  13 F= -.93721899E+03 E0= -.93721899E+03  d E =-.937219E+03  mag=     1.0000
  14 F= -.93722142E+03 E0= -.93722142E+03  d E =-.937221E+03  mag=     0.9999
  15 F= -.93722319E+03 E0= -.93722319E+03  d E =-.937223E+03  mag=     1.0001
  16 F= -.93722462E+03 E0= -.93722462E+03  d E =-.937225E+03  mag=     0.9999
  17 F= -.93722314E+03 E0= -.93722314E+03  d E =-.937223E+03  mag=     1.0000
  18 F= -.93722605E+03 E0= -.93722605E+03  d E =-.937226E+03  mag=     1.0001
  19 F= -.93722536E+03 E0= -.93722536E+03  d E =-.937225E+03  mag=     0.9999
   1 F= -.93722742E+03 E0= -.93722742E+03  d E =-.643050E-25  mag=     1.0000

       N       E                     dE             d eps       ncg     rms          rms(c)
...
DAV:   3    -0.937274169127E+03    0.92167E-01   -0.10854E-01  1704   0.164E+00    0.139E+00
DAV:   4    -0.937228843773E+03    0.45325E-01   -0.17919E-01  1600   0.174E+00    0.803E-01
DAV:   5    -0.937229338704E+03   -0.49493E-03   -0.42408E-02  1336   0.582E-01    0.631E-01
DAV:   6    -0.937227743499E+03    0.15952E-02   -0.19153E-02  1440   0.341E-01    0.374E-01
DAV:   7    -0.937227538229E+03    0.20527E-03   -0.36286E-03  1376   0.177E-01    0.256E-01
DAV:   8    -0.937227418947E+03    0.11928E-03   -0.12824E-03  1280   0.987E-02
   1 F= -.93722742E+03 E0= -.93722742E+03  d E =-.643050E-25  mag=     1.0000

  free  energy   TOTEN  =      -937.22741895 eV
  energy  without entropy=     -937.22741895  energy(sigma->0) =     -937.22741895
```

It has 1 hole more than the nominal charges would give. It started from the perfect crystal's positions, with the bonds round one or two ions bent to hold the extra charge, slightly shaken. In 21 steps F fell by 3.53 eV, E0 ended at −937.2274 eV, and the largest force ended at 0.048 eV/Å. The cell's moment is 1.00 μB, against 0.00 without the defect. The relaxation and the second sampling of k took 49 min of wall time on 16 CPU cores.

Its atoms are O 1 to 16, Ti 17 to 23, Mn 24 to 39 and Se 40 to 71. These are the relaxed atoms nearest to the defect, and any others that moved far, with the moments that VASP found in their spheres.

| Atom | From the defect (Å) | Offset x, y, z (Å) | Moved (Å) | Moment (μB) |
|---|---|---|---|---|
| O8 | 1.93 | 0.03 −1.32 −1.41 | 0.37 | 0.00 |
| O11 | 2.44 | 1.99 1.30 −0.56 | 0.76 | −0.03 |
| Se45 | 2.47 | −0.18 1.45 1.99 | 0.32 | 0.01 |
| Mn28 | 2.57 | −1.95 −0.55 −1.58 | 0.65 | 4.51 |
| O2 | 2.71 | −2.58 0.77 −0.33 | 0.92 | −0.01 |
| Se68 | 2.78 | 1.84 −1.04 1.81 | 0.20 | 0.01 |
| Se55 | 2.79 | −1.44 −1.86 1.50 | 0.11 | 0.00 |
| Ti23 | 3.25 | 1.31 −2.42 −1.74 | 0.32 | 0.06 |
| Se46 | 3.53 | −0.31 1.44 −3.20 | 0.26 | 0.03 |
| Ti21 | 3.56 | 1.79 2.54 −1.73 | 0.25 | 0.03 |
| Mn29 | 3.87 | −1.70 −0.08 3.47 | 0.33 | 4.45 |
| O13 | 3.93 | 3.13 −2.02 −1.25 | 0.20 | 0.01 |
| O4 | 3.96 | 0.45 3.77 −1.10 | 0.16 | 0.01 |
| O15 | 4.05 | 1.09 −3.87 −0.55 | 0.18 | −0.01 |
| Mn27 | 4.13 | −3.53 2.12 0.34 | 0.53 | −3.89 |

VASP's levels round the last filled one were these, in eV.

```
 spin component 1
 k-point     1 :       0.2300    0.2280    0.2500
  band No.  band energies     occupation
    280       3.2053      1.00000
    281       3.2717      1.00000
    282       3.4166      1.00000
    283       3.5584      1.00000
    284       3.6314      1.00000
    285       3.7227      1.00000
    286       4.7758      0.00000
    287       4.8727      0.00000
    288       4.9268      0.00000
    289       4.9611      0.00000
    290       5.0457      0.00000
    291       5.1118      0.00000
 spin component 2
 k-point     1 :       0.2300    0.2280    0.2500
  band No.  band energies     occupation
    279       3.2657      1.00000
    280       3.3796      1.00000
    281       3.4730      1.00000
    282       3.5600      1.00000
    283       3.6965      1.00000
    284       3.8050      1.00000
    285       4.2427      0.00000
    286       4.8281      0.00000
    287       4.8986      0.00000
    288       4.9820      0.00000
    289       5.0385      0.00000
    290       5.1046      0.00000
```

The mean potential at the atoms differs from the perfect cell's so that +0.104 eV is added to each, and the perfect cell's highest filled level, 3.838 eV, is taken away. The shares are from VASP's projections on the atoms.

| Spin | Band | Level (eV) | Filling | Atoms spanned | Largest shares |
|---|---|---|---|---|---|
| up | 285 | −0.01 | 1.00 | 22.7 | Se62 8%, Se55 8%, Se59 7% |
| up | 286 | 1.04 | 0.00 | 10 | Ti20 23%, Ti17 17%, Ti19 6% |
| down | 284 | 0.07 | 1.00 | 12 | Se68 20%, Mn38 12%, Se57 11% |
| down | 285 | 0.51 | 0.00 | 6.2 | Mn27 37%, O2 9%, Se41 7% |

VASP's potentials at the atoms were these, in eV.

```
       1 -75.6051       2 -73.8716       3 -75.7162       4 -75.3880       5 -75.2390
       6 -75.5827       7 -75.5232       8 -74.7673       9 -74.9623      10 -75.5074
      11 -74.7481      12 -75.6889      13 -75.0790      14 -75.4114      15 -75.4981
      16 -75.6283      17 -59.1977      18 -59.1169      19 -59.0052      20 -59.1499
      21 -58.4778      22 -59.0316      23 -58.5754      24 -76.1492      25 -76.1802
      26 -76.1760      27 -76.4267      28 -75.4870      29 -76.1369      30 -76.1568
      31 -75.9608      32 -75.9112      33 -76.1532      34 -76.0260      35 -75.6260
      36 -76.0856      37 -76.1311      38 -76.0438      39 -76.2188      40 -59.0781
      41 -59.3266      42 -58.7709      43 -59.0881      44 -59.2564      45 -58.5335
      46 -58.8004      47 -58.7270      48 -59.0946      49 -59.0272      50 -59.1446
      51 -58.9464      52 -58.9366      53 -59.0080      54 -58.8871      55 -58.6675
      56 -59.0316      57 -58.8258      58 -59.0649      59 -59.0790      60 -58.7488
      61 -59.1654      62 -58.8771      63 -59.0596      64 -59.1150      65 -59.2172
      66 -58.9604      67 -59.0813      68 -58.2641      69 -59.1118      70 -58.7785
      71 -59.1325
```

The point-charge model gives +1.149 eV for the images. Beyond 5.37 Å the 33 far atoms' potentials differ from the model's by +0.122 V, with a scatter of 0.116 V. So E_corr = 1.149 − (−3)(0.122) = +1.515 eV.

E_defect − E_perfect = −937.2274 − (−969.4426) = 32.215 eV.

With the second sampling of k the same atoms gave this.

```
   1 F= -.93744213E+03 E0= -.93744213E+03  d E =-.916728E-14  mag=     1.0000
```

There the difference is −937.4421 − (−969.6592) = 32.217 eV. The error bar is √(0.002² + 0.348² + 0.002²), which is rounded to 0.35 eV.

Against the pure elements, with E_F = 0, E_f = 32.215 + (1.515) + (−12.696) + (−3)(3.887) = 9.37 ± 0.35 eV. It becomes 9.37 + (−4.84) = 4.53 eV when O-rich and 9.37 + (−3.79) = 5.59 eV when O-poor.

##### Charge −4

VASP printed this energy after each step of the relaxation, in eV, and then these last iterations.

```
   1 F= -.92985428E+03 E0= -.92985428E+03  d E =-.745804E-19  mag=     0.0000
   1 F= -.93196190E+03 E0= -.93196190E+03  d E =-.931962E+03  mag=    -0.0000
   2 F= -.93244712E+03 E0= -.93244712E+03  d E =-.932447E+03  mag=     0.0000
   3 F= -.93282940E+03 E0= -.93282940E+03  d E =-.932829E+03  mag=     0.0000
   4 F= -.93288350E+03 E0= -.93288350E+03  d E =-.932884E+03  mag=    -0.0000
   5 F= -.93306624E+03 E0= -.93306624E+03  d E =-.933066E+03  mag=    -0.0000
   6 F= -.93314478E+03 E0= -.93314478E+03  d E =-.933145E+03  mag=    -0.0000
   7 F= -.93318995E+03 E0= -.93318995E+03  d E =-.933190E+03  mag=     0.0000
   8 F= -.93322964E+03 E0= -.93322964E+03  d E =-.933230E+03  mag=    -0.0000
   9 F= -.93324647E+03 E0= -.93324647E+03  d E =-.933246E+03  mag=    -0.0000
  10 F= -.93326348E+03 E0= -.93326348E+03  d E =-.933263E+03  mag=    -0.0000
  11 F= -.93327256E+03 E0= -.93327256E+03  d E =-.933273E+03  mag=     0.0000
  12 F= -.93328208E+03 E0= -.93328208E+03  d E =-.933282E+03  mag=    -0.0000
  13 F= -.93329149E+03 E0= -.93329149E+03  d E =-.933291E+03  mag=    -0.0000
  14 F= -.93329719E+03 E0= -.93329719E+03  d E =-.933297E+03  mag=    -0.0000
  15 F= -.93330498E+03 E0= -.93330498E+03  d E =-.933305E+03  mag=    -0.0000
  16 F= -.93331609E+03 E0= -.93331609E+03  d E =-.933316E+03  mag=    -0.0000
  17 F= -.93332240E+03 E0= -.93332240E+03  d E =-.933322E+03  mag=    -0.0000
  18 F= -.93332721E+03 E0= -.93332721E+03  d E =-.933327E+03  mag=     0.0000
  19 F= -.93332648E+03 E0= -.93332648E+03  d E =-.933326E+03  mag=    -0.0000
  20 F= -.93333086E+03 E0= -.93333086E+03  d E =-.933331E+03  mag=     0.0000
  21 F= -.93333069E+03 E0= -.93333069E+03  d E =-.933331E+03  mag=     0.0000
   1 F= -.93333183E+03 E0= -.93333183E+03  d E =-.410922E-17  mag=     0.0000

       N       E                     dE             d eps       ncg     rms          rms(c)
...
DAV:   2    -0.933403270921E+03    0.13076E-02   -0.53162E-01  1336   0.248E+00    0.155E+00
DAV:   3    -0.933354329979E+03    0.48941E-01   -0.52578E-02  1704   0.116E+00    0.945E-01
DAV:   4    -0.933330829520E+03    0.23500E-01   -0.94275E-02  1592   0.123E+00    0.464E-01
DAV:   5    -0.933332290978E+03   -0.14615E-02   -0.25453E-02  1336   0.427E-01    0.389E-01
DAV:   6    -0.933331895343E+03    0.39564E-03   -0.48341E-03  1552   0.184E-01    0.244E-01
DAV:   7    -0.933331829449E+03    0.65894E-04   -0.97619E-04  1200   0.873E-02
   1 F= -.93333183E+03 E0= -.93333183E+03  d E =-.410922E-17  mag=     0.0000

  free  energy   TOTEN  =      -933.33182945 eV
  energy  without entropy=     -933.33182945  energy(sigma->0) =     -933.33182945
```

At this charge every ion could keep its nominal one. It started from the perfect crystal's positions, slightly shaken. In 23 steps F fell by 3.48 eV, E0 ended at −933.3318 eV, and the largest force ended at 0.037 eV/Å. The cell's moment is 0.00 μB, against 0.00 without the defect. The relaxation and the second sampling of k took 63 min of wall time on 16 CPU cores.

Its atoms are O 1 to 16, Ti 17 to 23, Mn 24 to 39 and Se 40 to 71. These are the relaxed atoms nearest to the defect, and any others that moved far, with the moments that VASP found in their spheres.

| Atom | From the defect (Å) | Offset x, y, z (Å) | Moved (Å) | Moment (μB) |
|---|---|---|---|---|
| O8 | 2.05 | 0.10 −1.32 −1.56 | 0.44 | 0.01 |
| Se55 | 2.34 | −1.62 −1.32 1.05 | 0.72 | −0.01 |
| O2 | 2.36 | −2.35 0.15 −0.08 | 0.80 | 0.00 |
| O11 | 2.45 | 1.97 1.33 −0.57 | 0.76 | −0.03 |
| Se45 | 2.51 | −0.12 1.47 2.03 | 0.33 | −0.01 |
| Mn28 | 2.73 | −1.91 −0.71 −1.82 | 0.60 | 4.52 |
| Se68 | 2.74 | 1.74 −0.97 1.87 | 0.29 | −0.01 |
| Ti23 | 3.35 | 1.38 −2.45 −1.81 | 0.22 | 0.06 |
| Se46 | 3.51 | −0.35 1.43 −3.19 | 0.27 | 0.03 |
| Ti21 | 3.58 | 1.79 2.57 −1.75 | 0.25 | 0.02 |
| Mn27 | 3.78 | −3.27 1.86 0.32 | 0.24 | −4.49 |
| Mn29 | 3.80 | −1.69 −0.11 3.40 | 0.41 | 4.46 |
| O13 | 3.96 | 3.17 −2.02 −1.27 | 0.14 | 0.01 |
| O4 | 3.97 | 0.43 3.78 −1.13 | 0.14 | 0.01 |
| O9 | 5.00 | 3.52 3.23 −1.48 | 0.34 | −0.02 |
| Mn32 | 6.58 | −2.23 −5.84 −2.07 | 0.32 | 4.50 |

These pairs are much closer than any of their kind in the perfect crystal: O–Se at 1.99 Å.

VASP's levels round the last filled one were these, in eV.

```
 spin component 1
 k-point     1 :       0.2300    0.2280    0.2500
  band No.  band energies     occupation
    280       3.2309      1.00000
    281       3.3252      1.00000
    282       3.4311      1.00000
    283       3.5689      1.00000
    284       3.6586      1.00000
    285       3.7882      1.00000
    286       4.8410      0.00000
    287       4.9163      0.00000
    288       4.9701      0.00000
    289       5.0075      0.00000
    290       5.0813      0.00000
    291       5.1262      0.00000
 spin component 2
 k-point     1 :       0.2300    0.2280    0.2500
  band No.  band energies     occupation
    280       3.4404      1.00000
    281       3.5069      1.00000
    282       3.5593      1.00000
    283       3.6934      1.00000
    284       3.7436      1.00000
    285       3.9113      1.00000
    286       4.8591      0.00000
    287       4.9110      0.00000
    288       5.0039      0.00000
    289       5.0696      0.00000
    290       5.1175      0.00000
    291       5.1514      0.00000
```

The mean potential at the atoms differs from the perfect cell's so that +0.068 eV is added to each, and the perfect cell's highest filled level, 3.838 eV, is taken away. The shares are from VASP's projections on the atoms.

| Spin | Band | Level (eV) | Filling | Atoms spanned | Largest shares |
|---|---|---|---|---|---|
| up | 285 | 0.02 | 1.00 | 18.8 | Se55 15%, Mn29 7%, Se62 7% |
| up | 286 | 1.07 | 0.00 | 8.4 | Ti20 23%, Ti17 22%, Ti19 9% |
| down | 285 | 0.14 | 1.00 | 11.4 | Se68 22%, Mn38 15%, Se55 7% |
| down | 286 | 1.09 | 0.00 | 10.7 | Ti17 17%, Ti19 17%, Ti20 16% |

VASP's potentials at the atoms were these, in eV.

```
       1 -75.5072       2 -74.7465       3 -75.6760       4 -75.4214       5 -75.2008
       6 -75.4542       7 -75.5042       8 -74.7751       9 -74.9967      10 -75.4807
      11 -74.8078      12 -75.5508      13 -75.1188      14 -75.4246      15 -75.4861
      16 -75.5797      17 -59.1249      18 -59.0820      19 -58.9291      20 -59.0873
      21 -58.5225      22 -59.0145      23 -58.5692      24 -76.1781      25 -76.1940
      26 -76.0841      27 -75.8530      28 -75.6888      29 -76.1115      30 -76.1517
      31 -75.8158      32 -75.9712      33 -76.0348      34 -76.0077      35 -75.6135
      36 -76.0823      37 -76.1277      38 -75.8800      39 -76.2414      40 -59.0971
      41 -59.0403      42 -58.7943      43 -59.0825      44 -58.8095      45 -58.5196
      46 -58.8906      47 -58.7138      48 -59.0622      49 -59.0066      50 -59.1168
      51 -59.0640      52 -58.8440      53 -57.8875      54 -58.9282      55 -58.5824
      56 -59.0538      57 -58.7691      58 -59.1423      59 -59.1030      60 -58.7495
      61 -59.1236      62 -58.8582      63 -58.9410      64 -59.1358      65 -59.0932
      66 -59.0294      67 -59.0913      68 -58.1849      69 -59.1341      70 -58.8144
      71 -59.1485
```

The point-charge model gives +2.042 eV for the images. Beyond 5.37 Å the 33 far atoms' potentials differ from the model's by +0.040 V, with a scatter of 0.087 V. So E_corr = 2.042 − (−4)(0.040) = +2.200 eV.

E_defect − E_perfect = −933.3318 − (−969.4426) = 36.111 eV.

With the second sampling of k the same atoms gave this.

```
   1 F= -.93356569E+03 E0= -.93356569E+03  d E =-.817140E-13  mag=    -0.0000
```

There the difference is −933.5657 − (−969.6592) = 36.093 eV. The error bar is √(0.017² + 0.347² + 0.001²), which is rounded to 0.35 eV.

Against the pure elements, with E_F = 0, E_f = 36.111 + (2.200) + (−12.696) + (−4)(3.887) = 10.07 ± 0.35 eV. It becomes 10.07 + (−4.84) = 5.23 eV when O-rich and 10.07 + (−3.79) = 6.28 eV when O-poor.

##### Its transition levels

Its lowest states cross where E_F = (10.07 − (9.37))/1 = 0.69 eV, from −3 to −4.

#### The Ti interstitial, from void 2

##### Charge +4, from void 8

VASP printed this energy after each step of the relaxation, in eV, and then these last iterations.

```
   1 F= -.99960355E+03 E0= -.99959946E+03  d E =-.818512E-02  mag=     0.0050
   1 F= -.10003151E+04 E0= -.10003136E+04  d E =-.100032E+04  mag=     0.0015
   2 F= -.10004587E+04 E0= -.10004570E+04  d E =-.100046E+04  mag=    -0.0003
   3 F= -.10005211E+04 E0= -.10005194E+04  d E =-.100052E+04  mag=     0.0004
   4 F= -.10005531E+04 E0= -.10005522E+04  d E =-.100055E+04  mag=    -0.0001
   5 F= -.10005696E+04 E0= -.10005692E+04  d E =-.100057E+04  mag=     0.0001
   6 F= -.10005786E+04 E0= -.10005783E+04  d E =-.100058E+04  mag=     0.0003
   7 F= -.10005826E+04 E0= -.10005823E+04  d E =-.100058E+04  mag=     0.0007
   8 F= -.10005740E+04 E0= -.10005734E+04  d E =-.100057E+04  mag=    -0.0004
   9 F= -.10005862E+04 E0= -.10005857E+04  d E =-.100059E+04  mag=     0.0004
  10 F= -.10005862E+04 E0= -.10005857E+04  d E =-.100059E+04  mag=    -0.0002
  11 F= -.10005886E+04 E0= -.10005881E+04  d E =-.100059E+04  mag=    -0.0002
  12 F= -.10005859E+04 E0= -.10005852E+04  d E =-.100059E+04  mag=     0.0001
  13 F= -.10005898E+04 E0= -.10005891E+04  d E =-.100059E+04  mag=     0.0001
  14 F= -.10005562E+04 E0= -.10005558E+04  d E =-.100056E+04  mag=     0.0001
  15 F= -.10005921E+04 E0= -.10005915E+04  d E =-.100059E+04  mag=     0.0003
  16 F= -.10005919E+04 E0= -.10005913E+04  d E =-.100059E+04  mag=     0.0000
   1 F= -.10005963E+04 E0= -.10005956E+04  d E =-.134506E-02  mag=     0.0000
   1 F= -.10006003E+04 E0= -.10005995E+04  d E =-.170588E-02  mag=     0.0000
   1 F= -.10006218E+04 E0= -.10006208E+04  d E =-.196708E-02  mag=    -0.0000
   1 F= -.10006791E+04 E0= -.10006775E+04  d E =-.321676E-02  mag=     0.0000
   1 F= -.10006978E+04 E0= -.10006951E+04  d E =-.537844E-02  mag=    -0.0000
   1 F= -.10007129E+04 E0= -.10007110E+04  d E =-.370924E-02  mag=     0.0002
   1 F= -.10007563E+04 E0= -.10007543E+04  d E =-.400910E-02  mag=     0.0000
   1 F= -.10007723E+04 E0= -.10007699E+04  d E =-.488516E-02  mag=     0.0000
   1 F= -.10007812E+04 E0= -.10007792E+04  d E =-.401021E-02  mag=     0.0000
   1 F= -.10007919E+04 E0= -.10007910E+04  d E =-.193300E-02  mag=     0.0000
   1 F= -.10007951E+04 E0= -.10007945E+04  d E =-.115721E-02  mag=     0.0001
   1 F= -.10007905E+04 E0= -.10007904E+04  d E =-.297694E-03  mag=     0.0000
   1 F= -.10007988E+04 E0= -.10007984E+04  d E =-.710646E-03  mag=     0.0000
   1 F= -.10007959E+04 E0= -.10007948E+04  d E =-.215457E-02  mag=     0.0000

       N       E                     dE             d eps       ncg     rms          rms(c)
...
DAV:   7    -0.100079430556E+04    0.74597E-02   -0.14922E-01  1632   0.979E-01    0.113E+00
DAV:   8    -0.100079550165E+04   -0.11961E-02   -0.24083E-02  1376   0.436E-01    0.781E-01
DAV:   9    -0.100079557081E+04   -0.69157E-04   -0.21065E-02  1592   0.314E-01    0.431E-01
DAV:  10    -0.100079595882E+04   -0.38801E-03   -0.37778E-03  1328   0.161E-01    0.243E-01
DAV:  11    -0.100079575668E+04    0.20214E-03   -0.22482E-03  1448   0.122E-01    0.120E-01
DAV:  12    -0.100079586125E+04   -0.10457E-03   -0.13970E-03  1096   0.834E-02
   1 F= -.10007959E+04 E0= -.10007948E+04  d E =-.215457E-02  mag=     0.0000

  free  energy   TOTEN  =     -1000.79586125 eV
  energy  without entropy=    -1000.79370668  energy(sigma->0) =    -1000.79478397
```

It started from PET-OMat's structure, slightly shaken. In 31 steps F fell by 1.19 eV, E0 ended at −1000.7948 eV, and the largest force ended at 0.080 eV/Å. The cell's moment is 0.00 μB, against 0.00 without the defect. The relaxation and the second sampling of k took 90 min of wall time on 16 CPU cores.

Its atoms are O 1 to 16, Ti 17 to 25, Mn 26 to 41 and Se 42 to 73. These are the relaxed atoms nearest to the defect, and any others that moved far, with the moments that VASP found in their spheres.

| Atom | From the defect (Å) | Offset x, y, z (Å) | Moved (Å) | Moment (μB) |
|---|---|---|---|---|
| Ti25 (the defect's) | 0.00 | 0.00 0.00 0.00 |  | −0.04 |
| O1 | 1.86 | 0.81 −1.62 0.42 | 0.30 | 0.01 |
| O15 | 1.97 | −0.90 1.47 0.96 | 0.33 | −0.01 |
| O12 | 2.02 | −1.73 −0.94 0.47 | 0.19 | 0.01 |
| Se68 | 2.37 | 1.39 1.48 −1.23 | 0.66 | 0.02 |
| Se42 | 2.53 | −0.50 −0.88 −2.32 | 0.27 | 0.11 |
| Ti18 | 2.73 | −0.86 −2.58 −0.15 | 0.51 | 0.06 |
| Ti19 | 2.94 | −2.32 0.37 1.77 | 0.15 | −0.01 |
| Ti24 | 3.28 | −0.66 3.21 0.07 | 0.20 | 0.05 |
| Se46 | 3.41 | −0.26 −0.56 3.35 | 0.09 | 0.00 |
| Mn41 | 3.55 | 1.98 2.36 1.77 | 0.21 | −4.50 |
| Mn26 | 3.59 | 3.55 0.22 −0.44 | 1.23 | 4.46 |
| Se56 | 3.62 | −2.47 2.03 −1.71 | 0.09 | −0.05 |
| Mn29 | 3.77 | 1.79 −2.73 1.88 | 0.16 | −4.54 |
| O13 | 3.96 | 0.95 3.78 0.70 | 0.38 | 0.01 |
| O14 | 3.98 | 3.56 1.13 1.39 | 0.40 | 0.02 |
| Se64 | 4.68 | −2.83 −3.37 −1.59 | 0.35 | 0.01 |
| Se72 | 5.59 | 4.86 2.09 −1.82 | 0.31 | 0.02 |
| O7 | 6.85 | 6.52 1.68 1.29 | 0.34 | −0.02 |

These pairs are much closer than any of their kind in the perfect crystal: Ti–Ti at 2.73 Å and Ti–Ti at 2.94 Å.

VASP's levels round the last filled one were these, in eV.

```
 spin component 1
 k-point     1 :       0.2300    0.2280    0.2500
  band No.  band energies     occupation
    286       3.4824      1.00000
    287       3.5527      1.00000
    288       3.5909      1.00000
    289       3.7389      1.00000
    290       3.8322      1.00000
    291       3.8771      1.00000
    292       4.0310      0.00000
    293       4.6552      0.00000
    294       4.9545      0.00000
    295       5.0527      0.00000
    296       5.1065      0.00000
    297       5.1605      0.00000
 spin component 2
 k-point     1 :       0.2300    0.2280    0.2500
  band No.  band energies     occupation
    286       3.4825      1.00000
    287       3.5158      1.00000
    288       3.6727      1.00000
    289       3.7141      1.00000
    290       3.8516      1.00000
    291       3.9366      0.96560
    292       3.9880      0.03440
    293       4.6934      0.00000
    294       4.9275      0.00000
    295       5.0620      0.00000
    296       5.1163      0.00000
    297       5.1644      0.00000
```

The mean potential at the atoms differs from the perfect cell's so that −0.053 eV is added to each, and the perfect cell's highest filled level, 3.838 eV, is taken away. The shares are from VASP's projections on the atoms.

| Spin | Band | Level (eV) | Filling | Atoms spanned | Largest shares |
|---|---|---|---|---|---|
| up | 291 | −0.01 | 1.00 | 30.3 | Mn31 8%, Mn39 7%, Se47 5% |
| up | 292 | 0.14 | 0.00 | 19.2 | Se48 13%, Se56 9%, Mn27 8% |
| up | 293 | 0.76 | 0.00 | 4.9 | Ti18 35%, Ti25 23%, Ti19 17% |
| down | 291 | 0.05 | 0.97 | 21.5 | Mn32 11%, Se51 9%, Se54 8% |
| down | 292 | 0.10 | 0.03 | 20.2 | Se42 14%, Se70 7%, Mn40 6% |
| down | 293 | 0.80 | 0.00 | 4.9 | Ti18 33%, Ti25 23%, Ti19 20% |

The defect, or an ion beside it, has taken one or more electrons from the host, each of which leaves a hole. The orbital that holds the hole, or part of it, spans 20.2 atoms and lies near the valence band's edge, so the hole has gone to the band. From this start the defect doesn't localise that carrier, so this isn't counted as a charge state of its own. The carrier is taken as free, which leaves out any weaker binding.

##### Charge +4, another start

VASP printed this energy after each step of the relaxation, in eV, and then these last iterations.

```
   1 F= -.99541950E+03 E0= -.99541929E+03  d E =-.422145E-03  mag=    -2.0058
   1 F= -.99763465E+03 E0= -.99763109E+03  d E =-.997635E+03  mag=    -1.9697
   2 F= -.99844313E+03 E0= -.99844012E+03  d E =-.998443E+03  mag=    -1.7656
   3 F= -.99863935E+03 E0= -.99863531E+03  d E =-.998639E+03  mag=    -1.5902
   4 F= -.99877550E+03 E0= -.99877000E+03  d E =-.998775E+03  mag=    -1.1823
   5 F= -.99884864E+03 E0= -.99884670E+03  d E =-.998849E+03  mag=    -0.1385
   6 F= -.99890785E+03 E0= -.99890784E+03  d E =-.998908E+03  mag=     0.0023
   7 F= -.99893615E+03 E0= -.99893614E+03  d E =-.998936E+03  mag=     0.0009
   8 F= -.99895770E+03 E0= -.99895767E+03  d E =-.998958E+03  mag=    -0.0015
   9 F= -.99896530E+03 E0= -.99896527E+03  d E =-.998965E+03  mag=     0.0029
  10 F= -.99896870E+03 E0= -.99896867E+03  d E =-.998969E+03  mag=    -0.0004
  11 F= -.99897010E+03 E0= -.99897006E+03  d E =-.998970E+03  mag=    -0.0012
   1 F= -.99897072E+03 E0= -.99897068E+03  d E =-.778915E-04  mag=     0.0000

       N       E                     dE             d eps       ncg     rms          rms(c)
...
DAV:   4    -0.998975885702E+03    0.61388E-01   -0.20017E-01  1584   0.176E+00    0.845E-01
DAV:   5    -0.998974940453E+03    0.94525E-03   -0.71773E-02  1408   0.719E-01    0.736E-01
DAV:   6    -0.998971808761E+03    0.31317E-02   -0.11464E-02  1656   0.360E-01    0.443E-01
DAV:   7    -0.998970975214E+03    0.83355E-03   -0.86790E-03  1568   0.255E-01    0.298E-01
DAV:   8    -0.998970820562E+03    0.15465E-03   -0.16465E-03  1200   0.145E-01    0.192E-01
DAV:   9    -0.998970719197E+03    0.10136E-03   -0.13573E-03  1392   0.992E-02
   1 F= -.99897072E+03 E0= -.99897068E+03  d E =-.778915E-04  mag=     0.0000

  free  energy   TOTEN  =      -998.97071920 eV
  energy  without entropy=     -998.97064131  energy(sigma->0) =     -998.97068025
```

It started from PET-MAD's structure, slightly shaken. In 13 steps F fell by 3.55 eV, E0 ended at −998.9707 eV, and the largest force ended at 0.025 eV/Å. The cell's moment is 0.00 μB, against 0.00 without the defect. The relaxation and the second sampling of k took 43 min of wall time on 16 CPU cores.

Its atoms are O 1 to 16, Ti 17 to 25, Mn 26 to 41 and Se 42 to 73. These are the relaxed atoms nearest to the defect, and any others that moved far, with the moments that VASP found in their spheres.

| Atom | From the defect (Å) | Offset x, y, z (Å) | Moved (Å) | Moment (μB) |
|---|---|---|---|---|
| Ti25 (the defect's) | 0.00 | 0.00 0.00 0.00 |  | −0.05 |
| Se71 | 2.34 | 1.16 −1.71 −1.10 | 0.54 | 0.00 |
| Se73 | 2.35 | −0.47 1.14 −2.00 | 0.55 | 0.05 |
| Se58 | 2.47 | 1.50 1.29 1.47 | 0.17 | 0.00 |
| Se48 | 2.60 | −0.91 −1.22 2.11 | 0.11 | 0.02 |
| Se45 | 2.63 | −2.13 0.70 1.38 | 0.09 | 0.01 |
| Mn39 | 2.96 | −0.69 2.88 0.05 | 0.51 | 4.43 |
| Mn32 | 3.14 | 3.11 −0.39 0.02 | 0.23 | −4.42 |
| Mn27 | 3.26 | −0.67 −3.19 0.03 | 0.39 | 4.41 |
| Se67 | 3.47 | −2.63 −1.90 −1.22 | 0.06 | 0.01 |
| Mn41 | 3.85 | −1.68 −0.80 −3.37 | 0.15 | −4.50 |
| Se60 | 3.91 | 2.53 −1.94 2.27 | 0.06 | 0.01 |
| Ti22 | 3.96 | 1.05 −0.13 3.82 | 0.01 | 0.03 |
| Se54 | 4.03 | 3.20 1.37 −2.02 | 0.08 | 0.03 |

VASP's levels round the last filled one were these, in eV.

```
 spin component 1
 k-point     1 :       0.2300    0.2280    0.2500
  band No.  band energies     occupation
    286       3.4011      1.00000
    287       3.4563      1.00000
    288       3.5126      1.00000
    289       3.6489      1.00000
    290       3.8114      1.00000
    291       3.8416      1.00000
    292       4.0413      0.00000
    293       4.3770      0.00000
    294       4.8919      0.00000
    295       4.9957      0.00000
    296       5.1074      0.00000
    297       5.1577      0.00000
 spin component 2
 k-point     1 :       0.2300    0.2280    0.2500
  band No.  band energies     occupation
    286       3.4534      1.00000
    287       3.4987      1.00000
    288       3.6348      1.00000
    289       3.7401      1.00000
    290       3.7830      1.00000
    291       3.9041      0.99920
    292       3.9933      0.00080
    293       4.4206      0.00000
    294       4.8350      0.00000
    295       4.9807      0.00000
    296       5.0435      0.00000
    297       5.1533      0.00000
```

The mean potential at the atoms differs from the perfect cell's so that −0.072 eV is added to each, and the perfect cell's highest filled level, 3.838 eV, is taken away. The shares are from VASP's projections on the atoms.

| Spin | Band | Level (eV) | Filling | Atoms spanned | Largest shares |
|---|---|---|---|---|---|
| up | 291 | −0.07 | 1.00 | 30.5 | Se73 7%, Mn35 7%, Se69 6% |
| up | 292 | 0.13 | 0.00 | 20.3 | Se64 12%, Mn31 9%, Se56 8% |
| up | 293 | 0.47 | 0.00 | 4.7 | Ti25 42%, Se52 16%, Se58 8% |
| up | 294 | 0.98 | 0.00 | 2.5 | Ti25 63%, Se58 3%, Se46 3% |
| down | 291 | −0.01 | 1.00 | 26.6 | Mn28 8%, Se43 7%, Mn36 6% |
| down | 292 | 0.08 | 0.00 | 26.9 | Se59 9%, Mn36 9%, Se54 7% |
| down | 293 | 0.51 | 0.00 | 4.7 | Ti25 42%, Se52 16%, Se58 8% |
| down | 294 | 0.92 | 0.00 | 2.7 | Ti25 60%, Se46 4%, Ti22 4% |

The defect, or an ion beside it, has taken one or more electrons from the host, each of which leaves a hole. The orbital that holds the hole, or part of it, spans 26.9 atoms and lies near the valence band's edge, so the hole has gone to the band. From this start the defect doesn't localise that carrier, so this isn't counted as a charge state of its own. The carrier is taken as free, which leaves out any weaker binding.

##### Charge +3

VASP printed this energy after each step of the relaxation, in eV, and then these last iterations.

```
   1 F= -.99005764E+03 E0= -.99005758E+03  d E =-.110003E-03  mag=     1.0024
   1 F= -.99317506E+03 E0= -.99317504E+03  d E =-.993175E+03  mag=     1.0019
   2 F= -.99432466E+03 E0= -.99432457E+03  d E =-.994325E+03  mag=     0.9781
   3 F= -.99460543E+03 E0= -.99460537E+03  d E =-.994605E+03  mag=     0.9996
   4 F= -.99483268E+03 E0= -.99483267E+03  d E =-.994833E+03  mag=     1.0018
   5 F= -.99488617E+03 E0= -.99488616E+03  d E =-.994886E+03  mag=     0.9980
   6 F= -.99490858E+03 E0= -.99490858E+03  d E =-.994909E+03  mag=     0.9981
   7 F= -.99492514E+03 E0= -.99492513E+03  d E =-.994925E+03  mag=     0.9997
   8 F= -.99493780E+03 E0= -.99493778E+03  d E =-.994938E+03  mag=     1.0009
   9 F= -.99494316E+03 E0= -.99494315E+03  d E =-.994943E+03  mag=     0.9987
  10 F= -.99494601E+03 E0= -.99494599E+03  d E =-.994946E+03  mag=     0.9995
  11 F= -.99493719E+03 E0= -.99493718E+03  d E =-.994937E+03  mag=     0.9991
  12 F= -.99494693E+03 E0= -.99494692E+03  d E =-.994947E+03  mag=     1.0000
  13 F= -.99494540E+03 E0= -.99494538E+03  d E =-.994945E+03  mag=     1.0005
  14 F= -.99494702E+03 E0= -.99494700E+03  d E =-.994947E+03  mag=     0.9997
  15 F= -.99494692E+03 E0= -.99494690E+03  d E =-.994947E+03  mag=     1.0004
  16 F= -.99494830E+03 E0= -.99494829E+03  d E =-.994948E+03  mag=     1.0001
   1 F= -.99494750E+03 E0= -.99494748E+03  d E =-.287491E-04  mag=     1.0000

       N       E                     dE             d eps       ncg     rms          rms(c)
...
DAV:   3    -0.995045385763E+03    0.16335E+00   -0.21085E-01  1720   0.200E+00    0.203E+00
DAV:   4    -0.994949792606E+03    0.95593E-01   -0.29309E-01  1592   0.226E+00    0.108E+00
DAV:   5    -0.994949810765E+03   -0.18159E-04   -0.93516E-02  1376   0.799E-01    0.797E-01
DAV:   6    -0.994947759320E+03    0.20514E-02   -0.14225E-02  1536   0.335E-01    0.497E-01
DAV:   7    -0.994947425821E+03    0.33350E-03   -0.62543E-03  1480   0.226E-01    0.302E-01
DAV:   8    -0.994947497796E+03   -0.71976E-04   -0.12374E-03  1248   0.976E-02
   1 F= -.99494750E+03 E0= -.99494748E+03  d E =-.287491E-04  mag=     1.0000

  free  energy   TOTEN  =      -994.94749780 eV
  energy  without entropy=     -994.94746905  energy(sigma->0) =     -994.94748342
```

It started from PET-MAD's structure, with the bonds round one or two ions bent to hold the extra charge, slightly shaken. In 18 steps F fell by 4.89 eV, E0 ended at −994.9475 eV, and the largest force ended at 0.038 eV/Å. The cell's moment is 1.00 μB, against 0.00 without the defect. The relaxation and the second sampling of k took 46 min of wall time on 16 CPU cores.

Its atoms are O 1 to 16, Ti 17 to 25, Mn 26 to 41 and Se 42 to 73. These are the relaxed atoms nearest to the defect, and any others that moved far, with the moments that VASP found in their spheres.

| Atom | From the defect (Å) | Offset x, y, z (Å) | Moved (Å) | Moment (μB) |
|---|---|---|---|---|
| Ti25 (the defect's) | 0.00 | 0.00 0.00 0.00 |  | 0.29 |
| Se71 | 2.35 | 1.23 −1.68 −1.09 | 0.60 | −0.01 |
| Se73 | 2.39 | −0.34 1.21 −2.03 | 0.48 | 0.04 |
| Se58 | 2.41 | 1.52 1.35 1.31 | 0.29 | 0.07 |
| Se48 | 2.60 | −0.91 −1.15 2.14 | 0.17 | 0.01 |
| Se45 | 2.64 | −2.09 0.79 1.41 | 0.08 | 0.01 |
| Mn39 | 2.97 | −0.55 2.92 0.09 | 0.43 | 4.44 |
| Mn32 | 3.14 | 3.12 −0.32 0.06 | 0.24 | −4.39 |
| Mn27 | 3.18 | −0.59 −3.13 0.01 | 0.44 | 4.41 |
| Se67 | 3.36 | −2.55 −1.80 −1.22 | 0.04 | 0.01 |
| Mn41 | 3.77 | −1.57 −0.68 −3.36 | 0.18 | −4.50 |
| Ti22 | 3.91 | 1.10 −0.01 3.76 | 0.09 | 0.03 |
| Se60 | 3.93 | 2.59 −1.87 2.29 | 0.08 | 0.02 |
| Se54 | 4.10 | 3.27 1.48 −1.99 | 0.08 | 0.07 |

VASP's levels round the last filled one were these, in eV.

```
 spin component 1
 k-point     1 :       0.2300    0.2280    0.2500
  band No.  band energies     occupation
    287       3.4441      1.00000
    288       3.5142      1.00000
    289       3.6119      1.00000
    290       3.6847      1.00000
    291       3.8201      1.00000
    292       3.8799      1.00000
    293       4.0223      0.00000
    294       4.9564      0.00000
    295       5.0236      0.00000
    296       5.0763      0.00000
    297       5.1418      0.00000
    298       5.2071      0.00000
 spin component 2
 k-point     1 :       0.2300    0.2280    0.2500
  band No.  band energies     occupation
    286       3.4696      1.00000
    287       3.5361      1.00000
    288       3.6552      1.00000
    289       3.7703      1.00000
    290       3.7992      1.00000
    291       3.9049      0.99973
    292       4.0026      0.00027
    293       4.5102      0.00000
    294       5.0005      0.00000
    295       5.0363      0.00000
    296       5.1625      0.00000
    297       5.2164      0.00000
```

The mean potential at the atoms differs from the perfect cell's so that −0.089 eV is added to each, and the perfect cell's highest filled level, 3.838 eV, is taken away. The shares are from VASP's projections on the atoms.

| Spin | Band | Level (eV) | Filling | Atoms spanned | Largest shares |
|---|---|---|---|---|---|
| up | 292 | −0.05 | 1.00 | 27 | Mn27 7%, Se73 7%, Se71 6% |
| up | 293 | 0.10 | 0.00 | 22.9 | Se64 11%, Se56 7%, Mn31 7% |
| down | 291 | −0.02 | 1.00 | 27.3 | Mn28 7%, Mn36 7%, Se70 6% |
| down | 292 | 0.08 | 0.00 | 24.9 | Se54 11%, Se59 8%, Mn36 7% |
| down | 293 | 0.58 | 0.00 | 5.4 | Ti25 29%, Se52 29%, Se58 10% |

The defect, or an ion beside it, has taken one or more electrons from the host, each of which leaves a hole. The orbital that holds the hole, or part of it, spans 24.9 atoms and lies near the valence band's edge, so the hole has gone to the band. From this start the defect doesn't localise that carrier, so this isn't counted as a charge state of its own. The carrier is taken as free, which leaves out any weaker binding.

##### Charge +2

VASP printed this energy after each step of the relaxation, in eV, and then these last iterations.

```
   1 F= -.98603995E+03 E0= -.98603675E+03  d E =-.640992E-02  mag=     0.2973
   1 F= -.98905350E+03 E0= -.98905244E+03  d E =-.989053E+03  mag=    -0.0676
   2 F= -.99008839E+03 E0= -.99008838E+03  d E =-.990088E+03  mag=    -0.0004
   3 F= -.99043963E+03 E0= -.99043927E+03  d E =-.990440E+03  mag=    -0.0189
   4 F= -.99058676E+03 E0= -.99058371E+03  d E =-.990587E+03  mag=    -0.2671
   5 F= -.99066166E+03 E0= -.99065636E+03  d E =-.990662E+03  mag=    -0.7226
   6 F= -.99071110E+03 E0= -.99070547E+03  d E =-.990711E+03  mag=    -0.9500
   7 F= -.99073931E+03 E0= -.99073376E+03  d E =-.990739E+03  mag=    -1.1456
   8 F= -.99075387E+03 E0= -.99074866E+03  d E =-.990754E+03  mag=    -1.3104
   9 F= -.99076444E+03 E0= -.99076035E+03  d E =-.990764E+03  mag=    -1.5769
  10 F= -.99077166E+03 E0= -.99076809E+03  d E =-.990772E+03  mag=    -1.6610
  11 F= -.99077886E+03 E0= -.99077600E+03  d E =-.990779E+03  mag=    -1.7557
  12 F= -.99078516E+03 E0= -.99078351E+03  d E =-.990785E+03  mag=    -1.8823
  13 F= -.99078647E+03 E0= -.99078495E+03  d E =-.990786E+03  mag=    -1.8949
  14 F= -.99078814E+03 E0= -.99078684E+03  d E =-.990788E+03  mag=    -1.9141
  15 F= -.99077830E+03 E0= -.99077736E+03  d E =-.990778E+03  mag=    -1.9426
  16 F= -.99078866E+03 E0= -.99078779E+03  d E =-.990789E+03  mag=    -1.9470
  17 F= -.99078288E+03 E0= -.99078183E+03  d E =-.990783E+03  mag=    -1.9328
  18 F= -.99078921E+03 E0= -.99078827E+03  d E =-.990789E+03  mag=    -1.9422
  19 F= -.99078354E+03 E0= -.99078273E+03  d E =-.990784E+03  mag=    -1.9518
   1 F= -.99078480E+03 E0= -.99078402E+03  d E =-.155983E-02  mag=    -1.9528

       N       E                     dE             d eps       ncg     rms          rms(c)
DAV:   1    -0.990784799671E+03   -0.99078E+03   -0.77351E-05   704   0.149E-02    0.120E-02
DAV:   2    -0.990784800784E+03   -0.11127E-05   -0.14437E-05   640   0.836E-03    0.832E-03
DAV:   3    -0.990784801298E+03   -0.51372E-06   -0.53640E-06   640   0.480E-03
   1 F= -.99078480E+03 E0= -.99078402E+03  d E =-.155983E-02  mag=    -1.9528

  free  energy   TOTEN  =      -990.78480130 eV
  energy  without entropy=     -990.78324147  energy(sigma->0) =     -990.78402138
```

It started from PET-MAD's structure, with the bonds round one or two ions bent to hold the extra charge, slightly shaken. In 21 steps F fell by 4.74 eV, E0 ended at −990.7840 eV, and the largest force ended at 0.149 eV/Å. The cell's moment is −1.95 μB, against 0.00 without the defect. The relaxation and the second sampling of k took 82 min of wall time on 16 CPU cores.

Its atoms are O 1 to 16, Ti 17 to 25, Mn 26 to 41 and Se 42 to 73. These are the relaxed atoms nearest to the defect, and any others that moved far, with the moments that VASP found in their spheres.

| Atom | From the defect (Å) | Offset x, y, z (Å) | Moved (Å) | Moment (μB) |
|---|---|---|---|---|
| Ti25 (the defect's) | 0.00 | 0.00 0.00 0.00 |  | 0.26 |
| Se58 | 2.37 | 1.66 1.37 0.99 | 0.20 | 0.08 |
| Se48 | 2.40 | −0.68 −1.40 1.82 | 0.40 | −0.20 |
| Se45 | 2.46 | −2.00 1.21 0.76 | 0.49 | −0.17 |
| Se71 | 2.47 | 1.24 −1.48 −1.54 | 0.42 | −0.20 |
| Se73 | 2.57 | −0.13 1.03 −2.35 | 0.29 | −0.27 |
| Mn39 | 2.99 | −0.54 2.91 −0.46 | 0.45 | 4.26 |
| Mn27 | 3.12 | −0.36 −3.08 −0.30 | 0.40 | 4.33 |
| Mn32 | 3.28 | 3.25 −0.25 −0.35 | 0.18 | −4.43 |
| Se67 | 3.41 | −2.38 −1.83 −1.63 | 0.08 | 0.01 |
| Ti22 | 3.56 | 1.25 −0.05 3.33 | 0.10 | 0.03 |
| Se60 | 3.88 | 2.82 −1.86 1.90 | 0.12 | 0.00 |
| Mn40 | 3.99 | −3.97 −0.04 −0.40 | 0.10 | −4.46 |
| O4 | 4.04 | 0.01 1.28 3.84 | 0.18 | 0.01 |

VASP's levels round the last filled one were these, in eV.

```
 spin component 1
 k-point     1 :       0.2300    0.2280    0.2500
  band No.  band energies     occupation
    286       3.3790      1.00000
    287       3.5022      1.00000
    288       3.5766      1.00000
    289       3.6162      1.00000
    290       3.7466      1.00000
    291       3.8947      0.99988
    292       3.9747      0.02327
    293       4.2099      0.00000
    294       4.5663      0.00000
    295       5.0768      0.00000
    296       5.1415      0.00000
    297       5.1861      0.00000
 spin component 2
 k-point     1 :       0.2300    0.2280    0.2500
  band No.  band energies     occupation
    288       3.5654      1.00000
    289       3.6362      1.00000
    290       3.7198      1.00000
    291       3.7668      1.00000
    292       3.8602      1.00000
    293       3.9184      0.97685
    294       4.4761      0.00000
    295       5.0468      0.00000
    296       5.1286      0.00000
    297       5.2031      0.00000
    298       5.2373      0.00000
    299       5.2778      0.00000
```

The mean potential at the atoms differs from the perfect cell's so that −0.102 eV is added to each, and the perfect cell's highest filled level, 3.838 eV, is taken away. The shares are from VASP's projections on the atoms.

| Spin | Band | Level (eV) | Filling | Atoms spanned | Largest shares |
|---|---|---|---|---|---|
| up | 291 | −0.04 | 1.00 | 32.7 | Mn31 6%, Se52 6%, Ti25 6% |
| up | 292 | 0.04 | 0.02 | 24.1 | Se64 10%, Se56 7%, Mn31 7% |
| up | 293 | 0.27 | 0.00 | 10.8 | Se45 19%, Se48 19%, Mn39 10% |
| up | 294 | 0.63 | 0.00 | 6.6 | Se73 31%, Se71 22%, Mn39 5% |
| down | 293 | −0.02 | 0.98 | 30 | Se54 7%, Mn36 6%, Se62 6% |
| down | 294 | 0.54 | 0.00 | 5.5 | Se52 29%, Ti25 28%, Se58 11% |

The defect, or an ion beside it, has taken one or more electrons from the host, each of which leaves a hole. The orbital that holds the hole, or part of it, spans 24.1 atoms and lies near the valence band's edge, so the hole has gone to the band. From this start the defect doesn't localise that carrier, so this isn't counted as a charge state of its own. The carrier is taken as free, which leaves out any weaker binding.

##### Charge +1

VASP printed this energy after each step of the relaxation, in eV, and then these last iterations.

```
   1 F= -.98156922E+03 E0= -.98156922E+03  d E =-.119199E-16  mag=     0.9997
   2 F= -.98481003E+03 E0= -.98481003E+03  d E =-.984810E+03  mag=     1.0000
   3 F= -.98618011E+03 E0= -.98618011E+03  d E =-.986180E+03  mag=     1.0000
   4 F= -.98647949E+03 E0= -.98647949E+03  d E =-.986479E+03  mag=     1.0000
   5 F= -.98660099E+03 E0= -.98660099E+03  d E =-.986601E+03  mag=     1.0000
   6 F= -.98663291E+03 E0= -.98663291E+03  d E =-.986633E+03  mag=     1.0000
   7 F= -.98666419E+03 E0= -.98666419E+03  d E =-.986664E+03  mag=     1.0000
   8 F= -.98668183E+03 E0= -.98668183E+03  d E =-.986682E+03  mag=     1.0000
   9 F= -.98669137E+03 E0= -.98669137E+03  d E =-.986691E+03  mag=     1.0000
  10 F= -.98669664E+03 E0= -.98669664E+03  d E =-.986697E+03  mag=     1.0000
  11 F= -.98670013E+03 E0= -.98670013E+03  d E =-.986700E+03  mag=     1.0000
  12 F= -.98670192E+03 E0= -.98670192E+03  d E =-.986702E+03  mag=     1.0000
  13 F= -.98670385E+03 E0= -.98670385E+03  d E =-.986704E+03  mag=     1.0000
  14 F= -.98670492E+03 E0= -.98670492E+03  d E =-.986705E+03  mag=     1.0000
  15 F= -.98670512E+03 E0= -.98670512E+03  d E =-.986705E+03  mag=     1.0000
  16 F= -.98670623E+03 E0= -.98670623E+03  d E =-.986706E+03  mag=     1.0000
  17 F= -.98671089E+03 E0= -.98671089E+03  d E =-.986711E+03  mag=     1.0000
  18 F= -.98671435E+03 E0= -.98671435E+03  d E =-.986714E+03  mag=     1.0000
  19 F= -.98671773E+03 E0= -.98671773E+03  d E =-.986718E+03  mag=     1.0000
  20 F= -.98672221E+03 E0= -.98672221E+03  d E =-.986722E+03  mag=     1.0000
  21 F= -.98677492E+03 E0= -.98677492E+03  d E =-.986775E+03  mag=     1.0000
  22 F= -.98666280E+03 E0= -.98666280E+03  d E =-.986663E+03  mag=     1.0000
  23 F= -.98688803E+03 E0= -.98688803E+03  d E =-.986888E+03  mag=     1.0000
  24 F= -.98660149E+03 E0= -.98660149E+03  d E =-.986601E+03  mag=     1.0000
  25 F= -.98701685E+03 E0= -.98701685E+03  d E =-.987017E+03  mag=     1.0000
  26 F= -.98708846E+03 E0= -.98708846E+03  d E =-.987088E+03  mag=     1.0000
  27 F= -.98714830E+03 E0= -.98714830E+03  d E =-.987148E+03  mag=     1.0000
  28 F= -.98716245E+03 E0= -.98716245E+03  d E =-.987162E+03  mag=     1.0000
  29 F= -.98717552E+03 E0= -.98717552E+03  d E =-.987176E+03  mag=     1.0000
  30 F= -.98715316E+03 E0= -.98715316E+03  d E =-.987153E+03  mag=     1.0000
  31 F= -.98718352E+03 E0= -.98718352E+03  d E =-.987184E+03  mag=     1.0000
  32 F= -.98718575E+03 E0= -.98718575E+03  d E =-.987186E+03  mag=     1.0000
   1 F= -.98718751E+03 E0= -.98718751E+03  d E =-.272423E-11  mag=     1.0000

       N       E                     dE             d eps       ncg     rms          rms(c)
DAV:   1    -0.987187682360E+03   -0.98719E+03   -0.20627E-03  1680   0.109E-01    0.850E-02
DAV:   2    -0.987187530075E+03    0.15228E-03   -0.53648E-04  1040   0.686E-02    0.687E-02
DAV:   3    -0.987187510434E+03    0.19641E-04   -0.11688E-03  1280   0.575E-02    0.233E-02
DAV:   4    -0.987187512435E+03   -0.20011E-05   -0.99784E-05   656   0.287E-02
   1 F= -.98718751E+03 E0= -.98718751E+03  d E =-.272423E-11  mag=     1.0000

  free  energy   TOTEN  =      -987.18751244 eV
  energy  without entropy=     -987.18751244  energy(sigma->0) =     -987.18751244
```

It has 3 electrons more than the nominal charges would give. It started from PET-MAD's structure, with the bonds round one or two ions bent to hold the extra charge, slightly shaken. In 33 steps F fell by 5.62 eV, E0 ended at −987.1875 eV, and the largest force ended at 0.063 eV/Å. The cell's moment is 1.00 μB, against 0.00 without the defect. The relaxation and the second sampling of k took 100 min of wall time on 16 CPU cores.

Its atoms are O 1 to 16, Ti 17 to 25, Mn 26 to 41 and Se 42 to 73. These are the relaxed atoms nearest to the defect, and any others that moved far, with the moments that VASP found in their spheres.

| Atom | From the defect (Å) | Offset x, y, z (Å) | Moved (Å) | Moment (μB) |
|---|---|---|---|---|
| Ti25 (the defect's) | 0.00 | 0.00 0.00 0.00 |  | 0.21 |
| Se48 | 2.31 | −0.38 −1.46 1.75 | 0.53 | 0.02 |
| Se45 | 2.38 | −1.86 1.39 0.56 | 0.63 | 0.01 |
| Se58 | 2.39 | 1.78 1.39 0.78 | 0.22 | 0.09 |
| Se71 | 2.63 | 1.45 −1.14 −1.88 | 0.12 | 0.00 |
| Se73 | 2.68 | 0.15 0.75 −2.57 | 0.21 | 0.00 |
| Mn39 | 3.03 | −0.15 2.97 −0.59 | 0.41 | 4.42 |
| Mn27 | 3.09 | −0.15 −3.04 −0.53 | 0.41 | 4.44 |
| Se67 | 3.30 | −2.10 −1.75 −1.84 | 0.05 | 0.01 |
| Ti22 | 3.48 | 1.51 −0.05 3.14 | 0.14 | 0.03 |
| Mn32 | 3.53 | 3.49 −0.15 −0.50 | 0.11 | −4.43 |
| Mn40 | 3.73 | −3.69 0.04 −0.58 | 0.12 | −4.43 |
| O4 | 3.87 | 0.28 1.29 3.64 | 0.18 | 0.01 |
| Se60 | 3.95 | 3.10 −1.82 1.63 | 0.11 | 0.01 |

VASP's levels round the last filled one were these, in eV.

```
 spin component 1
 k-point     1 :       0.2300    0.2280    0.2500
  band No.  band energies     occupation
    288       3.5389      1.00000
    289       3.5699      1.00000
    290       3.6877      1.00000
    291       3.8217      1.00000
    292       3.8828      1.00000
    293       3.9753      1.00000
    294       4.9843      0.00000
    295       5.1136      0.00000
    296       5.1630      0.00000
    297       5.2286      0.00000
    298       5.2411      0.00000
    299       5.2878      0.00000
 spin component 2
 k-point     1 :       0.2300    0.2280    0.2500
  band No.  band energies     occupation
    287       3.5279      1.00000
    288       3.6224      1.00000
    289       3.7471      1.00000
    290       3.7827      1.00000
    291       3.8723      1.00000
    292       3.8842      1.00000
    293       4.4514      0.00000
    294       5.0090      0.00000
    295       5.1040      0.00000
    296       5.1632      0.00000
    297       5.2211      0.00000
    298       5.2375      0.00000
```

The mean potential at the atoms differs from the perfect cell's so that −0.135 eV is added to each, and the perfect cell's highest filled level, 3.838 eV, is taken away. The shares are from VASP's projections on the atoms.

| Spin | Band | Level (eV) | Filling | Atoms spanned | Largest shares |
|---|---|---|---|---|---|
| up | 293 | 0.00 | 1.00 | 26 | Se72 8%, Se69 7%, Se64 6% |
| up | 294 | 1.01 | 0.00 | 10.1 | Ti25 27%, Se46 8%, Ti21 8% |
| down | 292 | −0.09 | 1.00 | 19.8 | Mn36 13%, Se70 9%, Se59 9% |
| down | 293 | 0.48 | 0.00 | 5.5 | Se52 33%, Ti25 23%, Se58 12% |

VASP's potentials at the atoms were these, in eV.

```
       1 -75.1814       2 -75.0861       3 -75.4340       4 -75.4128       5 -75.1545
       6 -75.1534       7 -75.2787       8 -75.2577       9 -75.1877      10 -75.1087
      11 -75.3249      12 -75.3170      13 -75.0980      14 -75.1459      15 -75.3004
      16 -75.2867      17 -58.7757      18 -58.8284      19 -58.8315      20 -58.7570
      21 -58.8157      22 -58.8857      23 -58.8247      24 -58.7662      25 -58.1431
      26 -75.7731      27 -76.0006      28 -75.7642      29 -75.7673      30 -75.7189
      31 -75.7478      32 -75.8407      33 -75.7611      34 -75.7605      35 -75.7774
      36 -75.7667      37 -75.7145      38 -75.6899      39 -75.9448      40 -75.7599
      41 -75.8149      42 -58.7099      43 -58.6557      44 -58.6037      45 -57.9996
      46 -58.4455      47 -58.7097      48 -57.9044      49 -58.8280      50 -58.6614
      51 -58.6982      52 -58.2681      53 -58.7678      54 -58.4765      55 -58.6979
      56 -58.4285      57 -58.6810      58 -58.5688      59 -58.6345      60 -58.6702
      61 -58.6655      62 -58.4389      63 -58.8565      64 -58.3818      65 -58.7383
      66 -58.6773      67 -58.7509      68 -58.6463      69 -58.6342      70 -58.3870
      71 -59.2841      72 -58.4929      73 -59.1369
```

The point-charge model gives +0.128 eV for the images. Beyond 5.37 Å the 41 far atoms' potentials differ from the model's by −0.100 V, with a scatter of 0.038 V. So E_corr = 0.128 − (+1)(−0.100) = +0.228 eV.

E_defect − E_perfect = −987.1875 − (−969.4426) = −17.745 eV.

With the second sampling of k the same atoms gave this.

```
   1 F= -.98737223E+03 E0= -.98737223E+03  d E =-.106026E-38  mag=     1.0000
```

There the difference is −987.3722 − (−969.6592) = −17.713 eV. The error bar is √(0.032² + 0.038² + 0.002²), which is rounded to 0.05 eV.

Against the pure elements, with E_F = 0, E_f = −17.745 + (0.228) − (−12.696) + (+1)(3.887) = −0.93 ± 0.05 eV. It becomes −0.93 − (−4.84) = 3.91 eV when O-rich and −0.93 − (−3.79) = 2.85 eV when O-poor.

##### Its transition levels

Only charge +1 counts as a state of its own, so no level is found.

#### The Ti-on-Mn antisite, on site Mn1

##### Charge +1

VASP printed this energy after each step of the relaxation, in eV, and then these last iterations.

```
   1 F= -.97306223E+03 E0= -.97306223E+03  d E =-.138397E-24  mag=    -4.0005
   2 F= -.97353250E+03 E0= -.97353250E+03  d E =-.973532E+03  mag=    -4.0000
   3 F= -.97369857E+03 E0= -.97369857E+03  d E =-.973699E+03  mag=    -4.0000
   4 F= -.97374766E+03 E0= -.97374766E+03  d E =-.973748E+03  mag=    -4.0000
   5 F= -.97376261E+03 E0= -.97376261E+03  d E =-.973763E+03  mag=    -4.0000
   6 F= -.97376961E+03 E0= -.97376961E+03  d E =-.973770E+03  mag=    -4.0000
   7 F= -.97377314E+03 E0= -.97377314E+03  d E =-.973773E+03  mag=    -4.0000
   8 F= -.97377576E+03 E0= -.97377576E+03  d E =-.973776E+03  mag=    -4.0000
   9 F= -.97377721E+03 E0= -.97377721E+03  d E =-.973777E+03  mag=    -4.0000
  10 F= -.97378007E+03 E0= -.97378007E+03  d E =-.973780E+03  mag=    -4.0000
  11 F= -.97377831E+03 E0= -.97377831E+03  d E =-.973778E+03  mag=    -4.0000
  12 F= -.97378366E+03 E0= -.97378366E+03  d E =-.973784E+03  mag=    -4.0000
  13 F= -.97376774E+03 E0= -.97376774E+03  d E =-.973768E+03  mag=    -4.0000
  14 F= -.97379848E+03 E0= -.97379848E+03  d E =-.973798E+03  mag=    -4.0000
  15 F= -.97381076E+03 E0= -.97381076E+03  d E =-.973811E+03  mag=    -4.0000
  16 F= -.97385081E+03 E0= -.97385081E+03  d E =-.973851E+03  mag=    -4.0000
  17 F= -.97382296E+03 E0= -.97382296E+03  d E =-.973823E+03  mag=    -4.0000
  18 F= -.97386860E+03 E0= -.97386860E+03  d E =-.973869E+03  mag=    -4.0000
  19 F= -.97388689E+03 E0= -.97388689E+03  d E =-.973887E+03  mag=    -4.0000
  20 F= -.97389026E+03 E0= -.97389026E+03  d E =-.973890E+03  mag=    -4.0000
  21 F= -.97389248E+03 E0= -.97389248E+03  d E =-.973892E+03  mag=    -4.0000
  22 F= -.97389133E+03 E0= -.97389133E+03  d E =-.973891E+03  mag=    -4.0000
   1 F= -.97389330E+03 E0= -.97389330E+03  d E =-.315187E-50  mag=    -4.0000

       N       E                     dE             d eps       ncg     rms          rms(c)
DAV:   1    -0.973893342187E+03   -0.97389E+03   -0.47614E-04   880   0.790E-02    0.438E-02
DAV:   2    -0.973893332096E+03    0.10091E-04   -0.29138E-04   760   0.528E-02    0.367E-02
DAV:   3    -0.973893315676E+03    0.16419E-04   -0.52057E-05   612   0.184E-02    0.264E-02
DAV:   4    -0.973893299372E+03    0.16304E-04   -0.72295E-05   612   0.241E-02
   1 F= -.97389330E+03 E0= -.97389330E+03  d E =-.315187E-50  mag=    -4.0000

  free  energy   TOTEN  =      -973.89329937 eV
  energy  without entropy=     -973.89329937  energy(sigma->0) =     -973.89329937
```

It has 1 hole more than the nominal charges would give. It started from the perfect crystal's positions, with the bonds round one or two ions bent to hold the extra charge, slightly shaken. In 23 steps F fell by 0.83 eV, E0 ended at −973.8933 eV, and the largest force ended at 0.026 eV/Å. The cell's moment is −4.00 μB, against 0.00 without the defect. The relaxation and the second sampling of k took 44 min of wall time on 16 CPU cores.

Its atoms are O 1 to 16, Ti 17 to 25, Mn 26 to 40 and Se 41 to 72. These are the relaxed atoms nearest to the defect, and any others that moved far, with the moments that VASP found in their spheres.

| Atom | From the defect (Å) | Offset x, y, z (Å) | Moved (Å) | Moment (μB) |
|---|---|---|---|---|
| Ti19 (the defect's) | 0.00 | 0.00 0.00 0.00 | 0.38 | 0.68 |
| O1 | 1.90 | −1.43 −1.18 0.44 | 0.29 | −0.03 |
| O14 | 1.96 | 0.36 1.38 1.34 | 0.09 | −0.02 |
| O4 | 2.16 | 2.06 −0.46 0.47 | 0.47 | −0.02 |
| Se44 | 2.57 | 0.55 −0.90 −2.34 | 0.05 | 0.00 |
| Se67 | 2.76 | −1.77 1.59 −1.40 | 0.21 | −0.01 |
| Ti24 | 2.94 | 2.12 0.86 1.85 | 0.06 | 0.07 |
| Mn28 | 3.37 | −1.03 −2.49 2.03 | 0.13 | −4.52 |
| Se71 | 3.40 | 1.79 2.41 −1.60 | 0.05 | 0.01 |
| Mn40 | 3.57 | −1.03 2.78 1.98 | 0.10 | −4.51 |
| Se48 | 3.63 | 0.62 −0.96 3.44 | 0.06 | −0.01 |
| Se47 | 3.70 | 1.82 −2.77 −1.64 | 0.06 | 0.04 |
| Ti18 | 3.72 | −3.32 −1.68 0.03 | 0.12 | 0.03 |
| Se41 | 3.77 | −3.02 −0.26 −2.23 | 0.08 | 0.00 |

These pairs are much closer than any of their kind in the perfect crystal: Ti–Ti at 2.94 Å.

VASP's levels round the last filled one were these, in eV.

```
 spin component 1
 k-point     1 :       0.2300    0.2280    0.2500
  band No.  band energies     occupation
    279       3.3741      1.00000
    280       3.5665      1.00000
    281       3.6904      1.00000
    282       3.7618      1.00000
    283       3.8030      1.00000
    284       4.1310      1.00000
    285       4.8525      0.00000
    286       4.9106      0.00000
    287       4.9691      0.00000
    288       5.0071      0.00000
    289       5.0555      0.00000
    290       5.1279      0.00000
 spin component 2
 k-point     1 :       0.2300    0.2280    0.2500
  band No.  band energies     occupation
    283       3.3513      1.00000
    284       3.5243      1.00000
    285       3.5901      1.00000
    286       3.6705      1.00000
    287       3.7246      1.00000
    288       3.7820      1.00000
    289       4.8666      0.00000
    290       4.9645      0.00000
    291       4.9927      0.00000
    292       5.0321      0.00000
    293       5.0872      0.00000
    294       5.1505      0.00000
```

The mean potential at the atoms differs from the perfect cell's so that +0.031 eV is added to each, and the perfect cell's highest filled level, 3.838 eV, is taken away. The shares are from VASP's projections on the atoms.

| Spin | Band | Level (eV) | Filling | Atoms spanned | Largest shares |
|---|---|---|---|---|---|
| up | 284 | 0.32 | 1.00 | 2.1 | Ti19 68%, Ti24 11%, Ti23 3% |
| up | 285 | 1.04 | 0.00 | 7 | Ti18 28%, Ti19 22%, Ti22 7% |
| down | 288 | −0.03 | 1.00 | 23.7 | Se53 9%, Se42 8%, Mn27 8% |
| down | 289 | 1.06 | 0.00 | 11.3 | Ti18 21%, Ti20 11%, Ti22 9% |

VASP's potentials at the atoms were these, in eV.

```
       1 -75.7008       2 -75.2942       3 -75.5630       4 -75.7063       5 -75.3163
       6 -75.2981       7 -75.5424       8 -75.4698       9 -75.2679      10 -75.2620
      11 -75.5364      12 -75.5764      13 -75.2394      14 -75.5593      15 -75.4345
      16 -75.4799      17 -58.9554      18 -59.2207      19 -58.4144      20 -58.9949
      21 -58.9873      22 -59.0593      23 -59.1105      24 -59.0058      25 -58.9298
      26 -75.8716      27 -75.8408      28 -75.9510      29 -75.8714      30 -75.8930
      31 -75.9447      32 -75.9118      33 -75.9374      34 -75.9662      35 -75.9584
      36 -75.9882      37 -75.9085      38 -75.8949      39 -75.8968      40 -75.8292
      41 -58.8320      42 -58.7429      43 -58.8194      44 -58.8924      45 -58.5743
      46 -58.8371      47 -58.5607      48 -58.8207      49 -58.8643      50 -58.8028
      51 -58.7999      52 -58.7510      53 -58.5219      54 -58.8523      55 -58.5331
      56 -58.8439      57 -58.8114      58 -58.7672      59 -58.8605      60 -58.8219
      61 -58.6039      62 -58.8163      63 -58.6713      64 -58.8090      65 -58.8152
      66 -58.7716      67 -58.8266      68 -58.8092      69 -58.5112      70 -58.8024
      71 -58.6234      72 -58.7731
```

The point-charge model gives +0.128 eV for the images. Beyond 5.37 Å the 34 far atoms' potentials differ from the model's by +0.046 V, with a scatter of 0.048 V. So E_corr = 0.128 − (+1)(0.046) = +0.082 eV.

E_defect − E_perfect = −973.8933 − (−969.4426) = −4.451 eV.

With the second sampling of k the same atoms gave this.

```
   1 F= -.97410814E+03 E0= -.97410814E+03  d E =-.223942E-11  mag=    -3.9999
```

There the difference is −974.1081 − (−969.6592) = −4.449 eV. The error bar is √(0.002² + 0.048² + 0.001²), which is rounded to 0.05 eV.

Against the pure elements, with E_F = 0, E_f = −4.451 + (0.082) − (−12.696) + (−12.903) + (+1)(3.887) = −0.69 ± 0.05 eV. It becomes −0.69 − (−4.84) + (−2.70) = 1.46 eV when O-rich and −0.69 − (−3.79) + (−2.70) = 0.40 eV when O-poor.

##### Charge 0, from Mn2

VASP printed this energy after each step of the relaxation, in eV, and then these last iterations.

```
   1 F= -.96907396E+03 E0= -.96907396E+03  d E =-.103759E-75  mag=    -7.0022
   1 F= -.96916396E+03 E0= -.96916396E+03  d E =-.969164E+03  mag=    -7.0004
   2 F= -.96918569E+03 E0= -.96918569E+03  d E =-.969186E+03  mag=    -7.0000
   3 F= -.96919472E+03 E0= -.96919472E+03  d E =-.969195E+03  mag=    -6.9995
   4 F= -.96919929E+03 E0= -.96919929E+03  d E =-.969199E+03  mag=    -6.9999
   5 F= -.96920017E+03 E0= -.96920017E+03  d E =-.969200E+03  mag=    -6.9998
   6 F= -.96919499E+03 E0= -.96919499E+03  d E =-.969195E+03  mag=    -6.9997
   7 F= -.96920150E+03 E0= -.96920150E+03  d E =-.969201E+03  mag=    -7.0000
   8 F= -.96920034E+03 E0= -.96920034E+03  d E =-.969200E+03  mag=    -6.9998
   9 F= -.96920354E+03 E0= -.96920354E+03  d E =-.969204E+03  mag=    -7.0000
  10 F= -.96920162E+03 E0= -.96920162E+03  d E =-.969202E+03  mag=    -7.0003
  11 F= -.96920294E+03 E0= -.96920294E+03  d E =-.969203E+03  mag=    -7.0003
  12 F= -.96919244E+03 E0= -.96919244E+03  d E =-.969192E+03  mag=    -6.9998
   1 F= -.96919245E+03 E0= -.96919245E+03  d E =-.248135E-77  mag=    -7.0000

       N       E                     dE             d eps       ncg     rms          rms(c)
DAV:   1    -0.969192592599E+03   -0.96919E+03   -0.19668E-03  1720   0.133E-01    0.768E-02
DAV:   2    -0.969192499020E+03    0.93579E-04   -0.79410E-04  1080   0.739E-02    0.696E-02
DAV:   3    -0.969192451150E+03    0.47870E-04   -0.47105E-04   896   0.411E-02    0.331E-02
DAV:   4    -0.969192446452E+03    0.46982E-05   -0.11741E-04   624   0.275E-02
   1 F= -.96919245E+03 E0= -.96919245E+03  d E =-.248135E-77  mag=    -7.0000

  free  energy   TOTEN  =      -969.19244645 eV
  energy  without entropy=     -969.19244645  energy(sigma->0) =     -969.19244645
```

At this charge every ion could keep its nominal one. It started from PET-OMat's structure, slightly shaken. In 14 steps F fell by 0.12 eV, E0 ended at −969.1925 eV, and the largest force ended at 0.127 eV/Å. The cell's moment is −7.00 μB, against 0.00 without the defect. The relaxation and the second sampling of k took 30 min of wall time on 16 CPU cores.

Its atoms are O 1 to 16, Ti 17 to 25, Mn 26 to 40 and Se 41 to 72. These are the relaxed atoms nearest to the defect, and any others that moved far, with the moments that VASP found in their spheres.

| Atom | From the defect (Å) | Offset x, y, z (Å) | Moved (Å) | Moment (μB) |
|---|---|---|---|---|
| Ti19 (the defect's) | 0.00 | 0.00 0.00 0.00 | 0.02 | −1.20 |
| Se47 | 2.57 | −0.21 1.66 1.94 | 0.13 | 0.01 |
| Se65 | 2.58 | 1.93 −1.00 1.39 | 0.05 | 0.00 |
| Se66 | 2.59 | −2.00 0.92 −1.36 | 0.04 | −0.01 |
| Se52 | 2.59 | −1.52 −1.63 1.30 | 0.08 | −0.01 |
| Se70 | 2.61 | 1.59 1.54 −1.39 | 0.08 | −0.01 |
| Se48 | 2.69 | 0.39 −1.66 −2.07 | 0.09 | 0.00 |
| Se59 | 3.94 | 3.16 0.92 2.16 | 0.02 | −0.04 |
| Se45 | 4.01 | −3.29 −0.93 −2.11 | 0.01 | −0.06 |
| Se55 | 4.11 | −0.26 −3.53 2.09 | 0.03 | −0.04 |
| Se44 | 4.12 | −1.58 3.55 1.37 | 0.04 | −0.05 |
| Se72 | 4.15 | 0.42 3.50 −2.17 | 0.02 | −0.05 |
| Ti24 | 4.20 | 1.93 0.10 −3.73 | 0.01 | −0.05 |
| Se46 | 4.23 | 1.62 −3.63 −1.44 | 0.02 | −0.04 |

VASP's levels round the last filled one were these, in eV.

```
 spin component 1
 k-point     1 :       0.2300    0.2280    0.2500
  band No.  band energies     occupation
    278       3.2364      1.00000
    279       3.3731      1.00000
    280       3.5034      1.00000
    281       3.5890      1.00000
    282       3.7339      1.00000
    283       3.7963      1.00000
    284       4.9509      0.00000
    285       4.9911      0.00000
    286       5.0560      0.00000
    287       5.0833      0.00000
    288       5.1207      0.00000
    289       5.1480      0.00000
 spin component 2
 k-point     1 :       0.2300    0.2280    0.2500
  band No.  band energies     occupation
    285       3.5573      1.00000
    286       3.6190      1.00000
    287       3.6821      1.00000
    288       3.7286      1.00000
    289       4.0070      1.00000
    290       4.3780      1.00000
    291       4.9545      0.00000
    292       5.0408      0.00000
    293       5.0655      0.00000
    294       5.1155      0.00000
    295       5.1622      0.00000
    296       5.1941      0.00000
```

The mean potential at the atoms differs from the perfect cell's so that +0.011 eV is added to each, and the perfect cell's highest filled level, 3.838 eV, is taken away. The shares are from VASP's projections on the atoms.

| Spin | Band | Level (eV) | Filling | Atoms spanned | Largest shares |
|---|---|---|---|---|---|
| up | 283 | −0.03 | 1.00 | 21.8 | Se71 10%, Se63 10%, Se68 6% |
| up | 284 | 1.12 | 0.00 | 13.2 | Ti22 11%, Ti21 10%, Ti18 10% |
| down | 289 | 0.18 | 1.00 | 2.1 | Ti19 68%, Se45 3%, Se59 3% |
| down | 290 | 0.55 | 1.00 | 4.4 | Ti19 47%, Se66 5%, Se44 3% |
| down | 291 | 1.13 | 0.00 | 10.2 | Ti21 14%, Ti22 13%, Ti23 12% |

E_defect − E_perfect = −969.1925 − (−969.4426) = 0.250 eV.

With the second sampling of k the same atoms gave this.

```
   1 F= -.96936655E+03 E0= -.96936655E+03  d E =-.607442E-30  mag=    -7.0004
```

There the difference is −969.3665 − (−969.6592) = 0.293 eV. The error bar is √(0.042² + 0.017²), which is rounded to 0.05 eV.

Against the pure elements, with E_F = 0, E_f = 0.250 − (−12.696) + (−12.903) = 0.04 ± 0.05 eV. It becomes 0.04 − (−4.84) + (−2.70) = 2.19 eV when O-rich and 0.04 − (−3.79) + (−2.70) = 1.13 eV when O-poor.

Another start ended at nearly the same energy, in 83 min of wall time on 16 CPU cores.

```
1 F= -.96918207E+03 E0= -.96918207E+03  d E =-.133739E-34  mag=    -3.0000
```

##### Charge −1

VASP printed this energy after each step of the relaxation, in eV, and then these last iterations.

```
   1 F= -.96339533E+03 E0= -.96339533E+03  d E =-.297009E-06  mag=    -3.9951
   2 F= -.96385777E+03 E0= -.96385777E+03  d E =-.963858E+03  mag=    -4.0000
   3 F= -.96412479E+03 E0= -.96412479E+03  d E =-.964125E+03  mag=    -4.0000
   4 F= -.96417616E+03 E0= -.96417616E+03  d E =-.964176E+03  mag=    -4.0000
   5 F= -.96420278E+03 E0= -.96420278E+03  d E =-.964203E+03  mag=    -4.0000
   6 F= -.96422405E+03 E0= -.96422405E+03  d E =-.964224E+03  mag=    -4.0000
   7 F= -.96425093E+03 E0= -.96425093E+03  d E =-.964251E+03  mag=    -4.0000
   8 F= -.96427534E+03 E0= -.96427534E+03  d E =-.964275E+03  mag=    -4.0000
   9 F= -.96429412E+03 E0= -.96429412E+03  d E =-.964294E+03  mag=    -4.0000
  10 F= -.96430260E+03 E0= -.96430260E+03  d E =-.964303E+03  mag=    -4.0000
  11 F= -.96430759E+03 E0= -.96430759E+03  d E =-.964308E+03  mag=    -4.0000
  12 F= -.96431007E+03 E0= -.96431007E+03  d E =-.964310E+03  mag=    -4.0000
  13 F= -.96431339E+03 E0= -.96431339E+03  d E =-.964313E+03  mag=    -4.0000
  14 F= -.96431407E+03 E0= -.96431407E+03  d E =-.964314E+03  mag=    -4.0000
  15 F= -.96431694E+03 E0= -.96431694E+03  d E =-.964317E+03  mag=    -4.0000
  16 F= -.96432131E+03 E0= -.96432131E+03  d E =-.964321E+03  mag=    -4.0000
  17 F= -.96432454E+03 E0= -.96432454E+03  d E =-.964325E+03  mag=    -4.0000
  18 F= -.96432587E+03 E0= -.96432587E+03  d E =-.964326E+03  mag=    -4.0000
  19 F= -.96433018E+03 E0= -.96433018E+03  d E =-.964330E+03  mag=    -4.0000
  20 F= -.96433729E+03 E0= -.96433729E+03  d E =-.964337E+03  mag=    -4.0000
  21 F= -.96435019E+03 E0= -.96435019E+03  d E =-.964350E+03  mag=    -4.0000
  22 F= -.96436895E+03 E0= -.96436895E+03  d E =-.964369E+03  mag=    -4.0000
  23 F= -.96437901E+03 E0= -.96437901E+03  d E =-.964379E+03  mag=    -4.0000
  24 F= -.96430924E+03 E0= -.96430924E+03  d E =-.964309E+03  mag=    -4.0000
  25 F= -.96439148E+03 E0= -.96439148E+03  d E =-.964391E+03  mag=    -4.0000
  26 F= -.96439750E+03 E0= -.96439750E+03  d E =-.964397E+03  mag=    -4.0000
  27 F= -.96439993E+03 E0= -.96439993E+03  d E =-.964400E+03  mag=    -4.0000
  28 F= -.96440185E+03 E0= -.96440185E+03  d E =-.964402E+03  mag=    -4.0000
  29 F= -.96440150E+03 E0= -.96440150E+03  d E =-.964402E+03  mag=    -4.0000
  30 F= -.96440227E+03 E0= -.96440227E+03  d E =-.964402E+03  mag=    -4.0000
  31 F= -.96440162E+03 E0= -.96440162E+03  d E =-.964402E+03  mag=    -4.0000
  32 F= -.96440439E+03 E0= -.96440439E+03  d E =-.964404E+03  mag=    -4.0000
   1 F= -.96440368E+03 E0= -.96440368E+03  d E =-.950164E-75  mag=    -4.0000

       N       E                     dE             d eps       ncg     rms          rms(c)
DAV:   1    -0.964403724356E+03   -0.96440E+03   -0.59733E-04   992   0.716E-02    0.502E-02
DAV:   2    -0.964403697236E+03    0.27120E-04   -0.30957E-04   752   0.509E-02    0.377E-02
DAV:   3    -0.964403681705E+03    0.15531E-04   -0.97527E-05   624   0.227E-02    0.252E-02
DAV:   4    -0.964403675808E+03    0.58978E-05   -0.72499E-05   624   0.222E-02
   1 F= -.96440368E+03 E0= -.96440368E+03  d E =-.950164E-75  mag=    -4.0000

  free  energy   TOTEN  =      -964.40367581 eV
  energy  without entropy=     -964.40367581  energy(sigma->0) =     -964.40367581
```

It has 1 electron more than the nominal charges would give. It started from the perfect crystal's positions, with the bonds round one or two ions bent to hold the extra charge, slightly shaken. In 33 steps F fell by 1.01 eV, E0 ended at −964.4037 eV, and the largest force ended at 0.052 eV/Å. The cell's moment is −4.00 μB, against 0.00 without the defect. The relaxation and the second sampling of k took 94 min of wall time on 16 CPU cores.

Its atoms are O 1 to 16, Ti 17 to 25, Mn 26 to 40 and Se 41 to 72. These are the relaxed atoms nearest to the defect, and any others that moved far, with the moments that VASP found in their spheres.

| Atom | From the defect (Å) | Offset x, y, z (Å) | Moved (Å) | Moment (μB) |
|---|---|---|---|---|
| Ti19 (the defect's) | 0.00 | 0.00 0.00 0.00 | 0.23 | 0.73 |
| O14 | 1.94 | 0.55 0.94 1.61 | 0.22 | −0.03 |
| O1 | 2.03 | −1.35 −1.34 0.70 | 0.21 | −0.02 |
| Se44 | 2.47 | 0.70 −1.09 −2.10 | 0.16 | −0.02 |
| Se67 | 2.50 | −1.67 1.39 −1.23 | 0.05 | −0.01 |
| O4 | 3.00 | 2.74 −0.72 0.98 | 0.04 | 0.00 |
| Se71 | 3.10 | 1.97 2.07 −1.21 | 0.19 | 0.02 |
| Ti24 | 3.25 | 2.35 0.54 2.18 | 0.11 | −0.02 |
| Mn40 | 3.46 | −0.76 2.43 2.35 | 0.13 | −4.52 |
| Mn28 | 3.50 | −0.68 −2.59 2.25 | 0.10 | −4.51 |
| Se41 | 3.59 | −2.97 −0.52 −1.95 | 0.11 | 0.05 |
| Ti18 | 3.69 | −3.12 −1.94 0.32 | 0.07 | 0.09 |
| O13 | 4.00 | −1.37 3.66 0.85 | 0.08 | 0.00 |
| Se47 | 4.02 | 2.12 −3.36 −0.62 | 0.77 | 0.01 |
| Ti17 | 5.36 | 2.47 −4.38 1.85 | 0.35 | −0.04 |
| O11 | 5.39 | 3.98 −3.19 1.77 | 0.42 | −0.02 |
| Mn26 | 5.89 | 2.25 −4.56 −2.97 | 0.43 | 4.48 |

VASP's levels round the last filled one were these, in eV.

```
 spin component 1
 k-point     1 :       0.2300    0.2280    0.2500
  band No.  band energies     occupation
    280       3.5341      1.00000
    281       3.5966      1.00000
    282       3.7149      1.00000
    283       3.7820      1.00000
    284       3.9771      1.00000
    285       4.3010      1.00000
    286       4.9236      0.00000
    287       4.9840      0.00000
    288       5.0346      0.00000
    289       5.0928      0.00000
    290       5.1344      0.00000
    291       5.1704      0.00000
 spin component 2
 k-point     1 :       0.2300    0.2280    0.2500
  band No.  band energies     occupation
    284       3.5345      1.00000
    285       3.6042      1.00000
    286       3.6906      1.00000
    287       3.7295      1.00000
    288       3.7664      1.00000
    289       3.9429      1.00000
    290       4.9215      0.00000
    291       5.0198      0.00000
    292       5.0782      0.00000
    293       5.1270      0.00000
    294       5.1534      0.00000
    295       5.2122      0.00000
```

The mean potential at the atoms differs from the perfect cell's so that −0.013 eV is added to each, and the perfect cell's highest filled level, 3.838 eV, is taken away. The shares are from VASP's projections on the atoms.

| Spin | Band | Level (eV) | Filling | Atoms spanned | Largest shares |
|---|---|---|---|---|---|
| up | 284 | 0.13 | 1.00 | 8.5 | Se47 25%, Se44 19%, Ti19 9% |
| up | 285 | 0.45 | 1.00 | 2.1 | Ti19 69%, Ti18 6%, Se41 5% |
| up | 286 | 1.07 | 0.00 | 7.6 | Ti18 23%, Ti22 19%, Ti21 15% |
| down | 289 | 0.09 | 1.00 | 10.6 | Se44 20%, Se47 19%, Mn39 6% |
| down | 290 | 1.07 | 0.00 | 7.9 | Ti18 23%, Ti22 18%, Ti21 14% |

VASP's potentials at the atoms were these, in eV.

```
       1 -75.4875       2 -75.0195       3 -75.5198       4 -75.5693       5 -75.3649
       6 -75.3210       7 -75.5359       8 -75.4494       9 -75.0114      10 -75.2654
      11 -75.4223      12 -75.5249      13 -75.2841      14 -75.5903      15 -75.4437
      16 -75.5380      17 -58.8595      18 -59.0572      19 -58.0086      20 -58.9878
      21 -59.0214      22 -59.0313      23 -58.8109      24 -59.0505      25 -58.8290
      26 -76.0556      27 -75.9200      28 -75.9996      29 -75.9002      30 -75.9315
      31 -75.9563      32 -75.9246      33 -75.8542      34 -75.9980      35 -75.9255
      36 -75.7184      37 -75.9080      38 -75.7492      39 -75.7700      40 -76.0054
      41 -58.8270      42 -58.8323      43 -58.8818      44 -57.6307      45 -58.6029
      46 -58.7854      47 -57.5627      48 -58.7195      49 -58.8988      50 -58.8768
      51 -58.9034      52 -58.7803      53 -58.6052      54 -58.7756      55 -58.5992
      56 -58.6956      57 -58.8067      58 -58.6725      59 -58.7594      60 -58.8545
      61 -58.6401      62 -58.8855      63 -58.6899      64 -58.8072      65 -58.8430
      66 -58.8028      67 -58.9739      68 -58.8822      69 -58.4255      70 -58.9207
      71 -58.7570      72 -58.8646
```

The point-charge model gives +0.128 eV for the images. Beyond 5.37 Å the 34 far atoms' potentials differ from the model's by −0.037 V, with a scatter of 0.088 V. So E_corr = 0.128 − (−1)(−0.037) = +0.091 eV.

E_defect − E_perfect = −964.4037 − (−969.4426) = 5.039 eV.

With the second sampling of k the same atoms gave this.

```
   1 F= -.96455797E+03 E0= -.96455797E+03  d E =-.456188E-63  mag=    -3.9999
```

There the difference is −964.5580 − (−969.6592) = 5.101 eV. The error bar is √(0.062² + 0.088² + 0.002²), which is rounded to 0.11 eV.

Against the pure elements, with E_F = 0, E_f = 5.039 + (0.091) − (−12.696) + (−12.903) + (−1)(3.887) = 1.04 ± 0.11 eV. It becomes 1.04 − (−4.84) + (−2.70) = 3.18 eV when O-rich and 1.04 − (−3.79) + (−2.70) = 2.12 eV when O-poor.

##### Its transition levels

Its lowest states cross where E_F = (0.04 − (−0.69))/1 = 0.73 eV, from +1 to 0 and E_F = (1.04 − (0.04))/1 = 0.99 eV, from 0 to −1.

#### The Mn vacancy, on site Mn1

##### Charge −1

VASP printed this energy after each step of the relaxation, in eV, and then these last iterations.

```
   1 F= -.94675348E+03 E0= -.94675227E+03  d E =-.242392E-02  mag=    -5.9192
   1 F= -.94617655E+03 E0= -.94617655E+03  d E =-.946177E+03  mag=     0.0000
   2 F= -.94583558E+03 E0= -.94583558E+03  d E =-.945836E+03  mag=     0.0001
   3 F= -.94681604E+03 E0= -.94681604E+03  d E =-.946816E+03  mag=    -0.0000
   4 F= -.94693516E+03 E0= -.94693516E+03  d E =-.946935E+03  mag=     0.0000
   5 F= -.94695227E+03 E0= -.94695227E+03  d E =-.946952E+03  mag=     0.0000
   6 F= -.94700419E+03 E0= -.94700419E+03  d E =-.947004E+03  mag=    -0.0001
   7 F= -.94701853E+03 E0= -.94701853E+03  d E =-.947019E+03  mag=    -0.0000
   8 F= -.94702817E+03 E0= -.94702817E+03  d E =-.947028E+03  mag=     0.0000
   9 F= -.94703423E+03 E0= -.94703423E+03  d E =-.947034E+03  mag=    -0.0000
  10 F= -.94703685E+03 E0= -.94703685E+03  d E =-.947037E+03  mag=    -0.0000
  11 F= -.94703796E+03 E0= -.94703796E+03  d E =-.947038E+03  mag=    -0.0000
  12 F= -.94703880E+03 E0= -.94703880E+03  d E =-.947039E+03  mag=    -0.0000
   1 F= -.94703921E+03 E0= -.94703921E+03  d E =-.107936E-09  mag=     0.0000
   1 F= -.94838346E+03 E0= -.94838346E+03  d E =-.131796E-06  mag=    -4.0011
   1 F= -.94869454E+03 E0= -.94869111E+03  d E =-.948695E+03  mag=    -4.2730
   2 F= -.94875188E+03 E0= -.94874626E+03  d E =-.948752E+03  mag=    -5.0893
   3 F= -.94878976E+03 E0= -.94878859E+03  d E =-.948790E+03  mag=    -5.9214
   4 F= -.94882730E+03 E0= -.94882648E+03  d E =-.948827E+03  mag=    -5.9507
   5 F= -.94884215E+03 E0= -.94884213E+03  d E =-.948842E+03  mag=    -5.9953
   6 F= -.94884768E+03 E0= -.94884768E+03  d E =-.948848E+03  mag=    -6.0007
   7 F= -.94884376E+03 E0= -.94884376E+03  d E =-.948844E+03  mag=    -6.0013
   8 F= -.94884923E+03 E0= -.94884923E+03  d E =-.948849E+03  mag=    -6.0026
   9 F= -.94880218E+03 E0= -.94880179E+03  d E =-.948802E+03  mag=    -5.9810
  10 F= -.94884832E+03 E0= -.94884831E+03  d E =-.948848E+03  mag=    -6.0015
  11 F= -.94885101E+03 E0= -.94885101E+03  d E =-.948851E+03  mag=    -5.9983
  12 F= -.94878708E+03 E0= -.94878708E+03  d E =-.948787E+03  mag=    -6.0000
  13 F= -.94885139E+03 E0= -.94885139E+03  d E =-.948851E+03  mag=    -5.9976
   1 F= -.94885273E+03 E0= -.94885272E+03  d E =-.800127E-05  mag=    -5.9999

       N       E                     dE             d eps       ncg     rms          rms(c)
...
DAV:   3    -0.948880904078E+03    0.62499E-01   -0.79843E-02  1768   0.135E+00    0.107E+00
DAV:   4    -0.948851720510E+03    0.29184E-01   -0.11222E-01  1544   0.135E+00    0.544E-01
DAV:   5    -0.948853350906E+03   -0.16304E-02   -0.30941E-02  1312   0.466E-01    0.454E-01
DAV:   6    -0.948852876997E+03    0.47391E-03   -0.40059E-03  1544   0.181E-01    0.292E-01
DAV:   7    -0.948852756355E+03    0.12064E-03   -0.14801E-03  1168   0.106E-01    0.187E-01
DAV:   8    -0.948852727358E+03    0.28997E-04   -0.33837E-04   736   0.578E-02
   1 F= -.94885273E+03 E0= -.94885272E+03  d E =-.800127E-05  mag=    -5.9999

  free  energy   TOTEN  =      -948.85272736 eV
  energy  without entropy=     -948.85271936  energy(sigma->0) =     -948.85272336
```

It started from the perfect crystal's positions, with the bonds round one or two ions bent to hold the extra charge, slightly shaken. In 29 steps F fell by 2.10 eV, E0 ended at −948.8527 eV, and the largest force ended at 0.047 eV/Å. The cell's moment is −6.00 μB, against 0.00 without the defect. The last 15 of those steps, a run of their own, and the second sampling of k took 39 min of wall time on 16 CPU cores.

Its atoms are O 1 to 16, Ti 17 to 24, Mn 25 to 39 and Se 40 to 71. These are the relaxed atoms nearest to the defect, and any others that moved far, with the moments that VASP found in their spheres.

| Atom | From the defect (Å) | Offset x, y, z (Å) | Moved (Å) | Moment (μB) |
|---|---|---|---|---|
| O14 | 2.24 | 0.99 1.30 1.52 | 0.28 | −0.01 |
| O1 | 2.30 | −1.58 −1.53 0.68 | 0.25 | −0.01 |
| Se43 | 2.46 | 0.87 −1.00 −2.07 | 0.16 | −0.11 |
| Se66 | 2.54 | −1.56 1.49 −1.35 | 0.11 | −0.01 |
| Mn39 | 3.14 | −0.58 2.44 1.90 | 0.22 | −4.51 |
| O4 | 3.14 | 2.98 −0.65 0.75 | 0.17 | 0.00 |
| Mn27 | 3.22 | −0.48 −2.50 1.97 | 0.19 | −4.50 |
| Ti23 | 3.30 | 2.58 0.70 1.93 | 0.09 | −0.07 |
| Se70 | 3.46 | 2.17 2.25 −1.49 | 0.03 | −0.03 |
| Se40 | 3.52 | −2.77 −0.39 −2.13 | 0.05 | −0.01 |
| Ti18 | 3.72 | −3.20 −1.90 0.14 | 0.10 | −0.04 |
| Se47 | 3.79 | 1.03 −1.05 3.49 | 0.08 | 0.00 |
| Se46 | 3.90 | 2.13 −2.88 −1.54 | 0.06 | −0.08 |
| O13 | 4.05 | −1.36 3.77 0.58 | 0.02 | 0.01 |

VASP's levels round the last filled one were these, in eV.

```
 spin component 1
 k-point     1 :       0.2300    0.2280    0.2500
  band No.  band energies     occupation
    274       3.1846      1.00000
    275       3.2089      1.00000
    276       3.2894      1.00000
    277       3.4561      1.00000
    278       3.5897      1.00000
    279       3.6575      1.00000
    280       3.7797      0.00007
    281       4.8849      0.00000
    282       4.9512      0.00000
    283       4.9963      0.00000
    284       5.0173      0.00000
    285       5.0441      0.00000
 spin component 2
 k-point     1 :       0.2300    0.2280    0.2500
  band No.  band energies     occupation
    280       3.2695      1.00000
    281       3.4135      1.00000
    282       3.4535      1.00000
    283       3.5069      1.00000
    284       3.5625      1.00000
    285       3.6719      0.99993
    286       4.8374      0.00000
    287       4.9336      0.00000
    288       4.9904      0.00000
    289       5.0180      0.00000
    290       5.0834      0.00000
    291       5.0984      0.00000
```

The mean potential at the atoms differs from the perfect cell's so that +0.150 eV is added to each, and the perfect cell's highest filled level, 3.838 eV, is taken away. The shares are from VASP's projections on the atoms.

| Spin | Band | Level (eV) | Filling | Atoms spanned | Largest shares |
|---|---|---|---|---|---|
| up | 279 | −0.03 | 1.00 | 23.9 | Se62 11%, Se59 8%, Mn29 7% |
| up | 280 | 0.09 | 0.00 | 16.2 | Se43 15%, Se46 13%, Mn37 9% |
| down | 285 | −0.02 | 1.00 | 17.8 | Se60 14%, Mn34 10%, Se49 8% |
| down | 286 | 1.15 | 0.00 | 19.7 | Ti24 11%, Ti20 10%, Ti17 8% |

The orbital that holds the hole, or part of it, spans 16.2 atoms and lies near the valence band's edge, so the hole has gone to the band. From this start the defect doesn't localise that carrier, so this isn't counted as a charge state of its own. The carrier is taken as free, which leaves out any weaker binding.

##### Charge −2

VASP printed this energy after each step of the relaxation, in eV, and then these last iterations.

```
   1 F= -.94347899E+03 E0= -.94347899E+03  d E =-.572801E-12  mag=    -5.0015
   1 F= -.94473136E+03 E0= -.94473136E+03  d E =-.944731E+03  mag=    -4.9993
   2 F= -.94492521E+03 E0= -.94492521E+03  d E =-.944925E+03  mag=    -5.0002
   3 F= -.94502466E+03 E0= -.94502466E+03  d E =-.945025E+03  mag=    -4.9993
   4 F= -.94506053E+03 E0= -.94506053E+03  d E =-.945061E+03  mag=    -5.0000
   5 F= -.94508112E+03 E0= -.94508112E+03  d E =-.945081E+03  mag=    -4.9998
   6 F= -.94509805E+03 E0= -.94509805E+03  d E =-.945098E+03  mag=    -4.9999
   7 F= -.94510564E+03 E0= -.94510564E+03  d E =-.945106E+03  mag=    -5.0008
   8 F= -.94511116E+03 E0= -.94511116E+03  d E =-.945111E+03  mag=    -4.9997
   9 F= -.94510918E+03 E0= -.94510918E+03  d E =-.945109E+03  mag=    -4.9993
  10 F= -.94511556E+03 E0= -.94511556E+03  d E =-.945116E+03  mag=    -4.9998
  11 F= -.94511533E+03 E0= -.94511533E+03  d E =-.945115E+03  mag=    -4.9999
  12 F= -.94511833E+03 E0= -.94511833E+03  d E =-.945118E+03  mag=    -5.0000
  13 F= -.94511079E+03 E0= -.94511079E+03  d E =-.945111E+03  mag=    -5.0006
  14 F= -.94511876E+03 E0= -.94511876E+03  d E =-.945119E+03  mag=    -5.0001
  15 F= -.94511845E+03 E0= -.94511845E+03  d E =-.945118E+03  mag=    -4.9997
  16 F= -.94511934E+03 E0= -.94511934E+03  d E =-.945119E+03  mag=    -5.0000
  17 F= -.94511927E+03 E0= -.94511927E+03  d E =-.945119E+03  mag=    -5.0000
   1 F= -.94512098E+03 E0= -.94512098E+03  d E =-.183840E-20  mag=    -5.0000

       N       E                     dE             d eps       ncg     rms          rms(c)
...
DAV:   3    -0.945167417251E+03    0.10012E+00   -0.11789E-01  1768   0.176E+00    0.133E+00
DAV:   4    -0.945119063689E+03    0.48354E-01   -0.19720E-01  1544   0.181E+00    0.659E-01
DAV:   5    -0.945122195529E+03   -0.31318E-02   -0.53993E-02  1304   0.619E-01    0.570E-01
DAV:   6    -0.945121347148E+03    0.84838E-03   -0.72043E-03  1568   0.229E-01    0.387E-01
DAV:   7    -0.945121022679E+03    0.32447E-03   -0.23765E-03  1464   0.139E-01    0.257E-01
DAV:   8    -0.945120976507E+03    0.46172E-04   -0.11587E-03  1160   0.885E-02
   1 F= -.94512098E+03 E0= -.94512098E+03  d E =-.183840E-20  mag=    -5.0000

  free  energy   TOTEN  =      -945.12097651 eV
  energy  without entropy=     -945.12097651  energy(sigma->0) =     -945.12097651
```

It has 2 holes more than the nominal charges would give. It started from the perfect crystal's positions, with the bonds round one or two ions bent to hold the extra charge, slightly shaken. In 19 steps F fell by 1.64 eV, E0 ended at −945.1210 eV, and the largest force ended at 0.041 eV/Å. The cell's moment is −5.00 μB, against 0.00 without the defect. The relaxation and the second sampling of k took 61 min of wall time on 16 CPU cores.

Its atoms are O 1 to 16, Ti 17 to 24, Mn 25 to 39 and Se 40 to 71. These are the relaxed atoms nearest to the defect, and any others that moved far, with the moments that VASP found in their spheres.

| Atom | From the defect (Å) | Offset x, y, z (Å) | Moved (Å) | Moment (μB) |
|---|---|---|---|---|
| O14 | 2.24 | 1.04 1.32 1.49 | 0.32 | −0.01 |
| Se43 | 2.30 | 0.76 −1.04 −1.91 | 0.33 | 0.01 |
| O1 | 2.33 | −1.64 −1.49 0.74 | 0.30 | 0.00 |
| Se66 | 2.55 | −1.56 1.49 −1.36 | 0.10 | −0.01 |
| Mn39 | 3.13 | −0.53 2.44 1.90 | 0.23 | −4.50 |
| O4 | 3.18 | 3.01 −0.67 0.77 | 0.21 | 0.00 |
| Mn27 | 3.20 | −0.46 −2.51 1.92 | 0.22 | −4.49 |
| Ti23 | 3.32 | 2.62 0.72 1.92 | 0.14 | −0.07 |
| Se40 | 3.53 | −2.79 −0.39 −2.13 | 0.06 | −0.01 |
| Se70 | 3.55 | 2.24 2.29 −1.51 | 0.10 | 0.02 |
| Ti18 | 3.74 | −3.23 −1.88 0.15 | 0.12 | −0.04 |
| Se47 | 3.75 | 1.03 −1.05 3.45 | 0.09 | 0.01 |
| Se46 | 3.96 | 2.23 −2.86 −1.58 | 0.13 | 0.02 |
| O13 | 4.05 | −1.38 3.76 0.60 | 0.02 | 0.01 |

VASP's levels round the last filled one were these, in eV.

```
 spin component 1
 k-point     1 :       0.2300    0.2280    0.2500
  band No.  band energies     occupation
    275       3.2115      1.00000
    276       3.2837      1.00000
    277       3.4480      1.00000
    278       3.5809      1.00000
    279       3.6482      1.00000
    280       3.6814      1.00000
    281       4.8690      0.00000
    282       4.9212      0.00000
    283       4.9817      0.00000
    284       5.0121      0.00000
    285       5.0298      0.00000
    286       5.0618      0.00000
 spin component 2
 k-point     1 :       0.2300    0.2280    0.2500
  band No.  band energies     occupation
    280       3.2687      1.00000
    281       3.4112      1.00000
    282       3.4799      1.00000
    283       3.5005      1.00000
    284       3.5735      1.00000
    285       3.6611      1.00000
    286       4.8256      0.00000
    287       4.9283      0.00000
    288       4.9787      0.00000
    289       5.0248      0.00000
    290       5.0841      0.00000
    291       5.0984      0.00000
```

The mean potential at the atoms differs from the perfect cell's so that +0.128 eV is added to each, and the perfect cell's highest filled level, 3.838 eV, is taken away. The shares are from VASP's projections on the atoms.

| Spin | Band | Level (eV) | Filling | Atoms spanned | Largest shares |
|---|---|---|---|---|---|
| up | 280 | −0.03 | 1.00 | 22.1 | Se43 11%, Se46 10%, Mn37 7% |
| up | 281 | 1.16 | 0.00 | 10.5 | Ti24 17%, Ti17 14%, Ti19 14% |
| down | 285 | −0.05 | 1.00 | 19.5 | Se60 12%, Mn34 10%, Se49 8% |
| down | 286 | 1.12 | 0.00 | 17.6 | Ti24 12%, Ti20 11%, Ti17 9% |

VASP's potentials at the atoms were these, in eV.

```
       1 -74.9790       2 -75.4876       3 -75.4751       4 -75.4139       5 -75.3951
       6 -75.4418       7 -75.5073       8 -75.6057       9 -75.4054      10 -75.4501
      11 -75.5979      12 -75.5609      13 -75.5353      14 -74.9313      15 -75.6397
      16 -75.5714      17 -59.1194      18 -58.7313      19 -59.1167      20 -59.0770
      21 -59.0066      22 -58.9872      23 -58.7009      24 -59.1035      25 -76.1414
      26 -76.1466      27 -75.9972      28 -76.1008      29 -76.1260      30 -76.0655
      31 -76.0217      32 -76.0624      33 -76.0681      34 -76.0058      35 -76.0569
      36 -76.0841      37 -76.0605      38 -76.0531      39 -76.0221      40 -58.9002
      41 -58.9982      42 -58.9648      43 -58.4788      44 -58.7338      45 -59.0479
      46 -58.6392      47 -59.0374      48 -59.0060      49 -58.9810      50 -58.9969
      51 -59.0919      52 -58.7942      53 -59.0131      54 -58.8405      55 -59.0089
      56 -59.0703      57 -59.0188      58 -59.0117      59 -59.0545      60 -58.6568
      61 -59.0428      62 -58.6830      63 -59.0567      64 -59.0424      65 -59.0313
      66 -58.6332      67 -59.0132      68 -58.7813      69 -59.0517      70 -58.6928
      71 -58.9677
```

The point-charge model gives +0.510 eV for the images. Beyond 5.37 Å the 34 far atoms' potentials differ from the model's by +0.095 V, with a scatter of 0.050 V. So E_corr = 0.510 − (−2)(0.095) = +0.701 eV.

E_defect − E_perfect = −945.1210 − (−969.4426) = 24.322 eV.

With the second sampling of k the same atoms gave this.

```
   1 F= -.94533983E+03 E0= -.94533983E+03  d E =-.614325E-11  mag=    -5.0000
```

There the difference is −945.3398 − (−969.6592) = 24.319 eV. The error bar is √(0.002² + 0.100² + 0.001²), which is rounded to 0.10 eV.

Against the pure elements, with E_F = 0, E_f = 24.322 + (0.701) + (−12.903) + (−2)(3.887) = 4.35 ± 0.10 eV. It becomes 4.35 + (−2.70) = 1.65 eV when O-rich and 4.35 + (−2.70) = 1.65 eV when O-poor.

##### Charge −3

VASP printed this energy after each step of the relaxation, in eV, and then these last iterations.

```
   1 F= -.93920759E+03 E0= -.93920756E+03  d E =-.731816E-04  mag=    -5.9992
   1 F= -.94008004E+03 E0= -.94008004E+03  d E =-.940080E+03  mag=    -6.0001
   2 F= -.94024358E+03 E0= -.94024358E+03  d E =-.940244E+03  mag=    -5.9984
   3 F= -.94029627E+03 E0= -.94029627E+03  d E =-.940296E+03  mag=    -6.0002
   4 F= -.94032552E+03 E0= -.94032552E+03  d E =-.940326E+03  mag=    -6.0001
   5 F= -.94034378E+03 E0= -.94034378E+03  d E =-.940344E+03  mag=    -5.9997
   6 F= -.94036668E+03 E0= -.94036668E+03  d E =-.940367E+03  mag=    -5.9997
   7 F= -.94036570E+03 E0= -.94036570E+03  d E =-.940366E+03  mag=    -5.9999
   8 F= -.94041724E+03 E0= -.94041724E+03  d E =-.940417E+03  mag=    -5.9999
   9 F= -.94044201E+03 E0= -.94044201E+03  d E =-.940442E+03  mag=    -5.9998
  10 F= -.94043633E+03 E0= -.94043633E+03  d E =-.940436E+03  mag=    -5.9999
  11 F= -.94046813E+03 E0= -.94046813E+03  d E =-.940468E+03  mag=    -6.0000
  12 F= -.94047227E+03 E0= -.94047227E+03  d E =-.940472E+03  mag=    -6.0000
  13 F= -.94046978E+03 E0= -.94046978E+03  d E =-.940470E+03  mag=    -6.0003
  14 F= -.94047769E+03 E0= -.94047769E+03  d E =-.940478E+03  mag=    -5.9995
  15 F= -.94047762E+03 E0= -.94047762E+03  d E =-.940478E+03  mag=    -6.0002
  16 F= -.94047921E+03 E0= -.94047921E+03  d E =-.940479E+03  mag=    -6.0000
  17 F= -.94047759E+03 E0= -.94047759E+03  d E =-.940478E+03  mag=    -5.9999
  18 F= -.94047964E+03 E0= -.94047964E+03  d E =-.940480E+03  mag=    -6.0000
  19 F= -.94047588E+03 E0= -.94047588E+03  d E =-.940476E+03  mag=    -5.9999
  20 F= -.94048009E+03 E0= -.94048009E+03  d E =-.940480E+03  mag=    -6.0000
   1 F= -.94047988E+03 E0= -.94047988E+03  d E =-.729788E-29  mag=    -6.0000

       N       E                     dE             d eps       ncg     rms          rms(c)
...
DAV:   3    -0.940528510603E+03    0.87610E-01   -0.10450E-01  1760   0.159E+00    0.131E+00
DAV:   4    -0.940478296933E+03    0.50214E-01   -0.19297E-01  1552   0.179E+00    0.642E-01
DAV:   5    -0.940481637284E+03   -0.33404E-02   -0.65571E-02  1296   0.626E-01    0.596E-01
DAV:   6    -0.940480565021E+03    0.10723E-02   -0.53017E-03  1560   0.199E-01    0.442E-01
DAV:   7    -0.940479915810E+03    0.64921E-03   -0.63156E-03  1400   0.194E-01    0.250E-01
DAV:   8    -0.940479882874E+03    0.32936E-04   -0.12949E-03  1232   0.988E-02
   1 F= -.94047988E+03 E0= -.94047988E+03  d E =-.729788E-29  mag=    -6.0000

  free  energy   TOTEN  =      -940.47988287 eV
  energy  without entropy=     -940.47988287  energy(sigma->0) =     -940.47988287
```

It has 1 hole more than the nominal charges would give. It started from the perfect crystal's positions, with the bonds round one or two ions bent to hold the extra charge, slightly shaken. In 22 steps F fell by 1.27 eV, E0 ended at −940.4799 eV, and the largest force ended at 0.032 eV/Å. The cell's moment is −6.00 μB, against 0.00 without the defect. The relaxation and the second sampling of k took 55 min of wall time on 16 CPU cores.

Its atoms are O 1 to 16, Ti 17 to 24, Mn 25 to 39 and Se 40 to 71. These are the relaxed atoms nearest to the defect, and any others that moved far, with the moments that VASP found in their spheres.

| Atom | From the defect (Å) | Offset x, y, z (Å) | Moved (Å) | Moment (μB) |
|---|---|---|---|---|
| O14 | 2.24 | 1.05 1.32 1.48 | 0.32 | −0.01 |
| Se43 | 2.29 | 0.77 −1.03 −1.90 | 0.32 | 0.01 |
| O1 | 2.36 | −1.64 −1.51 0.76 | 0.32 | 0.00 |
| Se66 | 2.48 | −1.50 1.43 −1.35 | 0.16 | −0.02 |
| Mn39 | 3.07 | −0.56 2.40 1.83 | 0.30 | −4.50 |
| O4 | 3.21 | 3.03 −0.68 0.78 | 0.23 | 0.00 |
| Mn27 | 3.21 | −0.45 −2.53 1.92 | 0.22 | −4.49 |
| Ti23 | 3.33 | 2.62 0.72 1.93 | 0.14 | −0.07 |
| Se40 | 3.50 | −2.74 −0.43 −2.14 | 0.05 | −0.01 |
| Se70 | 3.57 | 2.26 2.30 −1.53 | 0.11 | 0.02 |
| Se47 | 3.74 | 1.03 −1.05 3.44 | 0.09 | 0.00 |
| Ti18 | 3.75 | −3.23 −1.89 0.15 | 0.13 | −0.06 |
| Se46 | 3.97 | 2.30 −2.81 −1.61 | 0.22 | 0.01 |
| O13 | 4.00 | −1.39 3.71 0.55 | 0.09 | 0.01 |

VASP's levels round the last filled one were these, in eV.

```
 spin component 1
 k-point     1 :       0.2300    0.2280    0.2500
  band No.  band energies     occupation
    275       3.2341      1.00000
    276       3.3136      1.00000
    277       3.4586      1.00000
    278       3.5937      1.00000
    279       3.6403      1.00000
    280       3.7016      1.00000
    281       4.8396      0.00000
    282       4.8966      0.00000
    283       4.9461      0.00000
    284       4.9927      0.00000
    285       5.0100      0.00000
    286       5.0448      0.00000
 spin component 2
 k-point     1 :       0.2300    0.2280    0.2500
  band No.  band energies     occupation
    281       3.3791      1.00000
    282       3.4729      1.00000
    283       3.4899      1.00000
    284       3.5724      1.00000
    285       3.6276      1.00000
    286       4.2082      1.00000
    287       4.8512      0.00000
    288       4.9443      0.00000
    289       4.9941      0.00000
    290       5.0342      0.00000
    291       5.0804      0.00000
    292       5.0924      0.00000
```

The mean potential at the atoms differs from the perfect cell's so that +0.111 eV is added to each, and the perfect cell's highest filled level, 3.838 eV, is taken away. The shares are from VASP's projections on the atoms.

| Spin | Band | Level (eV) | Filling | Atoms spanned | Largest shares |
|---|---|---|---|---|---|
| up | 280 | −0.02 | 1.00 | 26.4 | Se54 9%, Se46 6%, Se51 6% |
| up | 281 | 1.11 | 0.00 | 22.7 | Ti24 10%, Ti20 7%, Ti22 7% |
| down | 286 | 0.48 | 1.00 | 6 | Se54 29%, Se51 27%, Ti24 9% |
| down | 287 | 1.12 | 0.00 | 11.7 | Ti20 18%, Ti21 13%, Ti22 9% |

VASP's potentials at the atoms were these, in eV.

```
       1 -75.0088       2 -75.4931       3 -75.5031       4 -75.4579       5 -75.4221
       6 -75.4049       7 -75.5407       8 -75.5836       9 -75.3965      10 -75.5003
      11 -75.6060      12 -75.5432      13 -75.3672      14 -74.9924      15 -75.6087
      16 -75.6036      17 -59.0982      18 -58.7131      19 -59.0919      20 -59.0983
      21 -59.0396      22 -59.0010      23 -58.7373      24 -58.9601      25 -75.9984
      26 -76.0710      27 -76.0416      28 -75.9787      29 -76.0527      30 -76.1064
      31 -76.0644      32 -76.0583      33 -76.0868      34 -76.0565      35 -76.1127
      36 -76.0849      37 -76.1220      38 -76.0728      39 -76.0241      40 -58.9025
      41 -59.0175      42 -58.9621      43 -58.5078      44 -58.7524      45 -59.0995
      46 -58.6437      47 -59.0726      48 -59.0036      49 -59.0336      50 -58.9813
      51 -58.2497      52 -58.8477      53 -59.0278      54 -58.0890      55 -58.9974
      56 -59.0904      57 -59.0648      58 -59.0156      59 -59.0456      60 -58.6980
      61 -59.0840      62 -58.7049      63 -59.1135      64 -58.9986      65 -59.0361
      66 -58.6116      67 -59.0487      68 -58.8076      69 -59.0706      70 -58.7485
      71 -58.9960
```

The point-charge model gives +1.149 eV for the images. Beyond 5.37 Å the 34 far atoms' potentials differ from the model's by +0.012 V, with a scatter of 0.167 V. So E_corr = 1.149 − (−3)(0.012) = +1.186 eV.

E_defect − E_perfect = −940.4799 − (−969.4426) = 28.963 eV.

With the second sampling of k the same atoms gave this.

```
   1 F= -.94065490E+03 E0= -.94065490E+03  d E =-.542782E-55  mag=    -6.0002
```

There the difference is −940.6549 − (−969.6592) = 29.004 eV. The error bar is √(0.042² + 0.502² + 0.001²), which is rounded to 0.51 eV.

Against the pure elements, with E_F = 0, E_f = 28.963 + (1.186) + (−12.903) + (−3)(3.887) = 5.59 ± 0.51 eV. It becomes 5.59 + (−2.70) = 2.89 eV when O-rich and 5.59 + (−2.70) = 2.89 eV when O-poor.

##### Charge −4, from Mn2

VASP printed this energy after each step of the relaxation, in eV, and then these last iterations.

```
   1 F= -.93533650E+03 E0= -.93533650E+03  d E =-.406227E-05  mag=    -5.0000
   1 F= -.93566641E+03 E0= -.93566641E+03  d E =-.935666E+03  mag=    -5.0002
   2 F= -.93577256E+03 E0= -.93577256E+03  d E =-.935773E+03  mag=    -4.9999
   3 F= -.93582314E+03 E0= -.93582314E+03  d E =-.935823E+03  mag=    -5.0000
   4 F= -.93583684E+03 E0= -.93583684E+03  d E =-.935837E+03  mag=    -5.0000
   5 F= -.93591930E+03 E0= -.93591930E+03  d E =-.935919E+03  mag=    -5.0000
   6 F= -.93596970E+03 E0= -.93596970E+03  d E =-.935970E+03  mag=    -4.9999
   7 F= -.93598549E+03 E0= -.93598549E+03  d E =-.935985E+03  mag=    -5.0000
   8 F= -.93599488E+03 E0= -.93599488E+03  d E =-.935995E+03  mag=    -5.0000
   9 F= -.93599887E+03 E0= -.93599887E+03  d E =-.935999E+03  mag=    -4.9999
  10 F= -.93599874E+03 E0= -.93599874E+03  d E =-.935999E+03  mag=    -5.0001
  11 F= -.93600096E+03 E0= -.93600096E+03  d E =-.936001E+03  mag=    -5.0000
  12 F= -.93597144E+03 E0= -.93597144E+03  d E =-.935971E+03  mag=    -4.9999
  13 F= -.93600312E+03 E0= -.93600312E+03  d E =-.936003E+03  mag=    -5.0000
  14 F= -.93600380E+03 E0= -.93600380E+03  d E =-.936004E+03  mag=    -5.0001
  15 F= -.93600311E+03 E0= -.93600311E+03  d E =-.936003E+03  mag=    -5.0000
  16 F= -.93600490E+03 E0= -.93600490E+03  d E =-.936005E+03  mag=    -5.0000
   1 F= -.93600488E+03 E0= -.93600488E+03  d E =-.115325E-43  mag=    -5.0000

       N       E                     dE             d eps       ncg     rms          rms(c)
DAV:   1    -0.936004948789E+03   -0.93600E+03   -0.78817E-04  1176   0.925E-02    0.492E-02
DAV:   2    -0.936004910769E+03    0.38019E-04   -0.31327E-04   816   0.536E-02    0.428E-02
DAV:   3    -0.936004889128E+03    0.21642E-04   -0.12263E-04   648   0.246E-02    0.267E-02
DAV:   4    -0.936004879467E+03    0.96609E-05   -0.99431E-05   624   0.276E-02
   1 F= -.93600488E+03 E0= -.93600488E+03  d E =-.115325E-43  mag=    -5.0000

  free  energy   TOTEN  =      -936.00487947 eV
  energy  without entropy=     -936.00487947  energy(sigma->0) =     -936.00487947
```

At this charge every ion could keep its nominal one. It started from the perfect crystal's positions, slightly shaken. In 18 steps F fell by 0.67 eV, E0 ended at −936.0049 eV, and the largest force ended at 0.064 eV/Å. The cell's moment is −5.00 μB, against 0.00 without the defect. The relaxation and the second sampling of k took 59 min of wall time on 16 CPU cores.

Its atoms are O 1 to 16, Ti 17 to 24, Mn 25 to 39 and Se 40 to 71. These are the relaxed atoms nearest to the defect, and any others that moved far, with the moments that VASP found in their spheres.

| Atom | From the defect (Å) | Offset x, y, z (Å) | Moved (Å) | Moment (μB) |
|---|---|---|---|---|
| Se65 | 2.39 | −1.89 0.79 −1.24 | 0.23 | 0.00 |
| Se51 | 2.51 | −1.42 −1.62 1.30 | 0.17 | −0.01 |
| Se64 | 2.58 | 1.91 −1.04 1.39 | 0.07 | 0.00 |
| Se69 | 2.61 | 1.54 1.56 −1.41 | 0.09 | −0.01 |
| Se46 | 2.62 | −0.06 1.80 1.91 | 0.30 | 0.01 |
| Se47 | 2.80 | 0.36 −1.75 −2.16 | 0.08 | −0.02 |
| Se58 | 3.90 | 3.11 0.87 2.18 | 0.06 | 0.00 |
| Se44 | 4.02 | −3.30 −0.89 −2.10 | 0.06 | −0.03 |
| Ti23 | 4.10 | 1.83 0.15 −3.67 | 0.13 | −0.04 |
| Se43 | 4.13 | −1.59 3.54 1.42 | 0.07 | 0.00 |
| Se54 | 4.14 | −0.31 −3.55 2.11 | 0.06 | 0.01 |
| Se71 | 4.16 | 0.43 3.54 −2.15 | 0.05 | −0.01 |
| O14 | 4.21 | 0.12 0.65 −4.15 | 0.11 | 0.00 |
| Mn39 | 4.22 | −1.36 2.05 −3.43 | 0.24 | −4.51 |

VASP's levels round the last filled one were these, in eV.

```
 spin component 1
 k-point     1 :       0.2300    0.2280    0.2500
  band No.  band energies     occupation
    276       3.2983      1.00000
    277       3.4272      1.00000
    278       3.5367      1.00000
    279       3.6441      1.00000
    280       3.6925      1.00000
    281       4.2197      1.00000
    282       4.7968      0.00000
    283       4.8635      0.00000
    284       4.9202      0.00000
    285       4.9507      0.00000
    286       5.0128      0.00000
    287       5.0395      0.00000
 spin component 2
 k-point     1 :       0.2300    0.2280    0.2500
  band No.  band energies     occupation
    281       3.4053      1.00000
    282       3.5452      1.00000
    283       3.6081      1.00000
    284       3.6855      1.00000
    285       3.8014      1.00000
    286       4.1987      1.00000
    287       4.8074      0.00000
    288       4.9069      0.00000
    289       4.9294      0.00000
    290       4.9790      0.00000
    291       5.0224      0.00000
    292       5.0613      0.00000
```

The mean potential at the atoms differs from the perfect cell's so that +0.104 eV is added to each, and the perfect cell's highest filled level, 3.838 eV, is taken away. The shares are from VASP's projections on the atoms.

| Spin | Band | Level (eV) | Filling | Atoms spanned | Largest shares |
|---|---|---|---|---|---|
| up | 281 | 0.49 | 1.00 | 5.9 | Se68 29%, Se57 28%, Ti17 6% |
| up | 282 | 1.06 | 0.00 | 13.1 | Ti23 14%, Ti20 14%, Ti22 8% |
| down | 286 | 0.47 | 1.00 | 6.6 | Se62 27%, Se59 26%, Ti18 9% |
| down | 287 | 1.07 | 0.00 | 8.8 | Ti23 20%, Ti22 14%, Ti20 13% |

VASP's potentials at the atoms were these, in eV.

```
       1 -75.3699       2 -75.3600       3 -75.6240       4 -75.6157       5 -75.5317
       6 -75.4818       7 -75.6634       8 -75.6438       9 -75.3339      10 -75.4774
      11 -75.6044      12 -75.6263      13 -75.4426      14 -75.4541      15 -75.5922
      16 -75.6848      17 -59.0210      18 -58.9919      19 -59.0513      20 -59.0792
      21 -59.1068      22 -59.0055      23 -59.1318      24 -59.0850      25 -76.1470
      26 -76.0789      27 -76.0197      28 -76.0214      29 -76.0109      30 -76.0716
      31 -76.1929      32 -76.0020      33 -76.0921      34 -75.9377      35 -76.0261
      36 -76.1345      37 -76.0604      38 -76.0027      39 -76.0731      40 -59.0211
      41 -59.0274      42 -59.0031      43 -58.9274      44 -58.6793      45 -58.9316
      46 -58.5494      47 -58.7101      48 -59.0863      49 -59.0808      50 -58.9502
      51 -58.6095      52 -58.8152      53 -59.1104      54 -58.6571      55 -59.0581
      56 -59.0379      57 -58.1842      58 -58.9848      59 -58.2927      60 -58.7946
      61 -59.0441      62 -58.1363      63 -59.0617      64 -58.6402      65 -58.5557
      66 -59.0300      67 -59.0284      68 -58.0588      69 -58.7344      70 -58.8221
      71 -59.0291
```

The point-charge model gives +2.042 eV for the images. Beyond 5.37 Å the 38 far atoms' potentials differ from the model's by −0.067 V, with a scatter of 0.220 V. So E_corr = 2.042 − (−4)(−0.067) = +1.773 eV.

E_defect − E_perfect = −936.0049 − (−969.4426) = 33.438 eV.

With the second sampling of k the same atoms gave this.

```
   1 F= -.93617017E+03 E0= -.93617017E+03  d E =-.114776E-39  mag=    -5.0002
```

There the difference is −936.1702 − (−969.6592) = 33.489 eV. The error bar is √(0.051² + 0.880² + 0.006²), which is rounded to 0.88 eV.

Against the pure elements, with E_F = 0, E_f = 33.438 + (1.773) + (−12.903) + (−4)(3.887) = 6.76 ± 0.88 eV. It becomes 6.76 + (−2.70) = 4.06 eV when O-rich and 6.76 + (−2.70) = 4.06 eV when O-poor.

##### Charge −4, another start

VASP printed this energy after each step of the relaxation, in eV, and then these last iterations.

```
   1 F= -.93463771E+03 E0= -.93463770E+03  d E =-.144257E-04  mag=    -5.0003
   1 F= -.93530254E+03 E0= -.93530254E+03  d E =-.935303E+03  mag=    -5.0000
   2 F= -.93544755E+03 E0= -.93544755E+03  d E =-.935448E+03  mag=    -5.0000
   3 F= -.93550977E+03 E0= -.93550977E+03  d E =-.935510E+03  mag=    -5.0000
   4 F= -.93557816E+03 E0= -.93557816E+03  d E =-.935578E+03  mag=    -5.0000
   5 F= -.93563968E+03 E0= -.93563968E+03  d E =-.935640E+03  mag=    -5.0000
   6 F= -.93567577E+03 E0= -.93567577E+03  d E =-.935676E+03  mag=    -5.0000
   7 F= -.93568868E+03 E0= -.93568868E+03  d E =-.935689E+03  mag=    -5.0000
   8 F= -.93569170E+03 E0= -.93569170E+03  d E =-.935692E+03  mag=    -5.0000
   9 F= -.93570151E+03 E0= -.93570151E+03  d E =-.935702E+03  mag=    -5.0000
  10 F= -.93570421E+03 E0= -.93570421E+03  d E =-.935704E+03  mag=    -5.0000
  11 F= -.93570795E+03 E0= -.93570795E+03  d E =-.935708E+03  mag=    -5.0000
  12 F= -.93570489E+03 E0= -.93570489E+03  d E =-.935705E+03  mag=    -5.0000
  13 F= -.93571047E+03 E0= -.93571047E+03  d E =-.935710E+03  mag=    -5.0000
  14 F= -.93570425E+03 E0= -.93570425E+03  d E =-.935704E+03  mag=    -5.0000
  15 F= -.93570998E+03 E0= -.93570998E+03  d E =-.935710E+03  mag=    -5.0000
  16 F= -.93571011E+03 E0= -.93571011E+03  d E =-.935710E+03  mag=    -5.0000
  17 F= -.93571190E+03 E0= -.93571190E+03  d E =-.935712E+03  mag=    -5.0000
  18 F= -.93569460E+03 E0= -.93569460E+03  d E =-.935695E+03  mag=    -5.0000
   1 F= -.93569458E+03 E0= -.93569458E+03  d E =-.319170E-26  mag=    -5.0000
   1 F= -.93571190E+03 E0= -.93571190E+03  d E =-.453656E-22  mag=    -5.0000

       N       E                     dE             d eps       ncg     rms          rms(c)
...
DAV:   7    -0.935713252501E+03    0.13459E-02   -0.14626E-01  1376   0.946E-01    0.114E+00
DAV:   8    -0.935713005034E+03    0.24747E-03   -0.17401E-02  1304   0.411E-01    0.723E-01
DAV:   9    -0.935712722202E+03    0.28283E-03   -0.28944E-02  1784   0.415E-01    0.347E-01
DAV:  10    -0.935712303323E+03    0.41888E-03   -0.69226E-03  1328   0.222E-01    0.250E-01
DAV:  11    -0.935711888420E+03    0.41490E-03   -0.63788E-03  1520   0.174E-01    0.118E-01
DAV:  12    -0.935711903126E+03   -0.14706E-04   -0.10175E-03  1096   0.785E-02
   1 F= -.93571190E+03 E0= -.93571190E+03  d E =-.453656E-22  mag=    -5.0000

  free  energy   TOTEN  =      -935.71190313 eV
  energy  without entropy=     -935.71190313  energy(sigma->0) =     -935.71190313
```

At this charge every ion could keep its nominal one. It started from the perfect crystal's positions, slightly shaken. In 21 steps F fell by 1.07 eV, E0 ended at −935.7119 eV, and the largest force ended at 0.029 eV/Å. The cell's moment is −5.00 μB, against 0.00 without the defect. The relaxation and the second sampling of k took 54 min of wall time on 16 CPU cores.

Its atoms are O 1 to 16, Ti 17 to 24, Mn 25 to 39 and Se 40 to 71. These are the relaxed atoms nearest to the defect, and any others that moved far, with the moments that VASP found in their spheres.

| Atom | From the defect (Å) | Offset x, y, z (Å) | Moved (Å) | Moment (μB) |
|---|---|---|---|---|
| O14 | 2.29 | 1.04 1.37 1.51 | 0.36 | −0.01 |
| O1 | 2.31 | −1.60 −1.53 0.65 | 0.25 | 0.00 |
| Se43 | 2.38 | 0.74 −1.05 −2.01 | 0.24 | 0.01 |
| Se66 | 2.54 | −1.57 1.48 −1.34 | 0.11 | −0.01 |
| Mn27 | 3.16 | −0.43 −2.51 1.87 | 0.28 | −4.48 |
| O4 | 3.18 | 3.00 −0.66 0.80 | 0.21 | 0.00 |
| Mn39 | 3.18 | −0.54 2.50 1.89 | 0.20 | −4.50 |
| Ti23 | 3.34 | 2.62 0.73 1.94 | 0.15 | −0.07 |
| Se40 | 3.56 | −2.82 −0.39 −2.14 | 0.05 | 0.00 |
| Se70 | 3.58 | 2.29 2.30 −1.51 | 0.16 | 0.02 |
| Se47 | 3.76 | 1.02 −1.06 3.46 | 0.08 | 0.00 |
| Ti18 | 3.77 | −3.23 −1.94 0.14 | 0.12 | −0.04 |
| Se46 | 3.94 | 2.20 −2.86 −1.57 | 0.11 | 0.02 |
| O13 | 4.08 | −1.36 3.81 0.58 | 0.05 | 0.01 |

VASP's levels round the last filled one were these, in eV.

```
 spin component 1
 k-point     1 :       0.2300    0.2280    0.2500
  band No.  band energies     occupation
    276       3.2992      1.00000
    277       3.4250      1.00000
    278       3.5732      1.00000
    279       3.6685      1.00000
    280       3.7270      1.00000
    281       4.3032      1.00000
    282       4.8501      0.00000
    283       4.9069      0.00000
    284       4.9585      0.00000
    285       4.9868      0.00000
    286       5.0135      0.00000
    287       5.0598      0.00000
 spin component 2
 k-point     1 :       0.2300    0.2280    0.2500
  band No.  band energies     occupation
    281       3.3775      1.00000
    282       3.4657      1.00000
    283       3.4994      1.00000
    284       3.5650      1.00000
    285       3.6633      1.00000
    286       4.2149      1.00000
    287       4.8799      0.00000
    288       4.8984      0.00000
    289       4.9557      0.00000
    290       5.0272      0.00000
    291       5.0419      0.00000
    292       5.0805      0.00000
```

The mean potential at the atoms differs from the perfect cell's so that +0.095 eV is added to each, and the perfect cell's highest filled level, 3.838 eV, is taken away. The shares are from VASP's projections on the atoms.

| Spin | Band | Level (eV) | Filling | Atoms spanned | Largest shares |
|---|---|---|---|---|---|
| up | 281 | 0.56 | 1.00 | 6.7 | Se68 26%, Se57 24%, Ti17 13% |
| up | 282 | 1.11 | 0.00 | 21.1 | Ti20 10%, Ti24 9%, Ti19 7% |
| down | 286 | 0.47 | 1.00 | 5.8 | Se62 30%, Se59 27%, Ti20 6% |
| down | 287 | 1.14 | 0.00 | 16.3 | Ti21 11%, Ti20 10%, Ti17 9% |

VASP's potentials at the atoms were these, in eV.

```
       1 -74.9180       2 -75.3048       3 -75.5031       4 -75.4632       5 -75.4307
       6 -75.4765       7 -75.5676       8 -75.5534       9 -75.4351      10 -75.4223
      11 -75.5718      12 -75.5683      13 -75.4517      14 -74.9945      15 -75.6412
      16 -75.6181      17 -58.8872      18 -58.7210      19 -59.1006      20 -59.0427
      21 -58.9998      22 -58.9862      23 -58.7767      24 -59.0858      25 -76.2213
      26 -76.1915      27 -75.9899      28 -76.0693      29 -76.0090      30 -76.0439
      31 -76.0545      32 -76.0318      33 -75.9685      34 -75.9083      35 -75.9880
      36 -76.0929      37 -76.0134      38 -76.0558      39 -76.1312      40 -58.9101
      41 -59.0380      42 -58.9347      43 -58.5304      44 -58.7826      45 -59.0347
      46 -58.7152      47 -59.0780      48 -59.0438      49 -59.0224      50 -59.0702
      51 -59.1600      52 -58.8551      53 -59.0581      54 -58.8620      55 -58.9836
      56 -59.1224      57 -58.2848      58 -59.0529      59 -58.2670      60 -58.7036
      61 -59.0636      62 -57.9745      63 -59.0643      64 -59.0789      65 -59.0883
      66 -58.6971      67 -58.9785      68 -58.1379      69 -59.1406      70 -58.7461
      71 -59.0878
```

The point-charge model gives +2.042 eV for the images. Beyond 5.37 Å the 34 far atoms' potentials differ from the model's by −0.046 V, with a scatter of 0.221 V. So E_corr = 2.042 − (−4)(−0.046) = +1.856 eV.

E_defect − E_perfect = −935.7119 − (−969.4426) = 33.731 eV.

With the second sampling of k the same atoms gave this.

```
   1 F= -.93588741E+03 E0= -.93588741E+03  d E =-.810602E-44  mag=    -5.0000
```

There the difference is −935.8874 − (−969.6592) = 33.772 eV. The error bar is √(0.041² + 0.884² + 0.001²), which is rounded to 0.89 eV.

Against the pure elements, with E_F = 0, E_f = 33.731 + (1.856) + (−12.903) + (−4)(3.887) = 7.14 ± 0.89 eV. It becomes 7.14 + (−2.70) = 4.44 eV when O-rich and 7.14 + (−2.70) = 4.44 eV when O-poor. The first start shown for this charge has a formation energy lower by 0.377 eV, and that one counts.

##### Its transition levels

Of these states, that at −2 is lowest for every Fermi level in the gap.

#### The Mn interstitial, from void 1

##### Charge +4

VASP printed this energy after each step of the relaxation, in eV, and then these last iterations.

```
   1 F= -.99690723E+03 E0= -.99690162E+03  d E =-.112091E-01  mag=     3.8629
   1 F= -.99863326E+03 E0= -.99862771E+03  d E =-.998633E+03  mag=     4.1407
   2 F= -.99851093E+03 E0= -.99850534E+03  d E =-.998511E+03  mag=     4.1042
   3 F= -.99888723E+03 E0= -.99888178E+03  d E =-.998887E+03  mag=     4.2201
   4 F= -.99910678E+03 E0= -.99910150E+03  d E =-.999107E+03  mag=     4.2826
   5 F= -.99916594E+03 E0= -.99916061E+03  d E =-.999166E+03  mag=     4.2657
   6 F= -.99920731E+03 E0= -.99920206E+03  d E =-.999207E+03  mag=     4.2928
   7 F= -.99923341E+03 E0= -.99922826E+03  d E =-.999233E+03  mag=     4.3355
   8 F= -.99924429E+03 E0= -.99923919E+03  d E =-.999244E+03  mag=     4.3522
   9 F= -.99925322E+03 E0= -.99924816E+03  d E =-.999253E+03  mag=     4.3602
  10 F= -.99924922E+03 E0= -.99924421E+03  d E =-.999249E+03  mag=     4.3698
  11 F= -.99925796E+03 E0= -.99925302E+03  d E =-.999258E+03  mag=     4.3915
  12 F= -.99924368E+03 E0= -.99923890E+03  d E =-.999244E+03  mag=     4.4379
  13 F= -.99926087E+03 E0= -.99925608E+03  d E =-.999261E+03  mag=     4.4286
  14 F= -.99926188E+03 E0= -.99925706E+03  d E =-.999262E+03  mag=     4.4259
  15 F= -.99926189E+03 E0= -.99925708E+03  d E =-.999262E+03  mag=     4.4277
  16 F= -.99926120E+03 E0= -.99925643E+03  d E =-.999261E+03  mag=     4.4425
  17 F= -.99926379E+03 E0= -.99925906E+03  d E =-.999264E+03  mag=     4.4484
  18 F= -.99926070E+03 E0= -.99925596E+03  d E =-.999261E+03  mag=     4.4462
   1 F= -.99926552E+03 E0= -.99926081E+03  d E =-.940950E-02  mag=     4.4414

       N       E                     dE             d eps       ncg     rms          rms(c)
...
DAV:   5    -0.999273336100E+03    0.57319E-01   -0.15700E-01  1496   0.157E+00    0.109E+00
DAV:   6    -0.999266403312E+03    0.69328E-02   -0.71882E-02  1416   0.769E-01    0.854E-01
DAV:   7    -0.999265740860E+03    0.66245E-03   -0.21059E-02  1552   0.477E-01    0.484E-01
DAV:   8    -0.999265554860E+03    0.18600E-03   -0.43261E-03  1368   0.196E-01    0.345E-01
DAV:   9    -0.999265593100E+03   -0.38240E-04   -0.41430E-03  1496   0.160E-01    0.155E-01
DAV:  10    -0.999265519370E+03    0.73730E-04   -0.60835E-04  1056   0.946E-02
   1 F= -.99926552E+03 E0= -.99926081E+03  d E =-.940950E-02  mag=     4.4414

  free  energy   TOTEN  =      -999.26551937 eV
  energy  without entropy=     -999.25610987  energy(sigma->0) =     -999.26081462
```

It started from PET-MAD's structure, slightly shaken. In 20 steps F fell by 2.36 eV, E0 ended at −999.2608 eV, and the largest force ended at 0.065 eV/Å. The cell's moment is 4.45 μB, against 0.00 without the defect. The relaxation and the second sampling of k took 45 min of wall time on 16 CPU cores.

Its atoms are O 1 to 16, Ti 17 to 24, Mn 25 to 41 and Se 42 to 73. These are the relaxed atoms nearest to the defect, and any others that moved far, with the moments that VASP found in their spheres.

| Atom | From the defect (Å) | Offset x, y, z (Å) | Moved (Å) | Moment (μB) |
|---|---|---|---|---|
| Mn41 (the defect's) | 0.00 | 0.00 0.00 0.00 |  | 4.29 |
| Se70 | 2.47 | 0.47 −1.00 −2.20 | 0.18 | 0.00 |
| Se68 | 2.50 | −0.39 0.84 2.32 | 0.17 | 0.01 |
| Se42 | 2.50 | −1.62 −1.13 1.53 | 0.13 | 0.02 |
| Se59 | 2.51 | 1.72 0.98 −1.54 | 0.21 | 0.02 |
| Se47 | 2.79 | −1.92 1.54 −1.32 | 0.11 | 0.01 |
| Mn35 | 2.90 | 0.05 2.90 −0.15 | 0.34 | −4.44 |
| Mn39 | 2.97 | 0.12 −2.97 0.15 | 0.38 | −4.44 |
| Se45 | 3.01 | 2.11 −1.70 1.33 | 0.06 | −0.01 |
| Mn30 | 3.59 | −3.59 −0.06 0.08 | 0.13 | 4.44 |
| Mn38 | 3.69 | 3.69 0.00 −0.04 | 0.06 | 4.42 |
| Mn25 | 3.95 | 1.34 −0.74 3.64 | 0.17 | 4.51 |
| Se57 | 4.03 | −3.03 −1.68 −2.06 | 0.09 | −0.02 |
| Ti17 | 4.03 | −1.61 0.13 −3.70 | 0.07 | −0.02 |

VASP's levels round the last filled one were these, in eV.

```
 spin component 1
 k-point     1 :       0.2300    0.2280    0.2500
  band No.  band energies     occupation
    290       3.4881      1.00000
    291       3.5152      1.00000
    292       3.5552      1.00000
    293       3.7358      1.00000
    294       3.8590      1.00000
    295       3.9722      0.72666
    296       4.0678      0.00000
    297       5.0791      0.00000
    298       5.1406      0.00000
    299       5.1878      0.00000
    300       5.2138      0.00000
    301       5.2807      0.00000
 spin component 2
 k-point     1 :       0.2300    0.2280    0.2500
  band No.  band energies     occupation
    285       3.2965      1.00000
    286       3.3920      1.00000
    287       3.4724      1.00000
    288       3.6510      1.00000
    289       3.7599      1.00000
    290       3.8395      1.00000
    291       3.9892      0.27334
    292       4.8682      0.00000
    293       5.0623      0.00000
    294       5.1231      0.00000
    295       5.2014      0.00000
    296       5.2374      0.00000
```

The mean potential at the atoms differs from the perfect cell's so that −0.076 eV is added to each, and the perfect cell's highest filled level, 3.838 eV, is taken away. The shares are from VASP's projections on the atoms.

| Spin | Band | Level (eV) | Filling | Atoms spanned | Largest shares |
|---|---|---|---|---|---|
| up | 295 | 0.06 | 0.73 | 27.4 | Mn26 7%, Se53 7%, Se72 7% |
| up | 296 | 0.15 | 0.00 | 28.1 | Se72 8%, Se56 6%, Se64 6% |
| down | 290 | −0.07 | 1.00 | 20.4 | Mn31 12%, Se51 9%, Mn27 7% |
| down | 291 | 0.08 | 0.27 | 16.3 | Se54 14%, Se43 11%, Mn27 10% |
| down | 292 | 0.95 | 0.00 | 10.3 | Mn41 22%, Se49 14%, Se48 11% |

The defect, or an ion beside it, has taken one or more electrons from the host, each of which leaves a hole. The orbital that holds the hole, or part of it, spans 27.4 atoms and lies near the valence band's edge, so the hole has gone to the band. From this start the defect doesn't localise that carrier, so this isn't counted as a charge state of its own. The carrier is taken as free, which leaves out any weaker binding.

##### Charge +3

VASP printed this energy after each step of the relaxation, in eV, and then these last iterations.

```
   1 F= -.99272703E+03 E0= -.99272632E+03  d E =-.142843E-02  mag=     4.0021
   1 F= -.99470174E+03 E0= -.99469983E+03  d E =-.994702E+03  mag=     4.1342
   2 F= -.99484870E+03 E0= -.99484795E+03  d E =-.994849E+03  mag=     4.0367
   3 F= -.99502425E+03 E0= -.99502371E+03  d E =-.995024E+03  mag=     4.0265
   4 F= -.99514214E+03 E0= -.99514178E+03  d E =-.995142E+03  mag=     4.0110
   5 F= -.99520504E+03 E0= -.99520482E+03  d E =-.995205E+03  mag=     4.0039
   6 F= -.99523409E+03 E0= -.99523396E+03  d E =-.995234E+03  mag=     4.0027
   7 F= -.99525279E+03 E0= -.99525270E+03  d E =-.995253E+03  mag=     4.0063
   8 F= -.99522351E+03 E0= -.99522345E+03  d E =-.995224E+03  mag=     4.0024
   9 F= -.99526708E+03 E0= -.99526699E+03  d E =-.995267E+03  mag=     4.0022
  10 F= -.99526848E+03 E0= -.99526843E+03  d E =-.995268E+03  mag=     4.0014
  11 F= -.99527680E+03 E0= -.99527674E+03  d E =-.995277E+03  mag=     4.0016
  12 F= -.99527693E+03 E0= -.99527686E+03  d E =-.995277E+03  mag=     4.0012
  13 F= -.99528077E+03 E0= -.99528071E+03  d E =-.995281E+03  mag=     4.0032
  14 F= -.99527712E+03 E0= -.99527708E+03  d E =-.995277E+03  mag=     4.0018
  15 F= -.99528199E+03 E0= -.99528194E+03  d E =-.995282E+03  mag=     4.0016
  16 F= -.99528264E+03 E0= -.99528255E+03  d E =-.995283E+03  mag=     4.0031
  17 F= -.99528448E+03 E0= -.99528439E+03  d E =-.995284E+03  mag=     4.0027
  18 F= -.99527502E+03 E0= -.99527498E+03  d E =-.995275E+03  mag=     4.0026
  19 F= -.99528396E+03 E0= -.99528389E+03  d E =-.995284E+03  mag=     4.0021
  20 F= -.99528311E+03 E0= -.99528301E+03  d E =-.995283E+03  mag=     4.0042
   1 F= -.99528463E+03 E0= -.99528455E+03  d E =-.159100E-03  mag=     4.0034

       N       E                     dE             d eps       ncg     rms          rms(c)
...
DAV:   3    -0.995346010076E+03    0.10306E+00   -0.14173E-01  1688   0.159E+00    0.161E+00
DAV:   4    -0.995293343921E+03    0.52666E-01   -0.16314E-01  1576   0.154E+00    0.915E-01
DAV:   5    -0.995286527528E+03    0.68164E-02   -0.51312E-02  1416   0.655E-01    0.650E-01
DAV:   6    -0.995284307751E+03    0.22198E-02   -0.17716E-02  1544   0.409E-01    0.354E-01
DAV:   7    -0.995284628036E+03   -0.32029E-03   -0.41503E-03  1288   0.191E-01    0.273E-01
DAV:   8    -0.995284629835E+03   -0.17989E-05   -0.62092E-04  1000   0.101E-01
   1 F= -.99528463E+03 E0= -.99528455E+03  d E =-.159100E-03  mag=     4.0034

  free  energy   TOTEN  =      -995.28462984 eV
  energy  without entropy=     -995.28447074  energy(sigma->0) =     -995.28455029
```

It started from PET-MAD's structure, with the bonds round one or two ions bent to hold the extra charge, slightly shaken. In 22 steps F fell by 2.56 eV, E0 ended at −995.2845 eV, and the largest force ended at 0.051 eV/Å. The cell's moment is 4.00 μB, against 0.00 without the defect. The relaxation and the second sampling of k took 61 min of wall time on 16 CPU cores.

Its atoms are O 1 to 16, Ti 17 to 24, Mn 25 to 41 and Se 42 to 73. These are the relaxed atoms nearest to the defect, and any others that moved far, with the moments that VASP found in their spheres.

| Atom | From the defect (Å) | Offset x, y, z (Å) | Moved (Å) | Moment (μB) |
|---|---|---|---|---|
| Mn41 (the defect's) | 0.00 | 0.00 0.00 0.00 |  | 4.28 |
| Se70 | 2.47 | 0.45 −0.99 −2.21 | 0.18 | 0.00 |
| Se68 | 2.49 | −0.40 0.85 2.31 | 0.18 | 0.01 |
| Se42 | 2.50 | −1.64 −1.12 1.51 | 0.14 | 0.02 |
| Se59 | 2.50 | 1.70 1.00 −1.54 | 0.21 | 0.02 |
| Se47 | 2.81 | −1.93 1.55 −1.34 | 0.10 | 0.00 |
| Mn35 | 2.92 | 0.03 2.91 −0.15 | 0.34 | −4.43 |
| Mn39 | 2.97 | 0.10 −2.96 0.14 | 0.39 | −4.44 |
| Se45 | 2.98 | 2.07 −1.68 1.32 | 0.05 | −0.01 |
| Mn30 | 3.61 | −3.61 −0.04 0.06 | 0.13 | 4.43 |
| Mn38 | 3.67 | 3.67 0.03 −0.02 | 0.05 | 4.43 |
| Mn25 | 3.95 | 1.33 −0.72 3.64 | 0.18 | 4.52 |
| Se57 | 4.04 | −3.05 −1.66 −2.07 | 0.09 | −0.01 |
| Ti17 | 4.05 | −1.61 0.14 −3.71 | 0.06 | −0.02 |

VASP's levels round the last filled one were these, in eV.

```
 spin component 1
 k-point     1 :       0.2300    0.2280    0.2500
  band No.  band energies     occupation
    290       3.4839      1.00000
    291       3.5169      1.00000
    292       3.5567      1.00000
    293       3.7579      1.00000
    294       3.8669      1.00000
    295       3.9552      0.99985
    296       4.0476      0.00173
    297       5.0542      0.00000
    298       5.1173      0.00000
    299       5.1755      0.00000
    300       5.1976      0.00000
    301       5.2821      0.00000
 spin component 2
 k-point     1 :       0.2300    0.2280    0.2500
  band No.  band energies     occupation
    286       3.3914      1.00000
    287       3.4903      1.00000
    288       3.6591      1.00000
    289       3.7624      1.00000
    290       3.8416      1.00000
    291       3.9645      0.99842
    292       4.8305      0.00000
    293       5.0383      0.00000
    294       5.0882      0.00000
    295       5.1946      0.00000
    296       5.2056      0.00000
    297       5.2679      0.00000
```

The mean potential at the atoms differs from the perfect cell's so that −0.101 eV is added to each, and the perfect cell's highest filled level, 3.838 eV, is taken away. The shares are from VASP's projections on the atoms.

| Spin | Band | Level (eV) | Filling | Atoms spanned | Largest shares |
|---|---|---|---|---|---|
| up | 295 | 0.02 | 1.00 | 26.8 | Mn26 7%, Se72 7%, Se69 7% |
| up | 296 | 0.11 | 0.00 | 29 | Se72 7%, Se56 7%, Se64 6% |
| down | 291 | 0.02 | 1.00 | 15.4 | Se54 15%, Se43 12%, Mn27 10% |
| down | 292 | 0.89 | 0.00 | 10.1 | Mn41 23%, Se49 13%, Se48 11% |

The defect, or an ion beside it, has taken one or more electrons from the host, each of which leaves a hole. The orbital that holds the hole, or part of it, spans 29 atoms and lies near the valence band's edge, so the hole has gone to the band. From this start the defect doesn't localise that carrier, so this isn't counted as a charge state of its own. The carrier is taken as free, which leaves out any weaker binding.

##### Charge +2

VASP printed this energy after each step of the relaxation, in eV, and then these last iterations.

```
   1 F= -.98868084E+03 E0= -.98868084E+03  d E =-.298137E-08  mag=     4.9998
   1 F= -.99067085E+03 E0= -.99067085E+03  d E =-.990671E+03  mag=     5.0059
   2 F= -.99076971E+03 E0= -.99076971E+03  d E =-.990770E+03  mag=     4.9994
   3 F= -.99103400E+03 E0= -.99103400E+03  d E =-.991034E+03  mag=     4.9987
   4 F= -.99111848E+03 E0= -.99111848E+03  d E =-.991118E+03  mag=     5.0014
   5 F= -.99119512E+03 E0= -.99119512E+03  d E =-.991195E+03  mag=     5.0001
   6 F= -.99121236E+03 E0= -.99121236E+03  d E =-.991212E+03  mag=     5.0006
   7 F= -.99122434E+03 E0= -.99122434E+03  d E =-.991224E+03  mag=     5.0009
   8 F= -.99123136E+03 E0= -.99123136E+03  d E =-.991231E+03  mag=     4.9998
   9 F= -.99124248E+03 E0= -.99124248E+03  d E =-.991242E+03  mag=     4.9997
  10 F= -.99124784E+03 E0= -.99124784E+03  d E =-.991248E+03  mag=     4.9998
  11 F= -.99125155E+03 E0= -.99125155E+03  d E =-.991252E+03  mag=     5.0000
  12 F= -.99125497E+03 E0= -.99125497E+03  d E =-.991255E+03  mag=     5.0000
  13 F= -.99125436E+03 E0= -.99125436E+03  d E =-.991254E+03  mag=     4.9998
  14 F= -.99125742E+03 E0= -.99125742E+03  d E =-.991257E+03  mag=     5.0001
  15 F= -.99125400E+03 E0= -.99125400E+03  d E =-.991254E+03  mag=     5.0004
  16 F= -.99125848E+03 E0= -.99125848E+03  d E =-.991258E+03  mag=     4.9998
  17 F= -.99125715E+03 E0= -.99125715E+03  d E =-.991257E+03  mag=     5.0001
  18 F= -.99125796E+03 E0= -.99125796E+03  d E =-.991258E+03  mag=     5.0001
  19 F= -.99125531E+03 E0= -.99125531E+03  d E =-.991255E+03  mag=     4.9998
   1 F= -.99125884E+03 E0= -.99125884E+03  d E =-.138299E-18  mag=     5.0000

       N       E                     dE             d eps       ncg     rms          rms(c)
...
DAV:   4    -0.991250322479E+03    0.13885E+00   -0.49321E-01  1608   0.303E+00    0.112E+00
DAV:   5    -0.991261336185E+03   -0.11014E-01   -0.15938E-01  1336   0.103E+00    0.921E-01
DAV:   6    -0.991259754972E+03    0.15812E-02   -0.11462E-02  1704   0.304E-01    0.676E-01
DAV:   7    -0.991258753343E+03    0.10016E-02   -0.11244E-02  1536   0.270E-01    0.387E-01
DAV:   8    -0.991258910933E+03   -0.15759E-03   -0.25668E-03  1272   0.127E-01    0.228E-01
DAV:   9    -0.991258843689E+03    0.67244E-04   -0.40922E-04   840   0.780E-02
   1 F= -.99125884E+03 E0= -.99125884E+03  d E =-.138299E-18  mag=     5.0000

  free  energy   TOTEN  =      -991.25884369 eV
  energy  without entropy=     -991.25884369  energy(sigma->0) =     -991.25884369
```

It has 2 electrons more than the nominal charges would give. It started from PET-MAD's structure, with the bonds round one or two ions bent to hold the extra charge, slightly shaken. In 21 steps F fell by 2.58 eV, E0 ended at −991.2588 eV, and the largest force ended at 0.055 eV/Å. The cell's moment is 5.00 μB, against 0.00 without the defect. The relaxation and the second sampling of k took 71 min of wall time on 16 CPU cores.

Its atoms are O 1 to 16, Ti 17 to 24, Mn 25 to 41 and Se 42 to 73. These are the relaxed atoms nearest to the defect, and any others that moved far, with the moments that VASP found in their spheres.

| Atom | From the defect (Å) | Offset x, y, z (Å) | Moved (Å) | Moment (μB) |
|---|---|---|---|---|
| Mn41 (the defect's) | 0.00 | 0.00 0.00 0.00 |  | 4.27 |
| Se70 | 2.46 | 0.48 −0.99 −2.20 | 0.19 | 0.00 |
| Se68 | 2.48 | −0.37 0.87 2.30 | 0.15 | 0.02 |
| Se42 | 2.50 | −1.64 −1.12 1.52 | 0.14 | 0.02 |
| Se59 | 2.51 | 1.72 1.00 −1.53 | 0.21 | 0.02 |
| Se47 | 2.79 | −1.90 1.54 −1.34 | 0.08 | 0.01 |
| Mn35 | 2.91 | 0.05 2.91 −0.12 | 0.33 | −4.43 |
| Mn39 | 2.96 | 0.11 −2.95 0.15 | 0.38 | −4.43 |
| Se45 | 2.98 | 2.07 −1.67 1.33 | 0.07 | 0.02 |
| Mn30 | 3.61 | −3.61 −0.04 0.08 | 0.14 | 4.46 |
| Mn38 | 3.70 | 3.69 0.05 0.00 | 0.07 | 4.46 |
| Mn25 | 3.94 | 1.34 −0.72 3.64 | 0.16 | 4.52 |
| Se57 | 4.03 | −3.03 −1.67 −2.06 | 0.09 | 0.00 |
| Ti17 | 4.03 | −1.61 0.13 −3.70 | 0.06 | −0.01 |

VASP's levels round the last filled one were these, in eV.

```
 spin component 1
 k-point     1 :       0.2300    0.2280    0.2500
  band No.  band energies     occupation
    291       3.5140      1.00000
    292       3.5477      1.00000
    293       3.7481      1.00000
    294       3.8661      1.00000
    295       3.9430      1.00000
    296       4.0048      1.00000
    297       5.0274      0.00000
    298       5.0933      0.00000
    299       5.1683      0.00000
    300       5.1750      0.00000
    301       5.2755      0.00000
    302       5.3051      0.00000
 spin component 2
 k-point     1 :       0.2300    0.2280    0.2500
  band No.  band energies     occupation
    286       3.4014      1.00000
    287       3.4945      1.00000
    288       3.6632      1.00000
    289       3.7555      1.00000
    290       3.8435      1.00000
    291       3.9470      1.00000
    292       4.8176      0.00000
    293       5.0383      0.00000
    294       5.0646      0.00000
    295       5.1886      0.00000
    296       5.1983      0.00000
    297       5.2640      0.00000
```

The mean potential at the atoms differs from the perfect cell's so that −0.125 eV is added to each, and the perfect cell's highest filled level, 3.838 eV, is taken away. The shares are from VASP's projections on the atoms.

| Spin | Band | Level (eV) | Filling | Atoms spanned | Largest shares |
|---|---|---|---|---|---|
| up | 296 | 0.04 | 1.00 | 29 | Se56 7%, Se72 7%, Se48 6% |
| up | 297 | 1.06 | 0.00 | 21.5 | Se70 10%, Se59 9%, Se68 7% |
| down | 291 | −0.02 | 1.00 | 15.2 | Se54 15%, Se43 12%, Mn27 11% |
| down | 292 | 0.86 | 0.00 | 10 | Mn41 23%, Se49 14%, Se48 11% |

VASP's potentials at the atoms were these, in eV.

```
       1 -75.0892       2 -75.1928       3 -75.3137       4 -75.2859       5 -75.0650
       6 -75.0679       7 -75.2558       8 -75.4080       9 -75.1317      10 -75.1302
      11 -75.2648      12 -75.2414      13 -75.1156      14 -75.1179      15 -75.2626
      16 -75.2372      17 -58.8319      18 -58.7428      19 -58.7548      20 -58.7317
      21 -58.7431      22 -58.7877      23 -58.7565      24 -58.8235      25 -75.7467
      26 -75.6960      27 -75.6220      28 -75.6720      29 -75.7031      30 -75.7825
      31 -75.6426      32 -75.6729      33 -75.6838      34 -75.7346      35 -76.1118
      36 -75.8458      37 -75.7031      38 -75.7626      39 -76.0938      40 -75.7007
      41 -76.6402      42 -59.1574      43 -58.5687      44 -58.7789      45 -58.8364
      46 -58.3766      47 -58.9480      48 -58.4884      49 -58.7996      50 -58.6688
      51 -58.6262      52 -58.5927      53 -58.5871      54 -58.3145      55 -58.7053
      56 -58.4012      57 -58.7015      58 -58.6168      59 -59.1419      60 -58.6492
      61 -58.6084      62 -58.4800      63 -58.5789      64 -58.4522      65 -58.6588
      66 -58.7529      67 -58.6894      68 -59.0719      69 -58.6733      70 -58.9675
      71 -58.6046      72 -58.3603      73 -58.6357
```

The point-charge model gives +0.510 eV for the images. Beyond 5.37 Å the 40 far atoms' potentials differ from the model's by −0.111 V, with a scatter of 0.039 V. So E_corr = 0.510 − (+2)(−0.111) = +0.733 eV.

E_defect − E_perfect = −991.2588 − (−969.4426) = −21.816 eV.

With the second sampling of k the same atoms gave this.

```
   1 F= -.99146460E+03 E0= -.99146460E+03  d E =-.204873E-54  mag=     4.9999
```

There the difference is −991.4646 − (−969.6592) = −21.805 eV. The error bar is √(0.011² + 0.077² + 0.002²), which is rounded to 0.08 eV.

Against the pure elements, with E_F = 0, E_f = −21.816 + (0.733) − (−12.903) + (+2)(3.887) = −0.41 ± 0.08 eV. It becomes −0.41 − (−2.70) = 2.29 eV when O-rich and −0.41 − (−2.70) = 2.29 eV when O-poor.

##### Its transition levels

Only charge +2 counts as a state of its own, so no level is found.

#### The Mn-on-Ti antisite, on site Ti1

##### Charge 0

VASP printed this energy after each step of the relaxation, in eV, and then these last iterations.

```
   1 F= -.96543498E+03 E0= -.96543498E+03  d E =-.190986E-11  mag=    -2.9998
   1 F= -.96603162E+03 E0= -.96603162E+03  d E =-.966032E+03  mag=    -3.0000
   2 F= -.96630729E+03 E0= -.96630729E+03  d E =-.966307E+03  mag=    -3.0000
   3 F= -.96644456E+03 E0= -.96644452E+03  d E =-.966445E+03  mag=    -3.0017
   4 F= -.96649214E+03 E0= -.96649135E+03  d E =-.966492E+03  mag=    -3.0469
   5 F= -.96652487E+03 E0= -.96652167E+03  d E =-.966525E+03  mag=    -3.2888
   6 F= -.96655422E+03 E0= -.96654858E+03  d E =-.966554E+03  mag=    -4.0016
   7 F= -.96657087E+03 E0= -.96657080E+03  d E =-.966571E+03  mag=    -4.9919
   8 F= -.96662748E+03 E0= -.96662711E+03  d E =-.966627E+03  mag=    -4.9807
   9 F= -.96666416E+03 E0= -.96666414E+03  d E =-.966664E+03  mag=    -4.9956
  10 F= -.96670042E+03 E0= -.96670041E+03  d E =-.966700E+03  mag=    -5.0030
  11 F= -.96671378E+03 E0= -.96671378E+03  d E =-.966714E+03  mag=    -5.0007
  12 F= -.96672324E+03 E0= -.96672322E+03  d E =-.966723E+03  mag=    -5.0001
  13 F= -.96672499E+03 E0= -.96672494E+03  d E =-.966725E+03  mag=    -4.9956
  14 F= -.96672366E+03 E0= -.96672360E+03  d E =-.966724E+03  mag=    -4.9989
  15 F= -.96672693E+03 E0= -.96672687E+03  d E =-.966727E+03  mag=    -4.9966
  16 F= -.96672645E+03 E0= -.96672642E+03  d E =-.966726E+03  mag=    -4.9988
  17 F= -.96672828E+03 E0= -.96672824E+03  d E =-.966728E+03  mag=    -4.9974
   1 F= -.96672812E+03 E0= -.96672807E+03  d E =-.959672E-04  mag=    -4.9979

       N       E                     dE             d eps       ncg     rms          rms(c)
...
DAV:   3    -0.966816471892E+03    0.18787E+00   -0.21501E-01  1736   0.236E+00    0.189E+00
DAV:   4    -0.966724740172E+03    0.91732E-01   -0.33753E-01  1552   0.244E+00    0.932E-01
DAV:   5    -0.966729731785E+03   -0.49916E-02   -0.94204E-02  1328   0.846E-01    0.762E-01
DAV:   6    -0.966728147058E+03    0.15847E-02   -0.19023E-02  1568   0.358E-01    0.470E-01
DAV:   7    -0.966728064744E+03    0.82314E-04   -0.44691E-03  1440   0.177E-01    0.332E-01
DAV:   8    -0.966728121686E+03   -0.56942E-04   -0.13756E-03  1312   0.103E-01
   1 F= -.96672812E+03 E0= -.96672807E+03  d E =-.959672E-04  mag=    -4.9979

  free  energy   TOTEN  =      -966.72812169 eV
  energy  without entropy=     -966.72802572  energy(sigma->0) =     -966.72807370
```

It started from PET-MAD's structure, slightly shaken. In 19 steps F fell by 1.29 eV, E0 ended at −966.7281 eV, and the largest force ended at 0.033 eV/Å. The cell's moment is −5.00 μB, against 0.00 without the defect. The relaxation and the second sampling of k took 72 min of wall time on 16 CPU cores.

Its atoms are O 1 to 16, Ti 17 to 23, Mn 24 to 40 and Se 41 to 72. These are the relaxed atoms nearest to the defect, and any others that moved far, with the moments that VASP found in their spheres.

| Atom | From the defect (Å) | Offset x, y, z (Å) | Moved (Å) | Moment (μB) |
|---|---|---|---|---|
| Mn24 (the defect's) | 0.00 | 0.00 0.00 0.00 | 0.20 | −4.25 |
| O2 | 1.96 | −1.84 0.43 −0.53 | 0.12 | 0.00 |
| O8 | 2.00 | 0.15 −1.37 −1.44 | 0.19 | 0.01 |
| O11 | 2.12 | 1.60 1.23 −0.66 | 0.43 | −0.05 |
| Se46 | 2.62 | −0.35 1.44 2.16 | 0.08 | 0.04 |
| Se69 | 2.68 | 1.81 −1.17 1.59 | 0.12 | 0.07 |
| Se56 | 2.93 | −1.59 −1.96 1.48 | 0.08 | −0.05 |
| Mn29 | 3.11 | −2.24 −0.84 −1.99 | 0.30 | 4.51 |
| Ti23 | 3.48 | 1.37 −2.58 −1.89 | 0.19 | 0.00 |
| Ti21 | 3.53 | 1.64 2.47 −1.91 | 0.13 | 0.01 |
| Mn28 | 3.65 | −3.19 1.78 −0.02 | 0.04 | −4.46 |
| Se47 | 3.76 | −0.38 1.39 −3.48 | 0.13 | −0.01 |
| Se58 | 3.93 | 3.13 0.64 2.30 | 0.14 | 0.01 |
| Se48 | 3.94 | −1.58 3.32 1.42 | 0.04 | −0.01 |

VASP's levels round the last filled one were these, in eV.

```
 spin component 1
 k-point     1 :       0.2300    0.2280    0.2500
  band No.  band energies     occupation
    282       3.3233      1.00000
    283       3.3432      1.00000
    284       3.3815      1.00000
    285       3.5767      1.00000
    286       3.7164      1.00000
    287       3.7787      1.00000
    288       3.8935      0.00101
    289       5.0334      0.00000
    290       5.1046      0.00000
    291       5.1509      0.00000
    292       5.1711      0.00000
    293       5.2201      0.00000
 spin component 2
 k-point     1 :       0.2300    0.2280    0.2500
  band No.  band energies     occupation
    287       3.3740      1.00000
    288       3.5026      1.00000
    289       3.6358      1.00000
    290       3.6727      1.00000
    291       3.7405      1.00000
    292       3.8061      0.99899
    293       4.1881      0.00000
    294       5.0089      0.00000
    295       5.0912      0.00000
    296       5.1787      0.00000
    297       5.2332      0.00000
    298       5.2692      0.00000
```

The mean potential at the atoms differs from the perfect cell's so that −0.012 eV is added to each, and the perfect cell's highest filled level, 3.838 eV, is taken away. The shares are from VASP's projections on the atoms.

| Spin | Band | Level (eV) | Filling | Atoms spanned | Largest shares |
|---|---|---|---|---|---|
| up | 287 | −0.07 | 1.00 | 28.1 | Se47 9%, Se44 6%, Se52 5% |
| up | 288 | 0.04 | 0.00 | 25.9 | Se63 9%, Se60 6%, Mn34 6% |
| down | 292 | −0.04 | 1.00 | 21.3 | Se69 11%, Se58 10%, Mn35 9% |
| down | 293 | 0.34 | 0.00 | 9.8 | Mn24 26%, Se69 12%, Se46 8% |

The defect, or an ion beside it, has taken one or more electrons from the host, each of which leaves a hole. The orbital that holds the hole, or part of it, spans 25.9 atoms and lies near the valence band's edge, so the hole has gone to the band. From this start the defect doesn't localise that carrier, so this isn't counted as a charge state of its own. The carrier is taken as free, which leaves out any weaker binding.

##### Charge −1

VASP printed this energy after each step of the relaxation, in eV, and then these last iterations.

```
   1 F= -.96238786E+03 E0= -.96238786E+03  d E =-.799551E-16  mag=    -3.9998
   1 F= -.96263873E+03 E0= -.96263873E+03  d E =-.962639E+03  mag=    -4.0067
   2 F= -.96272926E+03 E0= -.96272926E+03  d E =-.962729E+03  mag=    -3.9988
   3 F= -.96277163E+03 E0= -.96277163E+03  d E =-.962772E+03  mag=    -3.9980
   4 F= -.96280121E+03 E0= -.96280121E+03  d E =-.962801E+03  mag=    -3.9994
   5 F= -.96281901E+03 E0= -.96281901E+03  d E =-.962819E+03  mag=    -3.9983
   6 F= -.96283328E+03 E0= -.96283328E+03  d E =-.962833E+03  mag=    -3.9983
   7 F= -.96284517E+03 E0= -.96284517E+03  d E =-.962845E+03  mag=    -3.9996
   8 F= -.96284954E+03 E0= -.96284954E+03  d E =-.962850E+03  mag=    -4.0002
   9 F= -.96284970E+03 E0= -.96284970E+03  d E =-.962850E+03  mag=    -4.0012
  10 F= -.96285227E+03 E0= -.96285227E+03  d E =-.962852E+03  mag=    -3.9997
  11 F= -.96284905E+03 E0= -.96284905E+03  d E =-.962849E+03  mag=    -4.0002
  12 F= -.96285314E+03 E0= -.96285314E+03  d E =-.962853E+03  mag=    -3.9998
  13 F= -.96285014E+03 E0= -.96285014E+03  d E =-.962850E+03  mag=    -4.0003
  14 F= -.96285345E+03 E0= -.96285345E+03  d E =-.962853E+03  mag=    -4.0000
  15 F= -.96284836E+03 E0= -.96284836E+03  d E =-.962848E+03  mag=    -4.0000
   1 F= -.96284837E+03 E0= -.96284837E+03  d E =-.439869E-20  mag=    -4.0000

       N       E                     dE             d eps       ncg     rms          rms(c)
DAV:   1    -0.962848532547E+03   -0.96285E+03   -0.19975E-03  1696   0.117E-01    0.914E-02
DAV:   2    -0.962848405279E+03    0.12727E-03   -0.79900E-04  1128   0.745E-02    0.612E-02
DAV:   3    -0.962848378183E+03    0.27096E-04   -0.70527E-04  1144   0.488E-02    0.232E-02
DAV:   4    -0.962848368487E+03    0.96961E-05   -0.89252E-05   656   0.233E-02
   1 F= -.96284837E+03 E0= -.96284837E+03  d E =-.439869E-20  mag=    -4.0000

  free  energy   TOTEN  =      -962.84836849 eV
  energy  without entropy=     -962.84836849  energy(sigma->0) =     -962.84836849
```

It has 1 electron more than the nominal charges would give. It started from the perfect crystal's positions, with the bonds round one or two ions bent to hold the extra charge, slightly shaken. In 17 steps F fell by 0.46 eV, E0 ended at −962.8484 eV, and the largest force ended at 0.120 eV/Å. The cell's moment is −4.00 μB, against 0.00 without the defect. The relaxation and the second sampling of k took 30 min of wall time on 16 CPU cores.

Its atoms are O 1 to 16, Ti 17 to 23, Mn 24 to 40 and Se 41 to 72. These are the relaxed atoms nearest to the defect, and any others that moved far, with the moments that VASP found in their spheres.

| Atom | From the defect (Å) | Offset x, y, z (Å) | Moved (Å) | Moment (μB) |
|---|---|---|---|---|
| Mn24 (the defect's) | 0.00 | 0.00 0.00 0.00 | 0.20 | −4.23 |
| O2 | 1.96 | −1.84 0.43 −0.54 | 0.13 | 0.00 |
| O8 | 1.99 | 0.19 −1.36 −1.44 | 0.18 | 0.01 |
| O11 | 2.13 | 1.62 1.21 −0.67 | 0.44 | −0.05 |
| Se46 | 2.60 | −0.32 1.43 2.14 | 0.07 | 0.06 |
| Se69 | 2.68 | 1.82 −1.16 1.59 | 0.13 | 0.07 |
| Se56 | 2.89 | −1.56 −1.96 1.44 | 0.06 | −0.01 |
| Mn29 | 3.13 | −2.27 −0.86 −1.98 | 0.27 | 4.52 |
| Ti23 | 3.49 | 1.38 −2.58 −1.91 | 0.19 | 0.00 |
| Ti21 | 3.53 | 1.64 2.46 −1.92 | 0.12 | 0.01 |
| Mn28 | 3.64 | −3.18 1.78 −0.02 | 0.04 | −4.46 |
| Se47 | 3.77 | −0.36 1.40 −3.49 | 0.12 | 0.03 |
| Se48 | 3.93 | −1.56 3.32 1.41 | 0.03 | 0.01 |
| Se58 | 3.95 | 3.14 0.64 2.30 | 0.14 | 0.00 |

VASP's levels round the last filled one were these, in eV.

```
 spin component 1
 k-point     1 :       0.2300    0.2280    0.2500
  band No.  band energies     occupation
    283       3.3434      1.00000
    284       3.3665      1.00000
    285       3.5687      1.00000
    286       3.7196      1.00000
    287       3.7609      1.00000
    288       3.8551      1.00000
    289       5.0215      0.00000
    290       5.0859      0.00000
    291       5.1352      0.00000
    292       5.1624      0.00000
    293       5.2094      0.00000
    294       5.2756      0.00000
 spin component 2
 k-point     1 :       0.2300    0.2280    0.2500
  band No.  band energies     occupation
    287       3.3935      1.00000
    288       3.4957      1.00000
    289       3.6403      1.00000
    290       3.6902      1.00000
    291       3.7372      1.00000
    292       3.7905      1.00000
    293       4.2048      0.00000
    294       5.0066      0.00000
    295       5.0908      0.00000
    296       5.1833      0.00000
    297       5.2408      0.00000
    298       5.2690      0.00000
```

The mean potential at the atoms differs from the perfect cell's so that −0.036 eV is added to each, and the perfect cell's highest filled level, 3.838 eV, is taken away. The shares are from VASP's projections on the atoms.

| Spin | Band | Level (eV) | Filling | Atoms spanned | Largest shares |
|---|---|---|---|---|---|
| up | 288 | −0.02 | 1.00 | 25.3 | Se63 10%, Se60 6%, Mn34 6% |
| up | 289 | 1.15 | 0.00 | 8.9 | Ti20 22%, Ti17 16%, Ti19 16% |
| down | 292 | −0.08 | 1.00 | 20.7 | Se69 11%, Se58 11%, Mn35 8% |
| down | 293 | 0.33 | 0.00 | 9.4 | Mn24 27%, Se69 12%, Se46 8% |

VASP's potentials at the atoms were these, in eV.

```
       1 -75.2710       2 -74.3592       3 -75.4400       4 -75.3277       5 -75.2103
       6 -75.2628       7 -75.4183       8 -74.9711       9 -74.9876      10 -75.2496
      11 -74.9103      12 -75.4212      13 -75.0982      14 -75.2884      15 -75.3111
      16 -75.4193      17 -58.9334      18 -58.8901      19 -58.9292      20 -58.9441
      21 -58.5840      22 -58.9204      23 -58.6604      24 -76.0706      25 -75.9068
      26 -75.9775      27 -75.9300      28 -75.7204      29 -75.6066      30 -75.9595
      31 -75.9125      32 -75.8414      33 -75.7577      34 -75.9070      35 -76.0101
      36 -75.6538      37 -75.8824      38 -75.9549      39 -76.0541      40 -75.9868
      41 -58.8708      42 -58.9017      43 -58.7619      44 -58.8796      45 -58.6611
      46 -59.0761      47 -58.5819      48 -58.8934      49 -58.8620      50 -58.8221
      51 -58.8571      52 -58.8046      53 -58.6428      54 -58.8239      55 -58.6370
      56 -58.6498      57 -58.8012      58 -58.8700      59 -58.8562      60 -58.8328
      61 -58.5897      62 -58.8880      63 -58.5908      64 -58.7374      65 -58.9237
      66 -58.9550      67 -58.7771      68 -58.9276      69 -58.7304      70 -58.8915
      71 -58.6209      72 -58.8871
```

The point-charge model gives +0.128 eV for the images. Beyond 5.37 Å the 33 far atoms' potentials differ from the model's by −0.027 V, with a scatter of 0.057 V. So E_corr = 0.128 − (−1)(−0.027) = +0.101 eV.

E_defect − E_perfect = −962.8484 − (−969.4426) = 6.594 eV.

With the second sampling of k the same atoms gave this.

```
   1 F= -.96304660E+03 E0= -.96304660E+03  d E =-.295633E-30  mag=    -3.9999
```

There the difference is −963.0466 − (−969.6592) = 6.613 eV. The error bar is √(0.018² + 0.057² + 0.011²), which is rounded to 0.06 eV.

Against the pure elements, with E_F = 0, E_f = 6.594 + (0.101) + (−12.696) − (−12.903) + (−1)(3.887) = 3.02 ± 0.06 eV. It becomes 3.02 + (−4.84) − (−2.70) = 0.87 eV when O-rich and 3.02 + (−3.79) − (−2.70) = 1.93 eV when O-poor.

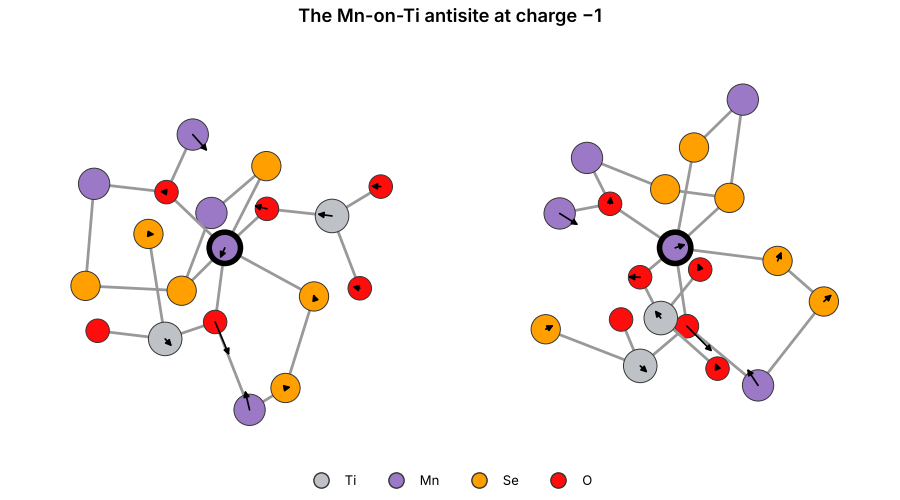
The relaxed atoms within 4.2 Å of the Mn-on-Ti antisite at charge −1, in two views. The defect's own atom has a thick black ring. An arrow starts at an atom's new place and shows the move that brought it there, 2 times enlarged, where that is over 0.1 Å.

##### Its transition levels

Only charge −1 counts as a state of its own, so no level is found.

#### The Se vacancy, on site Se1

##### Charge +2, from Se4

VASP printed this energy after each step of the relaxation, in eV, and then these last iterations.

```
   1 F= -.96134421E+03 E0= -.96134293E+03  d E =-.255828E-02  mag=    -1.9479
   1 F= -.96178807E+03 E0= -.96178778E+03  d E =-.961788E+03  mag=    -1.9930
   2 F= -.96199569E+03 E0= -.96199567E+03  d E =-.961996E+03  mag=    -2.0072
   3 F= -.96203188E+03 E0= -.96203186E+03  d E =-.962032E+03  mag=    -1.9994
   4 F= -.96205280E+03 E0= -.96205276E+03  d E =-.962053E+03  mag=    -1.9968
   5 F= -.96205977E+03 E0= -.96205972E+03  d E =-.962060E+03  mag=    -1.9975
   6 F= -.96206554E+03 E0= -.96206549E+03  d E =-.962066E+03  mag=    -1.9996
   7 F= -.96206432E+03 E0= -.96206428E+03  d E =-.962064E+03  mag=    -2.0003
   8 F= -.96206527E+03 E0= -.96206522E+03  d E =-.962065E+03  mag=    -1.9985
   9 F= -.96206340E+03 E0= -.96206335E+03  d E =-.962063E+03  mag=    -1.9990
  10 F= -.96206867E+03 E0= -.96206861E+03  d E =-.962069E+03  mag=    -2.0008
  11 F= -.96206899E+03 E0= -.96206893E+03  d E =-.962069E+03  mag=    -1.9971
  12 F= -.96206813E+03 E0= -.96206807E+03  d E =-.962068E+03  mag=    -2.0001
  13 F= -.96206580E+03 E0= -.96206574E+03  d E =-.962066E+03  mag=    -2.0016
   1 F= -.96206755E+03 E0= -.96206749E+03  d E =-.109300E-03  mag=    -1.9997

       N       E                     dE             d eps       ncg     rms          rms(c)
...
DAV:   4    -0.962064247201E+03    0.11089E+00   -0.38732E-01  1552   0.275E+00    0.111E+00
DAV:   5    -0.962068199243E+03   -0.39520E-02   -0.10378E-01  1312   0.933E-01    0.831E-01
DAV:   6    -0.962066961583E+03    0.12377E-02   -0.19950E-02  1496   0.402E-01    0.515E-01
DAV:   7    -0.962067239536E+03   -0.27795E-03   -0.44741E-03  1408   0.193E-01    0.348E-01
DAV:   8    -0.962067445479E+03   -0.20594E-03   -0.17514E-03  1384   0.115E-01    0.190E-01
DAV:   9    -0.962067547755E+03   -0.10228E-03   -0.55604E-04   912   0.732E-02
   1 F= -.96206755E+03 E0= -.96206749E+03  d E =-.109300E-03  mag=    -1.9997

  free  energy   TOTEN  =      -962.06754775 eV
  energy  without entropy=     -962.06743845  energy(sigma->0) =     -962.06749310
```

It started from the perfect crystal's positions, slightly shaken. In 15 steps F fell by 0.72 eV, E0 ended at −962.0675 eV, and the largest force ended at 0.060 eV/Å. The cell's moment is −2.00 μB, against 0.00 without the defect. The relaxation and the second sampling of k took 52 min of wall time on 16 CPU cores.

Its atoms are O 1 to 16, Ti 17 to 24, Mn 25 to 40 and Se 41 to 71. These are the relaxed atoms nearest to the defect, and any others that moved far, with the moments that VASP found in their spheres.

| Atom | From the defect (Å) | Offset x, y, z (Å) | Moved (Å) | Moment (μB) |
|---|---|---|---|---|
| Se65 | 1.79 | 0.99 1.33 0.67 | 0.60 | −0.05 |
| Mn27 | 2.71 | −0.23 −1.70 2.10 | 0.08 | −4.49 |
| Ti19 | 2.87 | −2.04 1.13 −1.66 | 0.16 | −0.02 |
| O12 | 3.16 | −1.56 −0.24 −2.74 | 0.11 | 0.01 |
| O15 | 3.27 | −0.75 2.34 −2.16 | 0.11 | −0.02 |
| O1 | 3.34 | 1.36 −1.01 −2.88 | 0.10 | 0.00 |
| Se53 | 3.43 | −2.23 2.51 0.72 | 0.07 | −0.07 |
| Se63 | 3.44 | −3.37 −0.69 −0.02 | 0.09 | −0.01 |
| Se61 | 3.47 | −2.18 −2.63 0.66 | 0.06 | −0.01 |
| Mn28 | 3.57 | 2.24 −2.29 −1.58 | 0.13 | −4.50 |
| Se42 | 3.60 | 1.31 −3.29 0.64 | 0.08 | −0.01 |
| Mn40 | 3.64 | 1.96 2.79 −1.30 | 0.30 | −4.55 |
| Ti18 | 3.71 | −0.35 −1.48 −3.38 | 0.08 | 0.03 |
| O3 | 3.72 | −0.72 −2.87 −2.25 | 0.06 | −0.01 |
| Mn39 | 3.89 | −0.05 3.34 1.99 | 0.32 | −4.49 |

VASP's levels round the last filled one were these, in eV.

```
 spin component 1
 k-point     1 :       0.2300    0.2280    0.2500
  band No.  band energies     occupation
    278       3.0583      1.00000
    279       3.1952      1.00000
    280       3.2476      1.00000
    281       3.2929      1.00000
    282       3.4506      1.00000
    283       3.6186      0.99901
    284       3.7055      0.00114
    285       3.7467      0.00000
    286       4.8157      0.00000
    287       4.9230      0.00000
    288       4.9509      0.00000
    289       4.9939      0.00000
 spin component 2
 k-point     1 :       0.2300    0.2280    0.2500
  band No.  band energies     occupation
    280       3.1803      1.00000
    281       3.2630      1.00000
    282       3.4198      1.00000
    283       3.4681      1.00000
    284       3.5431      1.00000
    285       3.6112      0.99985
    286       4.7714      0.00000
    287       4.8737      0.00000
    288       4.9208      0.00000
    289       4.9937      0.00000
    290       5.0418      0.00000
    291       5.0650      0.00000
```

The mean potential at the atoms differs from the perfect cell's so that +0.194 eV is added to each, and the perfect cell's highest filled level, 3.838 eV, is taken away. The shares are from VASP's projections on the atoms.

| Spin | Band | Level (eV) | Filling | Atoms spanned | Largest shares |
|---|---|---|---|---|---|
| up | 283 | −0.03 | 1.00 | 29.8 | Mn30 7%, Mn38 6%, Se59 6% |
| up | 284 | 0.06 | 0.00 | 25.7 | Mn26 9%, Se51 7%, Mn34 6% |
| up | 285 | 0.10 | 0.00 | 29.3 | Se46 7%, Se70 7%, Se54 6% |
| down | 285 | −0.03 | 1.00 | 19.5 | Se60 12%, Mn35 9%, Se68 7% |
| down | 286 | 1.13 | 0.00 | 11.6 | Ti19 20%, Ti18 15%, Ti21 9% |

The defect, or an ion beside it, has taken one or more electrons from the host, each of which leaves a hole. The orbital that holds the hole, or part of it, spans 25.7 atoms and lies near the valence band's edge, so the hole has gone to the band. From this start the defect doesn't localise that carrier, so this isn't counted as a charge state of its own. The carrier is taken as free, which leaves out any weaker binding.

##### Charge +2, another start

VASP printed this energy after each step of the relaxation, in eV, and then these last iterations.

```
   1 F= -.96083295E+03 E0= -.96082908E+03  d E =-.773683E-02  mag=    -0.3830
   1 F= -.96129326E+03 E0= -.96128784E+03  d E =-.961293E+03  mag=    -0.7980
   2 F= -.96155707E+03 E0= -.96155148E+03  d E =-.961557E+03  mag=    -1.0990
   3 F= -.96162023E+03 E0= -.96161491E+03  d E =-.961620E+03  mag=    -1.2681
   4 F= -.96164472E+03 E0= -.96163955E+03  d E =-.961645E+03  mag=    -1.3222
   5 F= -.96166105E+03 E0= -.96165587E+03  d E =-.961661E+03  mag=    -1.3238
   6 F= -.96166696E+03 E0= -.96166173E+03  d E =-.961667E+03  mag=    -1.3128
   7 F= -.96166682E+03 E0= -.96166153E+03  d E =-.961667E+03  mag=    -1.2775
   8 F= -.96167090E+03 E0= -.96166559E+03  d E =-.961671E+03  mag=    -1.2733
   9 F= -.96163642E+03 E0= -.96163090E+03  d E =-.961636E+03  mag=    -1.1667
  10 F= -.96167144E+03 E0= -.96166602E+03  d E =-.961671E+03  mag=    -1.2236
  11 F= -.96167220E+03 E0= -.96166678E+03  d E =-.961672E+03  mag=    -1.2269
  12 F= -.96166958E+03 E0= -.96166422E+03  d E =-.961670E+03  mag=    -1.2456
  13 F= -.96167278E+03 E0= -.96166739E+03  d E =-.961673E+03  mag=    -1.2363
   1 F= -.96167276E+03 E0= -.96166736E+03  d E =-.107972E-01  mag=    -1.2372

       N       E                     dE             d eps       ncg     rms          rms(c)
DAV:   1    -0.961672839617E+03   -0.96167E+03   -0.82613E-04  1192   0.821E-02    0.981E-02
DAV:   2    -0.961672761040E+03    0.78577E-04   -0.33019E-04   784   0.685E-02    0.524E-02
DAV:   3    -0.961672753317E+03    0.77231E-05   -0.22677E-04   696   0.307E-02    0.402E-02
DAV:   4    -0.961672756765E+03   -0.34479E-05   -0.73202E-05   632   0.254E-02
   1 F= -.96167276E+03 E0= -.96166736E+03  d E =-.107972E-01  mag=    -1.2372

  free  energy   TOTEN  =      -961.67275676 eV
  energy  without entropy=     -961.66195957  energy(sigma->0) =     -961.66735817
```

It started from the perfect crystal's positions, slightly shaken. In 15 steps F fell by 0.84 eV, E0 ended at −961.6674 eV, and the largest force ended at 0.072 eV/Å. The cell's moment is −1.23 μB, against 0.00 without the defect. The relaxation and the second sampling of k took 36 min of wall time on 16 CPU cores.

Its atoms are O 1 to 16, Ti 17 to 24, Mn 25 to 40 and Se 41 to 71. These are the relaxed atoms nearest to the defect, and any others that moved far, with the moments that VASP found in their spheres.

| Atom | From the defect (Å) | Offset x, y, z (Å) | Moved (Å) | Moment (μB) |
|---|---|---|---|---|
| Se66 | 1.82 | 0.67 1.61 0.51 | 0.65 | −0.03 |
| Mn30 | 2.54 | −1.75 1.13 −1.46 | 0.21 | 4.47 |
| Mn39 | 2.80 | 1.70 −1.67 −1.47 | 0.14 | −4.48 |
| Ti18 | 2.86 | −0.36 −1.56 2.37 | 0.13 | 0.03 |
| O12 | 3.19 | −1.53 −0.19 2.79 | 0.10 | 0.01 |
| O1 | 3.22 | 1.38 −1.04 2.71 | 0.08 | 0.00 |
| Mn25 | 3.26 | 2.48 0.57 2.04 | 0.35 | 4.50 |
| Se59 | 3.36 | −3.32 −0.56 −0.10 | 0.20 | −0.04 |
| Se62 | 3.38 | −2.20 −2.48 0.64 | 0.01 | −0.03 |
| Se42 | 3.48 | 1.16 −3.20 0.74 | 0.07 | 0.00 |
| Se54 | 3.55 | −2.15 2.77 0.57 | 0.11 | −0.09 |
| Se43 | 3.65 | 3.60 −0.60 −0.04 | 0.07 | −0.02 |
| Se53 | 3.85 | −0.33 −2.59 −2.83 | 0.04 | −0.03 |
| Se55 | 3.88 | −1.49 −0.64 −3.53 | 0.07 | −0.03 |

VASP's levels round the last filled one were these, in eV.

```
 spin component 1
 k-point     1 :       0.2300    0.2280    0.2500
  band No.  band energies     occupation
    278       3.0803      1.00000
    279       3.1473      1.00000
    280       3.1959      1.00000
    281       3.2908      1.00000
    282       3.3876      1.00000
    283       3.5342      1.00000
    284       3.6772      0.38326
    285       3.7740      0.00000
    286       4.8469      0.00000
    287       4.9325      0.00000
    288       4.9656      0.00000
    289       5.0051      0.00000
 spin component 2
 k-point     1 :       0.2300    0.2280    0.2500
  band No.  band energies     occupation
    280       3.1866      1.00000
    281       3.3374      1.00000
    282       3.3879      1.00000
    283       3.4543      1.00000
    284       3.5534      1.00000
    285       3.6688      0.61674
    286       4.8176      0.00000
    287       4.9168      0.00000
    288       4.9425      0.00000
    289       5.0286      0.00000
    290       5.0592      0.00000
    291       5.1011      0.00000
```

The mean potential at the atoms differs from the perfect cell's so that +0.193 eV is added to each, and the perfect cell's highest filled level, 3.838 eV, is taken away. The shares are from VASP's projections on the atoms.

| Spin | Band | Level (eV) | Filling | Atoms spanned | Largest shares |
|---|---|---|---|---|---|
| up | 283 | −0.11 | 1.00 | 25.9 | Mn38 11%, Se57 7%, Se43 6% |
| up | 284 | 0.03 | 0.38 | 24.1 | Se70 10%, Se67 9%, Mn34 8% |
| up | 285 | 0.13 | 0.00 | 24 | Se54 11%, Se46 8%, Se51 7% |
| down | 285 | 0.02 | 0.62 | 18.9 | Se60 13%, Se49 8%, Mn31 8% |
| down | 286 | 1.17 | 0.00 | 14.2 | Ti20 11%, Ti24 10%, Ti21 10% |

The defect, or an ion beside it, has taken one or more electrons from the host, each of which leaves a hole. The orbital that holds the hole, or part of it, spans 18.9 atoms and lies near the valence band's edge, so the hole has gone to the band. From this start the defect doesn't localise that carrier, so this isn't counted as a charge state of its own. The carrier is taken as free, which leaves out any weaker binding.

##### Charge +1

VASP printed this energy after each step of the relaxation, in eV, and then these last iterations.

```
   1 F= -.95718587E+03 E0= -.95718447E+03  d E =-.280752E-02  mag=    -0.9035
   1 F= -.95762792E+03 E0= -.95762785E+03  d E =-.957628E+03  mag=    -0.9986
   2 F= -.95788761E+03 E0= -.95788760E+03  d E =-.957888E+03  mag=    -1.0000
   3 F= -.95795162E+03 E0= -.95795161E+03  d E =-.957952E+03  mag=    -0.9999
   4 F= -.95797293E+03 E0= -.95797291E+03  d E =-.957973E+03  mag=    -1.0000
   5 F= -.95798643E+03 E0= -.95798639E+03  d E =-.957986E+03  mag=    -1.0000
   6 F= -.95799324E+03 E0= -.95799321E+03  d E =-.957993E+03  mag=    -1.0000
   7 F= -.95799488E+03 E0= -.95799486E+03  d E =-.957995E+03  mag=    -1.0000
   8 F= -.95798215E+03 E0= -.95798214E+03  d E =-.957982E+03  mag=    -1.0000
   9 F= -.95799780E+03 E0= -.95799778E+03  d E =-.957998E+03  mag=    -0.9999
  10 F= -.95799939E+03 E0= -.95799937E+03  d E =-.957999E+03  mag=    -1.0000
  11 F= -.95799842E+03 E0= -.95799840E+03  d E =-.957998E+03  mag=    -1.0000
  12 F= -.95800011E+03 E0= -.95800009E+03  d E =-.958000E+03  mag=    -1.0000
  13 F= -.95799955E+03 E0= -.95799954E+03  d E =-.958000E+03  mag=    -1.0000
  14 F= -.95800144E+03 E0= -.95800143E+03  d E =-.958001E+03  mag=    -1.0000
  15 F= -.95799648E+03 E0= -.95799647E+03  d E =-.957996E+03  mag=    -1.0000
  16 F= -.95800154E+03 E0= -.95800152E+03  d E =-.958002E+03  mag=    -1.0000
   1 F= -.95800151E+03 E0= -.95800150E+03  d E =-.281140E-04  mag=    -1.0000

       N       E                     dE             d eps       ncg     rms          rms(c)
DAV:   1    -0.958001592414E+03   -0.95800E+03   -0.10140E-03  1432   0.122E-01    0.538E-02
DAV:   2    -0.958001558176E+03    0.34238E-04   -0.40464E-04   888   0.648E-02    0.491E-02
DAV:   3    -0.958001528669E+03    0.29507E-04   -0.14218E-04   656   0.264E-02    0.314E-02
DAV:   4    -0.958001510101E+03    0.18568E-04   -0.12591E-04   636   0.314E-02
   1 F= -.95800151E+03 E0= -.95800150E+03  d E =-.281140E-04  mag=    -1.0000

  free  energy   TOTEN  =      -958.00151010 eV
  energy  without entropy=     -958.00148199  energy(sigma->0) =     -958.00149604
```

It started from the perfect crystal's positions, slightly shaken. In 18 steps F fell by 0.82 eV, E0 ended at −958.0015 eV, and the largest force ended at 0.049 eV/Å. The cell's moment is −1.00 μB, against 0.00 without the defect. The relaxation and the second sampling of k took 62 min of wall time on 16 CPU cores.

Its atoms are O 1 to 16, Ti 17 to 24, Mn 25 to 40 and Se 41 to 71. These are the relaxed atoms nearest to the defect, and any others that moved far, with the moments that VASP found in their spheres.

| Atom | From the defect (Å) | Offset x, y, z (Å) | Moved (Å) | Moment (μB) |
|---|---|---|---|---|
| Se66 | 1.80 | 0.67 1.59 0.51 | 0.67 | −0.03 |
| Mn30 | 2.56 | −1.78 1.14 −1.45 | 0.19 | 4.47 |
| Mn39 | 2.78 | 1.69 −1.65 −1.47 | 0.11 | −4.48 |
| Ti18 | 2.86 | −0.35 −1.56 2.37 | 0.13 | 0.03 |
| O12 | 3.20 | −1.52 −0.20 2.80 | 0.09 | 0.01 |
| O1 | 3.22 | 1.38 −1.04 2.72 | 0.08 | 0.00 |
| Mn25 | 3.26 | 2.48 0.58 2.04 | 0.35 | 4.50 |
| Se62 | 3.37 | −2.20 −2.48 0.64 | 0.02 | −0.01 |
| Se59 | 3.37 | −3.33 −0.55 −0.09 | 0.19 | −0.02 |
| Se42 | 3.47 | 1.16 −3.19 0.71 | 0.08 | 0.00 |
| Se54 | 3.56 | −2.16 2.77 0.59 | 0.09 | −0.07 |
| Se43 | 3.65 | 3.60 −0.60 −0.04 | 0.08 | −0.02 |
| Se53 | 3.85 | −0.31 −2.58 −2.84 | 0.03 | −0.01 |
| Se55 | 3.88 | −1.49 −0.63 −3.53 | 0.07 | −0.02 |

VASP's levels round the last filled one were these, in eV.

```
 spin component 1
 k-point     1 :       0.2300    0.2280    0.2500
  band No.  band energies     occupation
    279       3.1502      1.00000
    280       3.1900      1.00000
    281       3.2932      1.00000
    282       3.3981      1.00000
    283       3.5341      1.00000
    284       3.6562      0.99974
    285       3.7542      0.00027
    286       4.8370      0.00000
    287       4.9201      0.00000
    288       4.9463      0.00000
    289       4.9944      0.00000
    290       5.0220      0.00000
 spin component 2
 k-point     1 :       0.2300    0.2280    0.2500
  band No.  band energies     occupation
    280       3.2046      1.00000
    281       3.3337      1.00000
    282       3.3852      1.00000
    283       3.4694      1.00000
    284       3.5600      1.00000
    285       3.6434      0.99999
    286       4.8084      0.00000
    287       4.9123      0.00000
    288       4.9322      0.00000
    289       5.0202      0.00000
    290       5.0497      0.00000
    291       5.0918      0.00000
```

The mean potential at the atoms differs from the perfect cell's so that +0.168 eV is added to each, and the perfect cell's highest filled level, 3.838 eV, is taken away. The shares are from VASP's projections on the atoms.

| Spin | Band | Level (eV) | Filling | Atoms spanned | Largest shares |
|---|---|---|---|---|---|
| up | 284 | −0.01 | 1.00 | 25 | Se70 10%, Se67 8%, Mn34 7% |
| up | 285 | 0.08 | 0.00 | 25.4 | Se54 11%, Se46 7%, Se51 6% |
| down | 285 | −0.03 | 1.00 | 18.8 | Se60 13%, Se49 8%, Mn31 8% |
| down | 286 | 1.14 | 0.00 | 14.4 | Ti24 12%, Ti20 10%, Ti21 10% |

The defect, or an ion beside it, has taken one or more electrons from the host, each of which leaves a hole. The orbital that holds the hole, or part of it, spans 25.4 atoms and lies near the valence band's edge, so the hole has gone to the band. From this start the defect doesn't localise that carrier, so this isn't counted as a charge state of its own. The carrier is taken as free, which leaves out any weaker binding.

##### Charge 0, from Se4

VASP printed this energy after each step of the relaxation, in eV, and then these last iterations.

```
   1 F= -.95441447E+03 E0= -.95441447E+03  d E =-.270997E-36  mag=    -0.0011
   1 F= -.95460454E+03 E0= -.95460454E+03  d E =-.954605E+03  mag=    -0.0000
   2 F= -.95463950E+03 E0= -.95463950E+03  d E =-.954639E+03  mag=    -0.0000
   3 F= -.95465110E+03 E0= -.95465110E+03  d E =-.954651E+03  mag=     0.0000
   4 F= -.95465619E+03 E0= -.95465619E+03  d E =-.954656E+03  mag=     0.0000
   5 F= -.95465766E+03 E0= -.95465766E+03  d E =-.954658E+03  mag=     0.0000
   6 F= -.95465362E+03 E0= -.95465362E+03  d E =-.954654E+03  mag=     0.0000
   7 F= -.95466062E+03 E0= -.95466062E+03  d E =-.954661E+03  mag=     0.0000
   8 F= -.95466102E+03 E0= -.95466102E+03  d E =-.954661E+03  mag=     0.0000
   9 F= -.95466261E+03 E0= -.95466261E+03  d E =-.954663E+03  mag=     0.0000
  10 F= -.95463466E+03 E0= -.95463466E+03  d E =-.954635E+03  mag=    -0.0000
  11 F= -.95466248E+03 E0= -.95466248E+03  d E =-.954662E+03  mag=    -0.0000
  12 F= -.95466379E+03 E0= -.95466379E+03  d E =-.954664E+03  mag=     0.0000
  13 F= -.95464979E+03 E0= -.95464979E+03  d E =-.954650E+03  mag=     0.0000
  14 F= -.95466436E+03 E0= -.95466436E+03  d E =-.954664E+03  mag=    -0.0000
   1 F= -.95466435E+03 E0= -.95466435E+03  d E =-.359388E-31  mag=     0.0000

       N       E                     dE             d eps       ncg     rms          rms(c)
...
DAV:   5    -0.954663606178E+03   -0.14391E-01   -0.39275E-01  1384   0.150E+00    0.142E+00
DAV:   6    -0.954664078723E+03   -0.47255E-03   -0.34408E-02  1504   0.473E-01    0.941E-01
DAV:   7    -0.954664001948E+03    0.76775E-04   -0.11182E-02  1440   0.269E-01    0.551E-01
DAV:   8    -0.954664196403E+03   -0.19445E-03   -0.33618E-03  1504   0.155E-01    0.246E-01
DAV:   9    -0.954664394352E+03   -0.19795E-03   -0.19154E-03  1408   0.102E-01    0.117E-01
DAV:  10    -0.954664351412E+03    0.42940E-04   -0.43302E-04   896   0.645E-02
   1 F= -.95466435E+03 E0= -.95466435E+03  d E =-.359388E-31  mag=     0.0000

  free  energy   TOTEN  =      -954.66435141 eV
  energy  without entropy=     -954.66435141  energy(sigma->0) =     -954.66435141
```

It has 2 electrons more than the nominal charges would give. It started from PET-OMat's structure, slightly shaken. In 16 steps F fell by 0.25 eV, E0 ended at −954.6644 eV, and the largest force ended at 0.052 eV/Å. The cell's moment is 0.00 μB, against 0.00 without the defect. The relaxation and the second sampling of k took 77 min of wall time on 16 CPU cores.

Its atoms are O 1 to 16, Ti 17 to 24, Mn 25 to 40 and Se 41 to 71. These are the relaxed atoms nearest to the defect, and any others that moved far, with the moments that VASP found in their spheres.

| Atom | From the defect (Å) | Offset x, y, z (Å) | Moved (Å) | Moment (μB) |
|---|---|---|---|---|
| Se65 | 1.71 | 0.94 1.28 0.65 | 0.67 | 0.00 |
| Mn27 | 2.63 | −0.19 −1.63 2.06 | 0.09 | −4.49 |
| Ti19 | 2.87 | −2.04 1.15 −1.66 | 0.17 | −0.01 |
| O12 | 3.14 | −1.55 −0.25 −2.72 | 0.13 | 0.01 |
| O15 | 3.26 | −0.72 2.32 −2.17 | 0.08 | −0.01 |
| O1 | 3.34 | 1.36 −1.01 −2.88 | 0.09 | 0.00 |
| Se63 | 3.43 | −3.36 −0.68 −0.02 | 0.10 | 0.00 |
| Se53 | 3.44 | −2.23 2.53 0.66 | 0.02 | −0.01 |
| Se61 | 3.45 | −2.15 −2.63 0.63 | 0.09 | 0.00 |
| Mn28 | 3.57 | 2.25 −2.28 −1.59 | 0.15 | −4.49 |
| Se42 | 3.58 | 1.32 −3.27 0.62 | 0.11 | −0.01 |
| Mn40 | 3.59 | 1.92 2.74 −1.29 | 0.35 | −4.55 |
| Ti18 | 3.71 | −0.36 −1.49 −3.38 | 0.08 | 0.02 |
| O3 | 3.74 | −0.71 −2.89 −2.27 | 0.05 | −0.01 |
| Mn39 | 3.85 | −0.08 3.30 1.99 | 0.33 | −4.48 |

VASP's levels round the last filled one were these, in eV.

```
 spin component 1
 k-point     1 :       0.2300    0.2280    0.2500
  band No.  band energies     occupation
    280       3.2388      1.00000
    281       3.2833      1.00000
    282       3.4271      1.00000
    283       3.5992      1.00000
    284       3.6561      1.00000
    285       3.7031      1.00000
    286       4.7944      0.00000
    287       4.9016      0.00000
    288       4.9185      0.00000
    289       4.9638      0.00000
    290       5.0046      0.00000
    291       5.0521      0.00000
 spin component 2
 k-point     1 :       0.2300    0.2280    0.2500
  band No.  band energies     occupation
    280       3.2106      1.00000
    281       3.2665      1.00000
    282       3.4537      1.00000
    283       3.4803      1.00000
    284       3.5689      1.00000
    285       3.5955      1.00000
    286       4.7691      0.00000
    287       4.8773      0.00000
    288       4.9156      0.00000
    289       4.9931      0.00000
    290       5.0344      0.00000
    291       5.0703      0.00000
```

The mean potential at the atoms differs from the perfect cell's so that +0.143 eV is added to each, and the perfect cell's highest filled level, 3.838 eV, is taken away. The shares are from VASP's projections on the atoms.

| Spin | Band | Level (eV) | Filling | Atoms spanned | Largest shares |
|---|---|---|---|---|---|
| up | 285 | 0.01 | 1.00 | 27.8 | Se46 8%, Se54 7%, Se70 6% |
| up | 286 | 1.10 | 0.00 | 9.1 | Ti19 21%, Ti18 15%, Ti24 10% |
| down | 285 | −0.10 | 1.00 | 18.1 | Mn35 12%, Se64 10%, Se57 9% |
| down | 286 | 1.07 | 0.00 | 10 | Ti19 22%, Ti18 16%, Ti21 9% |

E_defect − E_perfect = −954.6644 − (−969.4426) = 14.778 eV.

With the second sampling of k the same atoms gave this.

```
   1 F= -.95487927E+03 E0= -.95487927E+03  d E =-.599362E-17  mag=    -0.0000
```

There the difference is −954.8793 − (−969.6592) = 14.780 eV. The error bar is √(0.002² + 0.002²), which is rounded to 0.01 eV.

Against the pure elements, with E_F = 0, E_f = 14.778 + (−14.159) = 0.62 ± 0.01 eV. It becomes 0.62 + (0.12) = 0.74 eV when O-rich and 0.62 + (0.12) = 0.74 eV when O-poor.

##### Charge 0, another start

VASP printed this energy after each step of the relaxation, in eV, and then these last iterations.

```
   1 F= -.95277478E+03 E0= -.95277478E+03  d E =-.214460E-11  mag=    -0.0004
   1 F= -.95373854E+03 E0= -.95373854E+03  d E =-.953739E+03  mag=     0.0001
   2 F= -.95413178E+03 E0= -.95413178E+03  d E =-.954132E+03  mag=    -0.0000
   3 F= -.95423399E+03 E0= -.95423399E+03  d E =-.954234E+03  mag=    -0.0000
   4 F= -.95426062E+03 E0= -.95426062E+03  d E =-.954261E+03  mag=    -0.0000
   5 F= -.95427512E+03 E0= -.95427512E+03  d E =-.954275E+03  mag=    -0.0000
   6 F= -.95428161E+03 E0= -.95428161E+03  d E =-.954282E+03  mag=     0.0000
   7 F= -.95428435E+03 E0= -.95428435E+03  d E =-.954284E+03  mag=     0.0000
   8 F= -.95428608E+03 E0= -.95428608E+03  d E =-.954286E+03  mag=     0.0001
   9 F= -.95428523E+03 E0= -.95428523E+03  d E =-.954285E+03  mag=    -0.0000
  10 F= -.95428725E+03 E0= -.95428725E+03  d E =-.954287E+03  mag=     0.0000
  11 F= -.95428721E+03 E0= -.95428721E+03  d E =-.954287E+03  mag=     0.0000
  12 F= -.95428785E+03 E0= -.95428785E+03  d E =-.954288E+03  mag=    -0.0000
  13 F= -.95428688E+03 E0= -.95428688E+03  d E =-.954287E+03  mag=    -0.0001
  14 F= -.95428791E+03 E0= -.95428791E+03  d E =-.954288E+03  mag=    -0.0000
   1 F= -.95428797E+03 E0= -.95428797E+03  d E =-.164235E-50  mag=     0.0000

       N       E                     dE             d eps       ncg     rms          rms(c)
DAV:   1    -0.954287923152E+03   -0.95429E+03   -0.30255E-04   728   0.766E-02    0.293E-02
DAV:   2    -0.954287944432E+03   -0.21280E-04   -0.35585E-04   800   0.452E-02    0.406E-02
DAV:   3    -0.954287944163E+03    0.26920E-06   -0.33751E-05   624   0.142E-02    0.372E-02
DAV:   4    -0.954287966716E+03   -0.22552E-04   -0.23455E-05   624   0.132E-02
   1 F= -.95428797E+03 E0= -.95428797E+03  d E =-.164235E-50  mag=     0.0000

  free  energy   TOTEN  =      -954.28796672 eV
  energy  without entropy=     -954.28796672  energy(sigma->0) =     -954.28796672
```

It has 2 electrons more than the nominal charges would give. It started from PET-MAD's structure, slightly shaken. In 16 steps F fell by 1.51 eV, E0 ended at −954.2880 eV, and the largest force ended at 0.044 eV/Å. The cell's moment is 0.00 μB, against 0.00 without the defect. The relaxation and the second sampling of k took 72 min of wall time on 16 CPU cores.

Its atoms are O 1 to 16, Ti 17 to 24, Mn 25 to 40 and Se 41 to 71. These are the relaxed atoms nearest to the defect, and any others that moved far, with the moments that VASP found in their spheres.

| Atom | From the defect (Å) | Offset x, y, z (Å) | Moved (Å) | Moment (μB) |
|---|---|---|---|---|
| Se66 | 1.84 | 0.71 1.61 0.56 | 0.61 | 0.00 |
| Mn30 | 2.59 | −1.80 1.10 −1.50 | 0.16 | 4.49 |
| Mn39 | 2.82 | 1.73 −1.68 −1.46 | 0.15 | −4.48 |
| Ti18 | 2.85 | −0.34 −1.57 2.36 | 0.12 | 0.03 |
| O12 | 3.18 | −1.50 −0.20 2.80 | 0.10 | 0.01 |
| O1 | 3.25 | 1.39 −1.05 2.74 | 0.08 | 0.00 |
| Se62 | 3.26 | −2.12 −2.41 0.58 | 0.13 | 0.03 |
| Mn25 | 3.30 | 2.50 0.54 2.08 | 0.31 | 4.50 |
| Se59 | 3.40 | −3.36 −0.52 −0.09 | 0.19 | 0.00 |
| Se54 | 3.49 | −1.98 2.84 0.46 | 0.31 | 0.01 |
| Se42 | 3.50 | 1.18 −3.22 0.73 | 0.06 | 0.00 |
| Se43 | 3.64 | 3.59 −0.60 −0.02 | 0.10 | 0.01 |
| Se53 | 3.88 | −0.28 −2.60 −2.87 | 0.03 | 0.00 |
| Se68 | 3.90 | 1.88 0.10 −3.41 | 0.11 | −0.01 |
| Mn35 | 3.98 | 1.53 3.47 −1.21 | 0.31 | −4.47 |

VASP's levels round the last filled one were these, in eV.

```
 spin component 1
 k-point     1 :       0.2300    0.2280    0.2500
  band No.  band energies     occupation
    280       3.1845      1.00000
    281       3.2872      1.00000
    282       3.3831      1.00000
    283       3.5278      1.00000
    284       3.6324      1.00000
    285       3.6686      1.00000
    286       4.8307      0.00000
    287       4.9204      0.00000
    288       4.9277      0.00000
    289       4.9817      0.00000
    290       5.0163      0.00000
    291       5.0660      0.00000
 spin component 2
 k-point     1 :       0.2300    0.2280    0.2500
  band No.  band energies     occupation
    280       3.2136      1.00000
    281       3.3259      1.00000
    282       3.3742      1.00000
    283       3.4741      1.00000
    284       3.5421      1.00000
    285       3.6220      1.00000
    286       4.8015      0.00000
    287       4.9102      0.00000
    288       4.9397      0.00000
    289       5.0322      0.00000
    290       5.0465      0.00000
    291       5.0823      0.00000
```

The mean potential at the atoms differs from the perfect cell's so that +0.145 eV is added to each, and the perfect cell's highest filled level, 3.838 eV, is taken away. The shares are from VASP's projections on the atoms.

| Spin | Band | Level (eV) | Filling | Atoms spanned | Largest shares |
|---|---|---|---|---|---|
| up | 285 | −0.02 | 1.00 | 27.7 | Se70 9%, Se46 7%, Mn38 6% |
| up | 286 | 1.14 | 0.00 | 11.1 | Ti21 15%, Ti20 13%, Ti23 12% |
| down | 285 | −0.07 | 1.00 | 18.7 | Se60 13%, Se49 8%, Se64 8% |
| down | 286 | 1.11 | 0.00 | 15.1 | Ti20 10%, Ti24 10%, Ti21 10% |

E_defect − E_perfect = −954.2880 − (−969.4426) = 15.155 eV.

With the second sampling of k the same atoms gave this.

```
   1 F= -.95447414E+03 E0= -.95447414E+03  d E =-.484299E-15  mag=    -0.0000
```

There the difference is −954.4741 − (−969.6592) = 15.185 eV. The error bar is √(0.030² + 0.006²), which is rounded to 0.03 eV.

Against the pure elements, with E_F = 0, E_f = 15.155 + (−14.159) = 1.00 ± 0.03 eV. It becomes 1.00 + (0.12) = 1.12 eV when O-rich and 1.00 + (0.12) = 1.12 eV when O-poor. The first start shown for this charge has a formation energy lower by 0.376 eV, and that one counts.

##### Charge −1

VASP printed this energy after each step of the relaxation, in eV, and then these last iterations.

```
   1 F= -.94872920E+03 E0= -.94872915E+03  d E =-.885343E-04  mag=     1.0043
   2 F= -.94914567E+03 E0= -.94914566E+03  d E =-.949146E+03  mag=     1.0000
   3 F= -.94939902E+03 E0= -.94939901E+03  d E =-.949399E+03  mag=     0.9998
   4 F= -.94945286E+03 E0= -.94945285E+03  d E =-.949453E+03  mag=     0.9999
   5 F= -.94947061E+03 E0= -.94947061E+03  d E =-.949471E+03  mag=     0.9999
   6 F= -.94947821E+03 E0= -.94947820E+03  d E =-.949478E+03  mag=     1.0000
   7 F= -.94948442E+03 E0= -.94948442E+03  d E =-.949484E+03  mag=     1.0000
   8 F= -.94948917E+03 E0= -.94948917E+03  d E =-.949489E+03  mag=     1.0000
   9 F= -.94948893E+03 E0= -.94948893E+03  d E =-.949489E+03  mag=     1.0000
  10 F= -.94949012E+03 E0= -.94949012E+03  d E =-.949490E+03  mag=     0.9999
  11 F= -.94948992E+03 E0= -.94948991E+03  d E =-.949490E+03  mag=     0.9998
  12 F= -.94948715E+03 E0= -.94948714E+03  d E =-.949487E+03  mag=     0.9999
  13 F= -.94949130E+03 E0= -.94949129E+03  d E =-.949491E+03  mag=     1.0000
  14 F= -.94949305E+03 E0= -.94949305E+03  d E =-.949493E+03  mag=     0.9999
  15 F= -.94949123E+03 E0= -.94949123E+03  d E =-.949491E+03  mag=     0.9999
   1 F= -.94949398E+03 E0= -.94949398E+03  d E =-.397687E-05  mag=     0.9999

       N       E                     dE             d eps       ncg     rms          rms(c)
DAV:   1    -0.949494147270E+03   -0.94949E+03   -0.20377E-03  1632   0.124E-01    0.919E-02
DAV:   2    -0.949494032060E+03    0.11521E-03   -0.10315E-03  1144   0.800E-02    0.675E-02
DAV:   3    -0.949493993141E+03    0.38919E-04   -0.44779E-04   928   0.412E-02    0.283E-02
DAV:   4    -0.949493980394E+03    0.12747E-04   -0.11576E-04   680   0.278E-02
   1 F= -.94949398E+03 E0= -.94949398E+03  d E =-.397687E-05  mag=     0.9999

  free  energy   TOTEN  =      -949.49398039 eV
  energy  without entropy=     -949.49397642  energy(sigma->0) =     -949.49397841
```

It started from the perfect crystal's positions, slightly shaken. In 16 steps F fell by 0.76 eV, E0 ended at −949.4940 eV, and the largest force ended at 0.041 eV/Å. The cell's moment is 1.00 μB, against 0.00 without the defect. The relaxation and the second sampling of k took 30 min of wall time on 16 CPU cores.

Its atoms are O 1 to 16, Ti 17 to 24, Mn 25 to 40 and Se 41 to 71. These are the relaxed atoms nearest to the defect, and any others that moved far, with the moments that VASP found in their spheres.

| Atom | From the defect (Å) | Offset x, y, z (Å) | Moved (Å) | Moment (μB) |
|---|---|---|---|---|
| Se66 | 1.80 | 0.70 1.57 0.53 | 0.65 | 0.00 |
| Mn30 | 2.55 | −1.78 1.08 −1.47 | 0.17 | 4.49 |
| Mn39 | 2.80 | 1.71 −1.66 −1.47 | 0.13 | −4.46 |
| Ti18 | 2.82 | −0.35 −1.52 2.35 | 0.09 | 0.27 |
| O12 | 3.22 | −1.56 −0.19 2.80 | 0.10 | 0.00 |
| O1 | 3.26 | 1.39 −1.04 2.76 | 0.07 | 0.00 |
| Mn25 | 3.30 | 2.49 0.55 2.09 | 0.31 | 4.50 |
| Se62 | 3.32 | −2.17 −2.44 0.61 | 0.07 | 0.03 |
| Se59 | 3.41 | −3.37 −0.54 −0.11 | 0.18 | −0.01 |
| Se42 | 3.46 | 1.16 −3.19 0.69 | 0.08 | 0.00 |
| Se54 | 3.50 | −2.00 2.84 0.46 | 0.30 | 0.02 |
| Se43 | 3.63 | 3.58 −0.59 −0.01 | 0.10 | 0.02 |
| Se53 | 3.87 | −0.30 −2.59 −2.86 | 0.02 | 0.00 |
| Se68 | 3.91 | 1.87 0.11 −3.43 | 0.09 | −0.01 |
| Mn35 | 3.96 | 1.52 3.45 −1.21 | 0.32 | −4.47 |

VASP's levels round the last filled one were these, in eV.

```
 spin component 1
 k-point     1 :       0.2300    0.2280    0.2500
  band No.  band energies     occupation
    281       3.2777      1.00000
    282       3.3736      1.00000
    283       3.5022      1.00000
    284       3.6224      1.00000
    285       3.6697      1.00000
    286       4.7497      0.99997
    287       4.9002      0.00000
    288       4.9178      0.00000
    289       4.9752      0.00000
    290       5.0192      0.00000
    291       5.0553      0.00000
    292       5.1182      0.00000
 spin component 2
 k-point     1 :       0.2300    0.2280    0.2500
  band No.  band energies     occupation
    280       3.2110      1.00000
    281       3.3160      1.00000
    282       3.3836      1.00000
    283       3.4664      1.00000
    284       3.5333      1.00000
    285       3.6130      1.00000
    286       4.8625      0.00003
    287       5.0440      0.00000
    288       5.0638      0.00000
    289       5.1198      0.00000
    290       5.1403      0.00000
    291       5.1648      0.00000
```

The mean potential at the atoms differs from the perfect cell's so that +0.103 eV is added to each, and the perfect cell's highest filled level, 3.838 eV, is taken away. The shares are from VASP's projections on the atoms.

| Spin | Band | Level (eV) | Filling | Atoms spanned | Largest shares |
|---|---|---|---|---|---|
| up | 286 | 1.01 | 1.00 | 7.4 | Ti21 24%, Ti18 23%, Ti24 9% |
| up | 287 | 1.16 | 0.00 | 18 | Ti22 12%, Ti23 9%, Ti17 9% |
| down | 285 | −0.12 | 1.00 | 19.6 | Se60 12%, Mn31 9%, Se49 8% |
| down | 286 | 1.13 | 0.00 | 20.8 | Ti22 12%, Ti24 8%, Ti23 7% |

The orbital that holds the electron, or part of it, spans 7.4 atoms and lies near the conduction band's edge, so the electron has gone to the band. From this start the defect doesn't localise that carrier, so this isn't counted as a charge state of its own. The carrier is taken as free, which leaves out any weaker binding.

##### Its transition levels

Only charge 0 counts as a state of its own, so no level is found.

#### The Se interstitial, from void 8

##### Charge +1

VASP printed this energy after each step of the relaxation, in eV, and then these last iterations.

```
   1 F= -.97270813E+03 E0= -.97270813E+03  d E =-.695472E-06  mag=    -1.0009
   2 F= -.98098578E+03 E0= -.98098578E+03  d E =-.980986E+03  mag=    -1.0001
   3 F= -.98317909E+03 E0= -.98317909E+03  d E =-.983179E+03  mag=    -1.0000
   4 F= -.98414818E+03 E0= -.98414818E+03  d E =-.984148E+03  mag=    -1.0000
   5 F= -.98443863E+03 E0= -.98443863E+03  d E =-.984439E+03  mag=    -1.0000
   6 F= -.98464682E+03 E0= -.98464682E+03  d E =-.984647E+03  mag=    -1.0000
   7 F= -.98474809E+03 E0= -.98474809E+03  d E =-.984748E+03  mag=    -1.0000
   8 F= -.98479693E+03 E0= -.98479693E+03  d E =-.984797E+03  mag=    -1.0000
   9 F= -.98483198E+03 E0= -.98483198E+03  d E =-.984832E+03  mag=    -1.0000
  10 F= -.98485868E+03 E0= -.98485868E+03  d E =-.984859E+03  mag=    -1.0000
  11 F= -.98487436E+03 E0= -.98487436E+03  d E =-.984874E+03  mag=    -1.0000
  12 F= -.98488699E+03 E0= -.98488699E+03  d E =-.984887E+03  mag=    -1.0000
  13 F= -.98489479E+03 E0= -.98489479E+03  d E =-.984895E+03  mag=    -1.0000
  14 F= -.98490298E+03 E0= -.98490298E+03  d E =-.984903E+03  mag=    -1.0000
  15 F= -.98491081E+03 E0= -.98491081E+03  d E =-.984911E+03  mag=    -1.0000
  16 F= -.98492166E+03 E0= -.98492166E+03  d E =-.984922E+03  mag=    -1.0000
  17 F= -.98493059E+03 E0= -.98493059E+03  d E =-.984931E+03  mag=    -1.0000
  18 F= -.98493442E+03 E0= -.98493442E+03  d E =-.984934E+03  mag=    -1.0000
  19 F= -.98492788E+03 E0= -.98492788E+03  d E =-.984928E+03  mag=    -1.0000
  20 F= -.98493680E+03 E0= -.98493680E+03  d E =-.984937E+03  mag=    -1.0000
  21 F= -.98493646E+03 E0= -.98493646E+03  d E =-.984936E+03  mag=    -1.0000
  22 F= -.98493946E+03 E0= -.98493946E+03  d E =-.984939E+03  mag=    -1.0000
   1 F= -.98493911E+03 E0= -.98493911E+03  d E =-.119199E-11  mag=    -1.0000

       N       E                     dE             d eps       ncg     rms          rms(c)
DAV:   1    -0.984939248865E+03   -0.98494E+03   -0.17919E-03  1672   0.118E-01    0.737E-02
DAV:   2    -0.984939143694E+03    0.10517E-03   -0.42765E-04   888   0.643E-02    0.636E-02
DAV:   3    -0.984939117913E+03    0.25781E-04   -0.99949E-04  1216   0.546E-02    0.229E-02
DAV:   4    -0.984939114985E+03    0.29281E-05   -0.12147E-04   696   0.320E-02
   1 F= -.98493911E+03 E0= -.98493911E+03  d E =-.119199E-11  mag=    -1.0000

  free  energy   TOTEN  =      -984.93911498 eV
  energy  without entropy=     -984.93911498  energy(sigma->0) =     -984.93911498
```

It started from PET-MAD's structure, with the bonds round one or two ions bent to hold the extra charge, slightly shaken. In 23 steps F fell by 12.23 eV, E0 ended at −984.9391 eV, and the largest force ended at 0.078 eV/Å. The cell's moment is −1.00 μB, against 0.00 without the defect. The relaxation and the second sampling of k took 81 min of wall time on 16 CPU cores.

Its atoms are O 1 to 16, Ti 17 to 24, Mn 25 to 40 and Se 41 to 73. These are the relaxed atoms nearest to the defect, and any others that moved far, with the moments that VASP found in their spheres.

| Atom | From the defect (Å) | Offset x, y, z (Å) | Moved (Å) | Moment (μB) |
|---|---|---|---|---|
| Se73 (the defect's) | 0.00 | 0.00 0.00 0.00 |  | −0.04 |
| Se67 | 2.24 | −0.13 2.05 −0.91 | 1.03 | −0.10 |
| Se41 | 2.34 | −1.25 −1.31 −1.49 | 0.39 | −0.02 |
| O1 | 2.62 | 0.27 −2.27 1.29 | 0.38 | −0.01 |
| Mn25 | 2.67 | 2.11 −1.25 1.05 | 1.02 | 4.51 |
| Ti18 | 3.08 | −1.53 −2.53 0.87 | 0.15 | 0.02 |
| O14 | 3.19 | 2.34 0.65 2.07 | 0.08 | 0.02 |
| O15 | 3.21 | −1.95 1.58 2.01 | 0.15 | −0.01 |
| O12 | 3.24 | −2.69 −1.15 1.40 | 0.09 | 0.01 |
| Se44 | 3.31 | 2.45 −1.63 −1.52 | 0.07 | 0.01 |
| Mn40 | 3.45 | 0.99 2.10 2.55 | 0.20 | −4.50 |
| Ti24 | 3.57 | −1.61 3.04 0.96 | 0.28 | 0.01 |
| O13 | 3.92 | 0.06 3.60 1.54 | 0.42 | 0.00 |
| Mn39 | 3.96 | 0.50 −2.68 −2.87 | 0.23 | −4.45 |
| Mn35 | 4.38 | 0.43 2.90 −3.25 | 0.38 | −4.44 |
| Mn28 | 4.48 | 0.69 −3.29 2.96 | 0.39 | −4.50 |

VASP's levels round the last filled one were these, in eV.

```
 spin component 1
 k-point     1 :       0.2300    0.2280    0.2500
  band No.  band energies     occupation
    285       3.5197      1.00000
    286       3.6170      1.00000
    287       3.7302      1.00000
    288       3.8674      1.00000
    289       3.9097      1.00000
    290       3.9940      1.00000
    291       4.2376      0.00000
    292       5.1359      0.00000
    293       5.2250      0.00000
    294       5.2499      0.00000
    295       5.2875      0.00000
    296       5.3316      0.00000
 spin component 2
 k-point     1 :       0.2300    0.2280    0.2500
  band No.  band energies     occupation
    286       3.6285      1.00000
    287       3.7006      1.00000
    288       3.7622      1.00000
    289       3.8210      1.00000
    290       3.8933      1.00000
    291       3.9982      1.00000
    292       5.1302      0.00000
    293       5.2059      0.00000
    294       5.2436      0.00000
    295       5.2843      0.00000
    296       5.3023      0.00000
    297       5.3721      0.00000
```

The mean potential at the atoms differs from the perfect cell's so that −0.137 eV is added to each, and the perfect cell's highest filled level, 3.838 eV, is taken away. The shares are from VASP's projections on the atoms.

| Spin | Band | Level (eV) | Filling | Atoms spanned | Largest shares |
|---|---|---|---|---|---|
| up | 290 | 0.02 | 1.00 | 22.5 | Se47 11%, Se44 10%, Mn26 7% |
| up | 291 | 0.26 | 0.00 | 18.6 | Se68 12%, Se67 10%, Mn34 9% |
| down | 291 | 0.02 | 1.00 | 31.5 | Mn27 6%, Se53 6%, Se42 6% |
| down | 292 | 1.16 | 0.00 | 9 | Ti20 21%, Ti23 16%, Ti21 13% |

The orbital that holds the hole, or part of it, spans 18.6 atoms and lies near the valence band's edge, so the hole has gone to the band. From this start the defect doesn't localise that carrier, so this isn't counted as a charge state of its own. The carrier is taken as free, which leaves out any weaker binding.

##### Charge 0, from void 6

VASP printed this energy after each step of the relaxation, in eV, and then these last iterations.

```
   1 F= -.98059089E+03 E0= -.98059089E+03  d E =-.143990E-45  mag=    -0.0008
   1 F= -.98138303E+03 E0= -.98138303E+03  d E =-.981383E+03  mag=     0.0002
   2 F= -.98158112E+03 E0= -.98158112E+03  d E =-.981581E+03  mag=     0.0004
   3 F= -.98163957E+03 E0= -.98163957E+03  d E =-.981640E+03  mag=    -0.0002
   4 F= -.98166137E+03 E0= -.98166137E+03  d E =-.981661E+03  mag=     0.0002
   5 F= -.98167115E+03 E0= -.98167115E+03  d E =-.981671E+03  mag=    -0.0001
   6 F= -.98167957E+03 E0= -.98167957E+03  d E =-.981680E+03  mag=    -0.0000
   7 F= -.98168416E+03 E0= -.98168416E+03  d E =-.981684E+03  mag=    -0.0001
   8 F= -.98166999E+03 E0= -.98166999E+03  d E =-.981670E+03  mag=    -0.0003
   9 F= -.98168765E+03 E0= -.98168765E+03  d E =-.981688E+03  mag=     0.0001
  10 F= -.98168964E+03 E0= -.98168964E+03  d E =-.981690E+03  mag=    -0.0001
  11 F= -.98169165E+03 E0= -.98169165E+03  d E =-.981692E+03  mag=     0.0001
  12 F= -.98169134E+03 E0= -.98169134E+03  d E =-.981691E+03  mag=     0.0000
  13 F= -.98169224E+03 E0= -.98169224E+03  d E =-.981692E+03  mag=     0.0000
  14 F= -.98169092E+03 E0= -.98169092E+03  d E =-.981691E+03  mag=     0.0001
  15 F= -.98169351E+03 E0= -.98169351E+03  d E =-.981694E+03  mag=     0.0001
  16 F= -.98169173E+03 E0= -.98169173E+03  d E =-.981692E+03  mag=     0.0002
   1 F= -.98169339E+03 E0= -.98169339E+03  d E =-.460167E-19  mag=     0.0000

       N       E                     dE             d eps       ncg     rms          rms(c)
...
DAV:   4    -0.981690870401E+03    0.52005E-01   -0.19658E-01  1624   0.186E+00    0.588E-01
DAV:   5    -0.981695598219E+03   -0.47278E-02   -0.71966E-02  1352   0.653E-01    0.591E-01
DAV:   6    -0.981694810701E+03    0.78752E-03   -0.43422E-03  1552   0.169E-01    0.474E-01
DAV:   7    -0.981693582142E+03    0.12286E-02   -0.72610E-03  1488   0.226E-01    0.278E-01
DAV:   8    -0.981693493613E+03    0.88529E-04   -0.30957E-03  1344   0.146E-01    0.178E-01
DAV:   9    -0.981693392103E+03    0.10151E-03   -0.19018E-04   720   0.707E-02
   1 F= -.98169339E+03 E0= -.98169339E+03  d E =-.460167E-19  mag=     0.0000

  free  energy   TOTEN  =      -981.69339210 eV
  energy  without entropy=     -981.69339210  energy(sigma->0) =     -981.69339210
```

It has 2 holes more than the nominal charges would give. It started from PET-OMat's structure, with the bonds round one or two ions bent to hold the extra charge, slightly shaken. In 18 steps F fell by 1.10 eV, E0 ended at −981.6934 eV, and the largest force ended at 0.063 eV/Å. The cell's moment is 0.00 μB, against 0.00 without the defect. The relaxation and the second sampling of k took 47 min of wall time on 16 CPU cores.

Its atoms are O 1 to 16, Ti 17 to 24, Mn 25 to 40 and Se 41 to 73. These are the relaxed atoms nearest to the defect, and any others that moved far, with the moments that VASP found in their spheres.

| Atom | From the defect (Å) | Offset x, y, z (Å) | Moved (Å) | Moment (μB) |
|---|---|---|---|---|
| Se73 (the defect's) | 0.00 | 0.00 0.00 0.00 |  | 0.01 |
| Se70 | 2.37 | 0.83 0.37 −2.18 | 1.02 | −0.01 |
| Mn26 | 2.50 | −1.14 −2.23 0.07 | 0.46 | 4.42 |
| Mn31 | 2.64 | 2.52 0.74 0.26 | 0.22 | −4.44 |
| Se47 | 2.78 | −1.49 −0.20 2.34 | 0.30 | 0.03 |
| Se57 | 3.01 | 0.94 2.44 1.49 | 0.07 | 0.00 |
| Se72 | 3.32 | −0.88 1.92 −2.56 | 0.56 | 0.00 |
| Se59 | 3.36 | 2.13 −1.00 2.40 | 0.24 | 0.00 |
| Se44 | 3.38 | −2.58 1.67 1.41 | 0.07 | 0.00 |
| Se66 | 3.42 | −3.03 −0.96 −1.25 | 0.12 | 0.01 |
| Se65 | 3.43 | 0.93 −2.89 1.59 | 0.13 | 0.00 |
| Mn38 | 3.46 | −1.00 3.31 −0.05 | 0.15 | 4.48 |
| Ti22 | 3.92 | 0.58 0.84 3.79 | 0.08 | 0.03 |
| Se53 | 4.16 | 2.70 2.52 −1.90 | 0.17 | −0.02 |
| O10 | 6.13 | −0.70 4.26 −4.34 | 0.37 | 0.00 |

VASP's levels round the last filled one were these, in eV.

```
 spin component 1
 k-point     1 :       0.2300    0.2280    0.2500
  band No.  band energies     occupation
    286       3.4977      1.00000
    287       3.6004      1.00000
    288       3.7954      1.00000
    289       3.8536      1.00000
    290       3.8757      1.00000
    291       3.9776      1.00000
    292       5.1106      0.00000
    293       5.1962      0.00000
    294       5.2238      0.00000
    295       5.2680      0.00000
    296       5.2984      0.00000
    297       5.3629      0.00000
 spin component 2
 k-point     1 :       0.2300    0.2280    0.2500
  band No.  band energies     occupation
    286       3.5703      1.00000
    287       3.6685      1.00000
    288       3.7725      1.00000
    289       3.8120      1.00000
    290       3.8550      1.00000
    291       3.9516      1.00000
    292       5.0853      0.00000
    293       5.2000      0.00000
    294       5.2130      0.00000
    295       5.2693      0.00000
    296       5.3185      0.00000
    297       5.3763      0.00000
```

The mean potential at the atoms differs from the perfect cell's so that −0.142 eV is added to each, and the perfect cell's highest filled level, 3.838 eV, is taken away. The shares are from VASP's projections on the atoms.

| Spin | Band | Level (eV) | Filling | Atoms spanned | Largest shares |
|---|---|---|---|---|---|
| up | 291 | 0.00 | 1.00 | 25.4 | Mn26 10%, Se63 7%, Se73 6% |
| up | 292 | 1.13 | 0.00 | 11.9 | Ti22 14%, Ti17 12%, Ti23 12% |
| down | 291 | −0.03 | 1.00 | 18 | Se53 12%, Se42 11%, Mn27 11% |
| down | 292 | 1.10 | 0.00 | 15.1 | Ti18 10%, Ti22 10%, Ti17 10% |

E_defect − E_perfect = −981.6934 − (−969.4426) = −12.251 eV.

With the second sampling of k the same atoms gave this.

```
   1 F= -.98190715E+03 E0= -.98190715E+03  d E =-.240454E-20  mag=    -0.0000
```

There the difference is −981.9072 − (−969.6592) = −12.248 eV. The error bar is √(0.003² + 0.004²), which is rounded to 0.01 eV.

Against the pure elements, with E_F = 0, E_f = −12.251 − (−14.159) = 1.91 ± 0.01 eV. It becomes 1.91 − (0.12) = 1.79 eV when O-rich and 1.91 − (0.12) = 1.79 eV when O-poor.

##### Charge 0, another start

VASP printed this energy after each step of the relaxation, in eV, and then these last iterations.

```
   1 F= -.96691352E+03 E0= -.96691352E+03  d E =-.404822E-47  mag=    -1.9973
   1 F= -.97595463E+03 E0= -.97595463E+03  d E =-.975955E+03  mag=    -2.0005
   2 F= -.97834876E+03 E0= -.97834876E+03  d E =-.978349E+03  mag=    -1.9997
   3 F= -.97935203E+03 E0= -.97935203E+03  d E =-.979352E+03  mag=    -2.0000
   4 F= -.97964575E+03 E0= -.97964575E+03  d E =-.979646E+03  mag=    -1.9998
   5 F= -.97986417E+03 E0= -.97986417E+03  d E =-.979864E+03  mag=    -2.0000
   6 F= -.97996776E+03 E0= -.97996776E+03  d E =-.979968E+03  mag=    -2.0000
   7 F= -.98000656E+03 E0= -.98000656E+03  d E =-.980007E+03  mag=    -2.0001
   8 F= -.98002961E+03 E0= -.98002961E+03  d E =-.980030E+03  mag=    -2.0001
   9 F= -.98004942E+03 E0= -.98004942E+03  d E =-.980049E+03  mag=    -2.0000
  10 F= -.98006646E+03 E0= -.98006646E+03  d E =-.980066E+03  mag=    -1.9999
  11 F= -.98007912E+03 E0= -.98007911E+03  d E =-.980079E+03  mag=    -1.9995
  12 F= -.98009216E+03 E0= -.98009195E+03  d E =-.980092E+03  mag=    -1.9895
  13 F= -.98010335E+03 E0= -.98010218E+03  d E =-.980103E+03  mag=    -1.9239
  14 F= -.98011933E+03 E0= -.98011449E+03  d E =-.980119E+03  mag=    -1.6551
  15 F= -.98025967E+03 E0= -.98025967E+03  d E =-.980260E+03  mag=    -0.0140
  16 F= -.97973674E+03 E0= -.97973674E+03  d E =-.979737E+03  mag=    -0.0026
  17 F= -.98040286E+03 E0= -.98040286E+03  d E =-.980403E+03  mag=     0.0016
  18 F= -.98042300E+03 E0= -.98042300E+03  d E =-.980423E+03  mag=    -0.0009
  19 F= -.98054794E+03 E0= -.98054794E+03  d E =-.980548E+03  mag=    -0.0012
  20 F= -.98061149E+03 E0= -.98061149E+03  d E =-.980611E+03  mag=     0.0006
  21 F= -.98051944E+03 E0= -.98051944E+03  d E =-.980519E+03  mag=    -0.0007
  22 F= -.98067767E+03 E0= -.98067767E+03  d E =-.980678E+03  mag=    -0.0000
  23 F= -.98070563E+03 E0= -.98070563E+03  d E =-.980706E+03  mag=     0.0004
  24 F= -.98072024E+03 E0= -.98072024E+03  d E =-.980720E+03  mag=    -0.0000
  25 F= -.98072732E+03 E0= -.98072732E+03  d E =-.980727E+03  mag=    -0.0011
  26 F= -.98073786E+03 E0= -.98073786E+03  d E =-.980738E+03  mag=     0.0006
  27 F= -.98074041E+03 E0= -.98074041E+03  d E =-.980740E+03  mag=    -0.0008
  28 F= -.98074498E+03 E0= -.98074498E+03  d E =-.980745E+03  mag=    -0.0003
  29 F= -.98074649E+03 E0= -.98074649E+03  d E =-.980746E+03  mag=    -0.0001
  30 F= -.98074915E+03 E0= -.98074915E+03  d E =-.980749E+03  mag=    -0.0005
  31 F= -.98073966E+03 E0= -.98073966E+03  d E =-.980740E+03  mag=    -0.0004
  32 F= -.98075003E+03 E0= -.98075003E+03  d E =-.980750E+03  mag=    -0.0001
  33 F= -.98074965E+03 E0= -.98074965E+03  d E =-.980750E+03  mag=     0.0002
  34 F= -.98075204E+03 E0= -.98075204E+03  d E =-.980752E+03  mag=     0.0000
   1 F= -.98075216E+03 E0= -.98075216E+03  d E =-.586742E-26  mag=     0.0000

       N       E                     dE             d eps       ncg     rms          rms(c)
...
DAV:   4    -0.980744438008E+03    0.14817E+00   -0.57608E-01  1560   0.321E+00    0.112E+00
DAV:   5    -0.980756238197E+03   -0.11800E-01   -0.17697E-01  1344   0.109E+00    0.101E+00
DAV:   6    -0.980753607214E+03    0.26310E-02   -0.16831E-02  1632   0.342E-01    0.731E-01
DAV:   7    -0.980752295173E+03    0.13120E-02   -0.12612E-02  1576   0.284E-01    0.430E-01
DAV:   8    -0.980752237009E+03    0.58164E-04   -0.27739E-03  1336   0.141E-01    0.255E-01
DAV:   9    -0.980752158745E+03    0.78264E-04   -0.47611E-04   856   0.764E-02
   1 F= -.98075216E+03 E0= -.98075216E+03  d E =-.586742E-26  mag=     0.0000

  free  energy   TOTEN  =      -980.75215874 eV
  energy  without entropy=     -980.75215874  energy(sigma->0) =     -980.75215874
```

It has 2 holes more than the nominal charges would give. It started from PET-MAD's structure, with the bonds round one or two ions bent to hold the extra charge, slightly shaken. In 36 steps F fell by 13.84 eV, E0 ended at −980.7522 eV, and the largest force ended at 0.045 eV/Å. The cell's moment is 0.00 μB, against 0.00 without the defect. The relaxation and the second sampling of k took 126 min of wall time on 16 CPU cores.

Its atoms are O 1 to 16, Ti 17 to 24, Mn 25 to 40 and Se 41 to 73. These are the relaxed atoms nearest to the defect, and any others that moved far, with the moments that VASP found in their spheres.

| Atom | From the defect (Å) | Offset x, y, z (Å) | Moved (Å) | Moment (μB) |
|---|---|---|---|---|
| Se73 (the defect's) | 0.00 | 0.00 0.00 0.00 |  | 0.01 |
| Se67 | 2.24 | −0.03 2.08 −0.83 | 0.99 | −0.01 |
| Se41 | 2.35 | −1.26 −1.25 −1.55 | 0.39 | 0.01 |
| O1 | 2.59 | 0.26 −2.26 1.22 | 0.44 | −0.01 |
| Mn25 | 2.63 | 2.10 −1.23 0.99 | 1.06 | 4.50 |
| Ti18 | 3.02 | −1.56 −2.47 0.79 | 0.14 | 0.02 |
| O14 | 3.15 | 2.32 0.69 2.02 | 0.08 | 0.02 |
| O15 | 3.20 | −1.98 1.63 1.92 | 0.15 | −0.01 |
| O12 | 3.22 | −2.72 −1.09 1.32 | 0.08 | 0.01 |
| Se44 | 3.30 | 2.44 −1.56 −1.59 | 0.07 | 0.02 |
| Mn40 | 3.40 | 0.97 2.16 2.43 | 0.24 | −4.50 |
| Ti24 | 3.63 | −1.65 3.11 0.89 | 0.29 | 0.02 |
| Mn39 | 3.96 | 0.49 −2.62 −2.93 | 0.24 | −4.44 |
| Ti19 | 3.98 | −3.10 0.26 2.48 | 0.06 | −0.02 |
| O13 | 4.02 | −0.02 3.71 1.53 | 0.51 | 0.00 |
| Mn28 | 4.39 | 0.69 −3.20 2.92 | 0.38 | −4.49 |
| Se69 | 4.92 | 0.42 −0.68 −4.85 | 0.31 | −0.01 |
| O8 | 5.41 | −3.09 4.24 1.31 | 0.32 | 0.02 |

VASP's levels round the last filled one were these, in eV.

```
 spin component 1
 k-point     1 :       0.2300    0.2280    0.2500
  band No.  band energies     occupation
    286       3.5939      1.00000
    287       3.7238      1.00000
    288       3.8463      1.00000
    289       3.9063      1.00000
    290       3.9946      1.00000
    291       4.1439      1.00000
    292       5.1212      0.00000
    293       5.2022      0.00000
    294       5.2268      0.00000
    295       5.2719      0.00000
    296       5.3230      0.00000
    297       5.3795      0.00000
 spin component 2
 k-point     1 :       0.2300    0.2280    0.2500
  band No.  band energies     occupation
    286       3.6283      1.00000
    287       3.7134      1.00000
    288       3.7859      1.00000
    289       3.8228      1.00000
    290       3.9095      1.00000
    291       4.0056      1.00000
    292       5.1308      0.00000
    293       5.2116      0.00000
    294       5.2456      0.00000
    295       5.2765      0.00000
    296       5.3004      0.00000
    297       5.3788      0.00000
```

The mean potential at the atoms differs from the perfect cell's so that −0.156 eV is added to each, and the perfect cell's highest filled level, 3.838 eV, is taken away. The shares are from VASP's projections on the atoms.

| Spin | Band | Level (eV) | Filling | Atoms spanned | Largest shares |
|---|---|---|---|---|---|
| up | 291 | 0.15 | 1.00 | 22.5 | Se68 11%, Mn34 10%, Se67 7% |
| up | 292 | 1.13 | 0.00 | 10.2 | Ti22 16%, Ti23 15%, Ti20 14% |
| down | 291 | 0.01 | 1.00 | 30.8 | Mn27 7%, Se73 6%, Se67 5% |
| down | 292 | 1.14 | 0.00 | 8.3 | Ti20 20%, Ti23 18%, Ti22 15% |

E_defect − E_perfect = −980.7522 − (−969.4426) = −11.310 eV.

With the second sampling of k the same atoms gave this.

```
   1 F= -.98093977E+03 E0= -.98093977E+03  d E =-.540183E-34  mag=    -0.0000
```

There the difference is −980.9398 − (−969.6592) = −11.281 eV. The error bar is √(0.029² + 0.002²), which is rounded to 0.03 eV.

Against the pure elements, with E_F = 0, E_f = −11.310 − (−14.159) = 2.85 ± 0.03 eV. It becomes 2.85 − (0.12) = 2.73 eV when O-rich and 2.85 − (0.12) = 2.73 eV when O-poor. The first start shown for this charge has a formation energy lower by 0.941 eV, and that one counts.

##### Charge −1

VASP printed this energy after each step of the relaxation, in eV, and then these last iterations.

```
   1 F= -.96487760E+03 E0= -.96487760E+03  d E =-.197710E-32  mag=    -1.0006
   1 F= -.97174579E+03 E0= -.97174579E+03  d E =-.971746E+03  mag=    -1.0003
   2 F= -.97448156E+03 E0= -.97448156E+03  d E =-.974482E+03  mag=    -1.0003
   3 F= -.97529082E+03 E0= -.97529082E+03  d E =-.975291E+03  mag=    -1.0000
   4 F= -.97556400E+03 E0= -.97556400E+03  d E =-.975564E+03  mag=    -0.9999
   5 F= -.97574744E+03 E0= -.97574744E+03  d E =-.975747E+03  mag=    -1.0000
   6 F= -.97583016E+03 E0= -.97583016E+03  d E =-.975830E+03  mag=    -0.9999
   7 F= -.97587374E+03 E0= -.97587374E+03  d E =-.975874E+03  mag=    -1.0000
   8 F= -.97590019E+03 E0= -.97590019E+03  d E =-.975900E+03  mag=    -1.0000
   9 F= -.97592675E+03 E0= -.97592675E+03  d E =-.975927E+03  mag=    -1.0000
  10 F= -.97594163E+03 E0= -.97594163E+03  d E =-.975942E+03  mag=    -1.0000
  11 F= -.97595256E+03 E0= -.97595256E+03  d E =-.975953E+03  mag=    -1.0000
  12 F= -.97596247E+03 E0= -.97596247E+03  d E =-.975962E+03  mag=    -1.0000
  13 F= -.97596726E+03 E0= -.97596726E+03  d E =-.975967E+03  mag=    -1.0000
  14 F= -.97597132E+03 E0= -.97597132E+03  d E =-.975971E+03  mag=    -1.0000
  15 F= -.97597417E+03 E0= -.97597417E+03  d E =-.975974E+03  mag=    -1.0000
  16 F= -.97597136E+03 E0= -.97597136E+03  d E =-.975971E+03  mag=    -1.0000
  17 F= -.97597592E+03 E0= -.97597592E+03  d E =-.975976E+03  mag=    -1.0000
  18 F= -.97596181E+03 E0= -.97596181E+03  d E =-.975962E+03  mag=    -1.0000
  19 F= -.97597843E+03 E0= -.97597843E+03  d E =-.975978E+03  mag=    -1.0000
   1 F= -.97597893E+03 E0= -.97597893E+03  d E =-.653373E-30  mag=    -1.0000

       N       E                     dE             d eps       ncg     rms          rms(c)
...
DAV:   3    -0.976031782602E+03    0.12036E+00   -0.13909E-01  1752   0.184E+00    0.143E+00
DAV:   4    -0.975976463213E+03    0.55319E-01   -0.22127E-01  1576   0.185E+00    0.719E-01
DAV:   5    -0.975979973605E+03   -0.35104E-02   -0.57227E-02  1328   0.628E-01    0.574E-01
DAV:   6    -0.975979157316E+03    0.81629E-03   -0.81276E-03  1568   0.241E-01    0.379E-01
DAV:   7    -0.975978964126E+03    0.19319E-03   -0.19962E-03  1320   0.120E-01    0.250E-01
DAV:   8    -0.975978929641E+03    0.34486E-04   -0.99454E-04  1168   0.793E-02
   1 F= -.97597893E+03 E0= -.97597893E+03  d E =-.653373E-30  mag=    -1.0000

  free  energy   TOTEN  =      -975.97892964 eV
  energy  without entropy=     -975.97892964  energy(sigma->0) =     -975.97892964
```

It has 1 hole more than the nominal charges would give. It started from PET-MAD's structure, with the bonds round one or two ions bent to hold the extra charge, slightly shaken. In 21 steps F fell by 11.10 eV, E0 ended at −975.9789 eV, and the largest force ended at 0.080 eV/Å. The cell's moment is −1.00 μB, against 0.00 without the defect. The relaxation and the second sampling of k took 75 min of wall time on 16 CPU cores.

Its atoms are O 1 to 16, Ti 17 to 24, Mn 25 to 40 and Se 41 to 73. These are the relaxed atoms nearest to the defect, and any others that moved far, with the moments that VASP found in their spheres.

| Atom | From the defect (Å) | Offset x, y, z (Å) | Moved (Å) | Moment (μB) |
|---|---|---|---|---|
| Se73 (the defect's) | 0.00 | 0.00 0.00 0.00 |  | −0.18 |
| Se67 | 2.29 | −0.10 1.89 −1.28 | 0.79 | −0.01 |
| O1 | 2.45 | 0.32 −2.33 0.69 | 0.54 | −0.02 |
| Mn25 | 2.53 | 2.18 −1.18 0.48 | 1.10 | 4.51 |
| Ti18 | 2.72 | −1.53 −2.25 0.16 | 0.09 | 0.04 |
| Se41 | 2.83 | −1.33 −1.21 −2.18 | 0.40 | −0.32 |
| Mn40 | 3.00 | 0.99 2.14 1.85 | 0.29 | −4.52 |
| O14 | 3.07 | 2.53 0.84 1.51 | 0.25 | 0.01 |
| O15 | 3.09 | −2.16 1.72 1.40 | 0.32 | −0.01 |
| O12 | 3.14 | −2.87 −1.02 0.76 | 0.09 | 0.01 |
| Se44 | 3.54 | 2.38 −1.51 −2.14 | 0.04 | 0.02 |
| Ti24 | 3.55 | −1.67 3.12 0.33 | 0.28 | 0.03 |
| Ti19 | 3.77 | −3.22 0.31 1.94 | 0.11 | −0.03 |
| Se45 | 3.80 | −1.22 −0.79 3.51 | 0.12 | −0.03 |
| O13 | 3.85 | −0.05 3.72 1.00 | 0.51 | 0.00 |
| Mn28 | 4.06 | 0.72 −3.19 2.40 | 0.40 | −4.48 |
| O8 | 5.35 | −3.08 4.32 0.68 | 0.35 | 0.02 |
| Se69 | 5.47 | 0.40 −0.67 −5.41 | 0.32 | −0.01 |
| Se42 | 6.24 | 0.04 −4.23 4.59 | 0.30 | 0.01 |

VASP's levels round the last filled one were these, in eV.

```
 spin component 1
 k-point     1 :       0.2300    0.2280    0.2500
  band No.  band energies     occupation
    286       3.6224      1.00000
    287       3.7409      1.00000
    288       3.8821      1.00000
    289       3.9686      1.00000
    290       4.0098      1.00000
    291       4.1269      1.00000
    292       4.5999      0.00000
    293       5.1307      0.00000
    294       5.1851      0.00000
    295       5.2277      0.00000
    296       5.2947      0.00000
    297       5.3558      0.00000
 spin component 2
 k-point     1 :       0.2300    0.2280    0.2500
  band No.  band energies     occupation
    287       3.6581      1.00000
    288       3.7592      1.00000
    289       3.8080      1.00000
    290       3.8589      1.00000
    291       3.9186      1.00000
    292       4.0216      1.00000
    293       5.1210      0.00000
    294       5.2099      0.00000
    295       5.2717      0.00000
    296       5.3001      0.00000
    297       5.3675      0.00000
    298       5.3978      0.00000
```

The mean potential at the atoms differs from the perfect cell's so that −0.169 eV is added to each, and the perfect cell's highest filled level, 3.838 eV, is taken away. The shares are from VASP's projections on the atoms.

| Spin | Band | Level (eV) | Filling | Atoms spanned | Largest shares |
|---|---|---|---|---|---|
| up | 291 | 0.12 | 1.00 | 21.6 | Se67 10%, Se68 9%, Se55 9% |
| up | 292 | 0.59 | 0.00 | 5.6 | Se41 36%, Se73 20%, Ti18 4% |
| down | 292 | 0.02 | 1.00 | 11.6 | Se73 23%, Se41 14%, Se67 6% |
| down | 293 | 1.11 | 0.00 | 8.2 | Ti22 20%, Ti23 19%, Ti20 16% |

VASP's potentials at the atoms were these, in eV.

```
       1 -74.8102       2 -75.0905       3 -75.0362       4 -75.4969       5 -75.0864
       6 -75.1176       7 -75.4098       8 -75.3022       9 -75.2925      10 -75.0859
      11 -75.3872      12 -75.0837      13 -74.9240      14 -75.0247      15 -75.1649
      16 -75.2512      17 -58.8039      18 -58.6228      19 -58.6657      20 -58.8068
      21 -58.6556      22 -58.9157      23 -58.7490      24 -58.5990      25 -75.7930
      26 -75.8265      27 -75.7167      28 -75.5776      29 -75.6111      30 -75.7411
      31 -75.7833      32 -75.7320      33 -75.7365      34 -75.7237      35 -75.8477
      36 -75.8197      37 -75.8226      38 -75.8162      39 -75.6779      40 -75.8542
      41 -58.0508      42 -58.7940      43 -58.5011      44 -58.6125      45 -58.4981
      46 -58.7176      47 -58.5393      48 -58.6821      49 -58.6757      50 -58.7502
      51 -58.6592      52 -58.6201      53 -58.5472      54 -58.7457      55 -58.2754
      56 -58.7317      57 -58.7748      58 -58.7047      59 -58.8406      60 -58.6797
      61 -58.5938      62 -58.7685      63 -58.4119      64 -58.6910      65 -58.8187
      66 -58.7241      67 -58.1656      68 -58.6559      69 -58.4205      70 -58.7901
      71 -58.3309      72 -58.6380      73 -58.5942
```

The point-charge model gives +0.128 eV for the images. Beyond 5.37 Å the 36 far atoms' potentials differ from the model's by −0.157 V, with a scatter of 0.072 V. So E_corr = 0.128 − (−1)(−0.157) = −0.029 eV.

E_defect − E_perfect = −975.9789 − (−969.4426) = −6.536 eV.

With the second sampling of k the same atoms gave this.

```
   1 F= -.97616410E+03 E0= -.97616410E+03  d E =-.117694E-40  mag=    -1.0003
```

There the difference is −976.1641 − (−969.6592) = −6.505 eV. The error bar is √(0.031² + 0.072² + 0.001²), which is rounded to 0.08 eV.

Against the pure elements, with E_F = 0, E_f = −6.536 + (−0.029) − (−14.159) + (−1)(3.887) = 3.71 ± 0.08 eV. It becomes 3.71 − (0.12) = 3.58 eV when O-rich and 3.71 − (0.12) = 3.58 eV when O-poor.

##### Charge −2, started in void 1, away from the host's anions

VASP printed this energy after each step of the relaxation, in eV, and then these last iterations.

```
   1 F= -.96677195E+03 E0= -.96677194E+03  d E =-.818984E-05  mag=    -0.0001
   2 F= -.96974100E+03 E0= -.96974094E+03  d E =-.969741E+03  mag=    -0.0000
   3 F= -.97093324E+03 E0= -.97093324E+03  d E =-.970933E+03  mag=    -0.0000
   4 F= -.97149730E+03 E0= -.97149730E+03  d E =-.971497E+03  mag=    -0.0000
   5 F= -.97183775E+03 E0= -.97183775E+03  d E =-.971838E+03  mag=     0.0000
   6 F= -.97205014E+03 E0= -.97205014E+03  d E =-.972050E+03  mag=    -0.0000
   7 F= -.97216255E+03 E0= -.97216255E+03  d E =-.972163E+03  mag=    -0.0000
   8 F= -.97221369E+03 E0= -.97221369E+03  d E =-.972214E+03  mag=     0.0000
   9 F= -.97223557E+03 E0= -.97223557E+03  d E =-.972236E+03  mag=     0.0000
  10 F= -.97226143E+03 E0= -.97226143E+03  d E =-.972261E+03  mag=     0.0000
  11 F= -.97228757E+03 E0= -.97228757E+03  d E =-.972288E+03  mag=    -0.0000
  12 F= -.97230984E+03 E0= -.97230984E+03  d E =-.972310E+03  mag=    -0.0000
  13 F= -.97232454E+03 E0= -.97232454E+03  d E =-.972325E+03  mag=    -0.0000
  14 F= -.97232367E+03 E0= -.97232367E+03  d E =-.972324E+03  mag=     0.0000
  15 F= -.97233413E+03 E0= -.97233413E+03  d E =-.972334E+03  mag=     0.0000
  16 F= -.97233591E+03 E0= -.97233591E+03  d E =-.972336E+03  mag=     0.0000
  17 F= -.97233767E+03 E0= -.97233767E+03  d E =-.972338E+03  mag=     0.0000
  18 F= -.97233861E+03 E0= -.97233861E+03  d E =-.972339E+03  mag=     0.0000
  19 F= -.97233601E+03 E0= -.97233601E+03  d E =-.972336E+03  mag=     0.0000
  20 F= -.97233786E+03 E0= -.97233786E+03  d E =-.972338E+03  mag=     0.0000
  21 F= -.97233843E+03 E0= -.97233843E+03  d E =-.972338E+03  mag=     0.0000
  22 F= -.97234062E+03 E0= -.97234062E+03  d E =-.972341E+03  mag=     0.0000
   1 F= -.97233865E+03 E0= -.97233865E+03  d E =-.798522E-20  mag=     0.0000

       N       E                     dE             d eps       ncg     rms          rms(c)
DAV:   1    -0.972338913490E+03   -0.97234E+03   -0.32914E-03  1704   0.146E-01    0.110E-01
DAV:   2    -0.972338686480E+03    0.22701E-03   -0.11525E-03  1152   0.932E-02    0.811E-02
DAV:   3    -0.972338639273E+03    0.47206E-04   -0.13928E-03  1320   0.663E-02    0.261E-02
DAV:   4    -0.972338645657E+03   -0.63832E-05   -0.13116E-04   680   0.316E-02
   1 F= -.97233865E+03 E0= -.97233865E+03  d E =-.798522E-20  mag=     0.0000

  free  energy   TOTEN  =      -972.33864566 eV
  energy  without entropy=     -972.33864566  energy(sigma->0) =     -972.33864566
```

At this charge every ion could keep its nominal one. It started from the perfect crystal's positions, slightly shaken. In 23 steps F fell by 5.57 eV, E0 ended at −972.3387 eV, and the largest force ended at 0.064 eV/Å. The cell's moment is 0.00 μB, against 0.00 without the defect. The relaxation and the second sampling of k took 78 min of wall time on 16 CPU cores.

Its atoms are O 1 to 16, Ti 17 to 24, Mn 25 to 40 and Se 41 to 73. These are the relaxed atoms nearest to the defect, and any others that moved far, with the moments that VASP found in their spheres.

| Atom | From the defect (Å) | Offset x, y, z (Å) | Moved (Å) | Moment (μB) |
|---|---|---|---|---|
| Se73 (the defect's) | 0.00 | 0.00 0.00 0.00 |  | 0.02 |
| Se69 | 2.40 | 0.16 −1.06 −2.14 | 0.23 | −0.05 |
| Se41 | 2.56 | −1.78 −1.48 1.11 | 0.63 | −0.04 |
| Se58 | 2.65 | 1.85 1.58 −1.06 | 0.74 | 0.01 |
| Mn35 | 2.79 | 0.02 2.77 0.34 | 0.36 | −4.44 |
| Se44 | 2.90 | 1.97 −1.70 1.27 | 0.15 | −0.01 |
| Se46 | 2.92 | −1.92 1.75 −1.34 | 0.15 | −0.01 |
| Mn39 | 2.94 | 0.01 −2.94 −0.12 | 0.42 | −4.43 |
| Se67 | 2.98 | −0.34 1.29 2.66 | 0.62 | −0.02 |
| Mn30 | 3.50 | −3.50 0.00 −0.01 | 0.09 | 4.43 |
| Mn38 | 3.57 | 3.57 0.09 −0.01 | 0.03 | 4.45 |
| Mn25 | 3.74 | 1.21 −0.53 3.49 | 0.09 | 4.50 |
| Ti17 | 4.01 | −1.71 0.16 −3.62 | 0.14 | −0.05 |
| Se56 | 4.30 | −3.28 −1.76 −2.15 | 0.19 | 0.00 |
| Se68 | 4.58 | 2.10 3.71 1.69 | 0.35 | 0.00 |
| O13 | 5.12 | 1.37 −1.55 −4.69 | 0.61 | 0.00 |
| O8 | 5.33 | −1.62 −1.12 −4.96 | 0.33 | 0.02 |
| Mn40 | 5.61 | 2.45 −3.15 −3.94 | 0.36 | −4.50 |

VASP's levels round the last filled one were these, in eV.

```
 spin component 1
 k-point     1 :       0.2300    0.2280    0.2500
  band No.  band energies     occupation
    287       3.7023      1.00000
    288       3.8384      1.00000
    289       3.8539      1.00000
    290       3.8911      1.00000
    291       3.9754      1.00000
    292       4.0766      1.00000
    293       5.0968      0.00000
    294       5.1917      0.00000
    295       5.2112      0.00000
    296       5.2516      0.00000
    297       5.3097      0.00000
    298       5.3706      0.00000
 spin component 2
 k-point     1 :       0.2300    0.2280    0.2500
  band No.  band energies     occupation
    287       3.6797      1.00000
    288       3.7267      1.00000
    289       3.7909      1.00000
    290       3.8885      1.00000
    291       4.0065      1.00000
    292       4.1224      1.00000
    293       5.0621      0.00000
    294       5.1828      0.00000
    295       5.2284      0.00000
    296       5.2887      0.00000
    297       5.3497      0.00000
    298       5.3640      0.00000
```

The mean potential at the atoms differs from the perfect cell's so that −0.181 eV is added to each, and the perfect cell's highest filled level, 3.838 eV, is taken away. The shares are from VASP's projections on the atoms.

| Spin | Band | Level (eV) | Filling | Atoms spanned | Largest shares |
|---|---|---|---|---|---|
| up | 292 | 0.06 | 1.00 | 22.2 | Se58 12%, Se67 7%, Mn34 6% |
| up | 293 | 1.08 | 0.00 | 10.9 | Ti21 14%, Ti20 13%, Ti23 11% |
| down | 292 | 0.10 | 1.00 | 15.4 | Se41 13%, Se69 13%, Se58 12% |
| down | 293 | 1.04 | 0.00 | 12.2 | Ti20 16%, Ti21 15%, Ti18 10% |

VASP's potentials at the atoms were these, in eV.

```
       1 -75.1856       2 -75.0583       3 -75.3169       4 -75.3300       5 -75.0950
       6 -75.2286       7 -75.3198       8 -75.3842       9 -75.2197      10 -75.2242
      11 -75.3527      12 -75.3069      13 -75.1897      14 -75.0946      15 -75.3178
      16 -75.3248      17 -58.8435      18 -58.8282      19 -58.7216      20 -58.7686
      21 -58.8386      22 -58.7892      23 -58.7373      24 -58.7416      25 -75.6716
      26 -75.8057      27 -75.7952      28 -75.7260      29 -75.6474      30 -75.7362
      31 -75.8324      32 -75.7248      33 -75.7981      34 -75.8520      35 -75.6594
      36 -75.7939      37 -75.8599      38 -75.7262      39 -75.6363      40 -75.8881
      41 -57.9023      42 -58.7766      43 -58.5965      44 -58.6043      45 -58.4840
      46 -58.5750      47 -58.2187      48 -58.5081      49 -58.7352      50 -58.6683
      51 -58.7925      52 -58.6723      53 -58.5817      54 -58.6858      55 -58.4587
      56 -58.6050      57 -58.8060      58 -57.6241      59 -58.7528      60 -58.7580
      61 -58.4110      62 -58.8009      63 -58.5059      64 -58.8017      65 -58.7594
      66 -58.6839      67 -57.3577      68 -58.6657      69 -58.0388      70 -58.7103
      71 -58.4187      72 -58.6146      73 -59.5613
```

The point-charge model gives +0.510 eV for the images. Beyond 5.37 Å the 39 far atoms' potentials differ from the model's by −0.186 V, with a scatter of 0.070 V. So E_corr = 0.510 − (−2)(−0.186) = +0.138 eV.

E_defect − E_perfect = −972.3387 − (−969.4426) = −2.896 eV.

With the second sampling of k the same atoms gave this.

```
   1 F= -.97256162E+03 E0= -.97256162E+03  d E =-.384765E-32  mag=    -0.0000
```

There the difference is −972.5616 − (−969.6592) = −2.902 eV. The error bar is √(0.006² + 0.140² + 0.004²), which is rounded to 0.14 eV.

Against the pure elements, with E_F = 0, E_f = −2.896 + (0.138) − (−14.159) + (−2)(3.887) = 3.63 ± 0.14 eV. It becomes 3.63 − (0.12) = 3.50 eV when O-rich and 3.63 − (0.12) = 3.50 eV when O-poor.

##### Charge −2, another start, from void 6

VASP printed this energy after each step of the relaxation, in eV, and then these last iterations.

```
   1 F= -.97123229E+03 E0= -.97123229E+03  d E =-.171966E-07  mag=    -0.0000
   1 F= -.97153985E+03 E0= -.97153985E+03  d E =-.971540E+03  mag=     0.0044
   2 F= -.97165158E+03 E0= -.97165158E+03  d E =-.971652E+03  mag=    -0.0015
   3 F= -.97172586E+03 E0= -.97172586E+03  d E =-.971726E+03  mag=     0.0008
   4 F= -.97176092E+03 E0= -.97176092E+03  d E =-.971761E+03  mag=     0.0007
   5 F= -.97178195E+03 E0= -.97178195E+03  d E =-.971782E+03  mag=    -0.0020
   6 F= -.97179387E+03 E0= -.97179387E+03  d E =-.971794E+03  mag=     0.0001
   7 F= -.97181599E+03 E0= -.97181599E+03  d E =-.971816E+03  mag=    -0.0006
   8 F= -.97184665E+03 E0= -.97184665E+03  d E =-.971847E+03  mag=    -0.0004
   9 F= -.97173750E+03 E0= -.97173750E+03  d E =-.971737E+03  mag=    -0.0001
  10 F= -.97189471E+03 E0= -.97189471E+03  d E =-.971895E+03  mag=     0.0001
  11 F= -.97190800E+03 E0= -.97190800E+03  d E =-.971908E+03  mag=     0.0000
  12 F= -.97191842E+03 E0= -.97191842E+03  d E =-.971918E+03  mag=     0.0003
  13 F= -.97192109E+03 E0= -.97192109E+03  d E =-.971921E+03  mag=    -0.0004
  14 F= -.97191710E+03 E0= -.97191710E+03  d E =-.971917E+03  mag=     0.0005
  15 F= -.97192234E+03 E0= -.97192234E+03  d E =-.971922E+03  mag=     0.0000
  16 F= -.97192191E+03 E0= -.97192191E+03  d E =-.971922E+03  mag=    -0.0000
  17 F= -.97192275E+03 E0= -.97192275E+03  d E =-.971923E+03  mag=     0.0002
  18 F= -.97191910E+03 E0= -.97191910E+03  d E =-.971919E+03  mag=     0.0001
  19 F= -.97192309E+03 E0= -.97192309E+03  d E =-.971923E+03  mag=    -0.0001
   1 F= -.97192244E+03 E0= -.97192244E+03  d E =-.201504E-19  mag=     0.0000

       N       E                     dE             d eps       ncg     rms          rms(c)
...
DAV:   6    -0.971925357409E+03    0.24403E-02   -0.11555E-02  1608   0.294E-01    0.770E-01
DAV:   7    -0.971922809610E+03    0.25478E-02   -0.19956E-02  1536   0.336E-01    0.444E-01
DAV:   8    -0.971922625462E+03    0.18415E-03   -0.57106E-03  1344   0.199E-01    0.296E-01
DAV:   9    -0.971922464417E+03    0.16105E-03   -0.45723E-04   816   0.944E-02    0.184E-01
DAV:  10    -0.971922454582E+03    0.98346E-05   -0.28914E-03  1520   0.135E-01    0.889E-02
DAV:  11    -0.971922439903E+03    0.14679E-04   -0.66096E-04   976   0.694E-02
   1 F= -.97192244E+03 E0= -.97192244E+03  d E =-.201504E-19  mag=     0.0000

  free  energy   TOTEN  =      -971.92243990 eV
  energy  without entropy=     -971.92243990  energy(sigma->0) =     -971.92243990
```

At this charge every ion could keep its nominal one. It started from PET-OMat's structure, slightly shaken. In 21 steps F fell by 0.69 eV, E0 ended at −971.9224 eV, and the largest force ended at 0.031 eV/Å. The cell's moment is 0.00 μB, against 0.00 without the defect. The relaxation and the second sampling of k took 61 min of wall time on 16 CPU cores.

Its atoms are O 1 to 16, Ti 17 to 24, Mn 25 to 40 and Se 41 to 73. These are the relaxed atoms nearest to the defect, and any others that moved far, with the moments that VASP found in their spheres.

| Atom | From the defect (Å) | Offset x, y, z (Å) | Moved (Å) | Moment (μB) |
|---|---|---|---|---|
| Se73 (the defect's) | 0.00 | 0.00 0.00 0.00 |  | 0.01 |
| Se70 | 2.35 | 1.03 0.19 −2.10 | 1.00 | 0.20 |
| Mn26 | 2.49 | −1.13 −2.20 0.34 | 0.44 | 4.40 |
| Mn31 | 2.62 | 2.55 0.59 0.20 | 0.18 | −4.41 |
| Se47 | 2.90 | −1.35 −0.50 2.52 | 0.47 | −0.21 |
| Se57 | 2.94 | 1.00 2.32 1.51 | 0.05 | 0.00 |
| Mn38 | 3.30 | −1.02 3.14 0.00 | 0.22 | 4.45 |
| Se66 | 3.37 | −2.97 −1.03 −1.22 | 0.10 | 0.01 |
| Se72 | 3.38 | −0.94 2.01 −2.55 | 0.75 | 0.25 |
| Se44 | 3.41 | −2.58 1.71 1.44 | 0.09 | −0.22 |
| Se59 | 3.47 | 2.24 −1.12 2.40 | 0.23 | −0.01 |
| Se65 | 3.57 | 1.01 −3.01 1.63 | 0.15 | 0.00 |
| Ti22 | 3.93 | 0.64 0.66 3.82 | 0.17 | 0.03 |
| Se48 | 4.05 | −0.56 −3.49 −1.98 | 0.08 | 0.00 |
| O10 | 6.16 | −0.57 4.27 −4.40 | 0.53 | 0.02 |

VASP's levels round the last filled one were these, in eV.

```
 spin component 1
 k-point     1 :       0.2300    0.2280    0.2500
  band No.  band energies     occupation
    287       3.6367      1.00000
    288       3.7771      1.00000
    289       3.8711      1.00000
    290       3.8956      1.00000
    291       4.0389      1.00000
    292       4.3478      1.00000
    293       5.0629      0.00000
    294       5.1584      0.00000
    295       5.2007      0.00000
    296       5.2471      0.00000
    297       5.3068      0.00000
    298       5.3474      0.00000
 spin component 2
 k-point     1 :       0.2300    0.2280    0.2500
  band No.  band energies     occupation
    287       3.6599      1.00000
    288       3.7751      1.00000
    289       3.7963      1.00000
    290       3.8359      1.00000
    291       3.8927      1.00000
    292       4.3298      1.00000
    293       4.9726      0.00000
    294       5.1132      0.00000
    295       5.2058      0.00000
    296       5.2634      0.00000
    297       5.3193      0.00000
    298       5.3770      0.00000
```

The mean potential at the atoms differs from the perfect cell's so that −0.170 eV is added to each, and the perfect cell's highest filled level, 3.838 eV, is taken away. The shares are from VASP's projections on the atoms.

| Spin | Band | Level (eV) | Filling | Atoms spanned | Largest shares |
|---|---|---|---|---|---|
| up | 292 | 0.34 | 1.00 | 6.9 | Se72 26%, Se70 26%, Ti23 6% |
| up | 293 | 1.05 | 0.00 | 16.1 | Se47 11%, Ti24 10%, Se44 10% |
| down | 292 | 0.32 | 1.00 | 5.7 | Se47 30%, Se44 28%, Ti22 5% |
| down | 293 | 0.96 | 0.00 | 9.9 | Se72 20%, Se70 17%, Ti23 16% |

VASP's potentials at the atoms were these, in eV.

```
       1 -75.1808       2 -75.0849       3 -75.3353       4 -75.3328       5 -75.1201
       6 -75.1992       7 -75.3053       8 -75.2877       9 -75.0495      10 -75.0453
      11 -75.3442      12 -75.3536      13 -75.1228      14 -75.1890      15 -75.3085
      16 -75.2562      17 -58.8057      18 -58.8200      19 -58.8176      20 -58.7327
      21 -58.7309      22 -58.7258      23 -58.7117      24 -58.6410      25 -75.5447
      26 -75.6695      27 -75.7695      28 -75.7560      29 -75.7888      30 -75.7838
      31 -75.6975      32 -75.8915      33 -75.7842      34 -75.8783      35 -75.7617
      36 -75.8038      37 -75.8236      38 -75.7301      39 -75.7230      40 -75.7643
      41 -58.7177      42 -58.3451      43 -58.7496      44 -57.8771      45 -58.4552
      46 -58.7004      47 -57.8532      48 -58.7299      49 -58.8286      50 -58.8056
      51 -58.4782      52 -58.7814      53 -58.2905      54 -58.7765      55 -58.4999
      56 -58.8041      57 -58.5289      58 -58.7342      59 -58.6625      60 -58.7125
      61 -58.4407      62 -58.7633      63 -58.5101      64 -58.7107      65 -58.6940
      66 -58.7064      67 -58.5986      68 -58.6785      69 -58.4752      70 -58.8462
      71 -58.4046      72 -57.9241      73 -58.4446
```

The point-charge model gives +0.510 eV for the images. Beyond 5.37 Å the 42 far atoms' potentials differ from the model's by −0.216 V, with a scatter of 0.082 V. So E_corr = 0.510 − (−2)(−0.216) = +0.078 eV.

E_defect − E_perfect = −971.9224 − (−969.4426) = −2.480 eV.

With the second sampling of k the same atoms gave this.

```
   1 F= -.97207410E+03 E0= -.97207410E+03  d E =-.401187E-12  mag=    -0.0000
```

There the difference is −972.0741 − (−969.6592) = −2.415 eV. The error bar is √(0.065² + 0.163² + 0.002²), which is rounded to 0.18 eV.

Against the pure elements, with E_F = 0, E_f = −2.480 + (0.078) − (−14.159) + (−2)(3.887) = 3.98 ± 0.18 eV. It becomes 3.98 − (0.12) = 3.86 eV when O-rich and 3.98 − (0.12) = 3.86 eV when O-poor. The first start shown for this charge has a formation energy lower by 0.356 eV, and that one counts.

##### Charge −2, another start

VASP printed this energy after each step of the relaxation, in eV, and then these last iterations.

```
   1 F= -.95528389E+03 E0= -.95528377E+03  d E =-.234618E-03  mag=    -2.0106
   1 F= -.96451393E+03 E0= -.96451029E+03  d E =-.964514E+03  mag=    -0.0484
   2 F= -.96888059E+03 E0= -.96888058E+03  d E =-.968881E+03  mag=    -0.0010
   3 F= -.97018913E+03 E0= -.97018913E+03  d E =-.970189E+03  mag=    -0.0007
   4 F= -.97085158E+03 E0= -.97085158E+03  d E =-.970852E+03  mag=    -0.0006
   5 F= -.97130162E+03 E0= -.97130162E+03  d E =-.971302E+03  mag=    -0.0003
   6 F= -.97149585E+03 E0= -.97149585E+03  d E =-.971496E+03  mag=     0.0003
   7 F= -.97162169E+03 E0= -.97162169E+03  d E =-.971622E+03  mag=    -0.0011
   8 F= -.97169500E+03 E0= -.97169500E+03  d E =-.971695E+03  mag=     0.0007
   9 F= -.97174999E+03 E0= -.97174999E+03  d E =-.971750E+03  mag=    -0.0005
  10 F= -.97178248E+03 E0= -.97178248E+03  d E =-.971782E+03  mag=     0.0000
  11 F= -.97180741E+03 E0= -.97180741E+03  d E =-.971807E+03  mag=     0.0000
  12 F= -.97182632E+03 E0= -.97182632E+03  d E =-.971826E+03  mag=    -0.0001
  13 F= -.97184295E+03 E0= -.97184295E+03  d E =-.971843E+03  mag=    -0.0003
  14 F= -.97185700E+03 E0= -.97185700E+03  d E =-.971857E+03  mag=     0.0001
  15 F= -.97186840E+03 E0= -.97186840E+03  d E =-.971868E+03  mag=     0.0003
  16 F= -.97188002E+03 E0= -.97188002E+03  d E =-.971880E+03  mag=    -0.0000
  17 F= -.97188753E+03 E0= -.97188753E+03  d E =-.971888E+03  mag=    -0.0000
  18 F= -.97189258E+03 E0= -.97189258E+03  d E =-.971893E+03  mag=    -0.0003
  19 F= -.97188960E+03 E0= -.97188960E+03  d E =-.971890E+03  mag=    -0.0001
  20 F= -.97189731E+03 E0= -.97189731E+03  d E =-.971897E+03  mag=     0.0003
  21 F= -.97189854E+03 E0= -.97189854E+03  d E =-.971899E+03  mag=     0.0002
   1 F= -.97190049E+03 E0= -.97190049E+03  d E =-.319901E-11  mag=     0.0000

       N       E                     dE             d eps       ncg     rms          rms(c)
...
DAV:   4    -0.971897881500E+03    0.72890E-01   -0.30155E-01  1584   0.217E+00    0.763E-01
DAV:   5    -0.971903068502E+03   -0.51870E-02   -0.87046E-02  1344   0.767E-01    0.724E-01
DAV:   6    -0.971901275661E+03    0.17928E-02   -0.11524E-02  1664   0.281E-01    0.483E-01
DAV:   7    -0.971900579391E+03    0.69627E-03   -0.55377E-03  1560   0.194E-01    0.309E-01
DAV:   8    -0.971900510801E+03    0.68591E-04   -0.17928E-03  1200   0.114E-01    0.176E-01
DAV:   9    -0.971900487764E+03    0.23037E-04   -0.35416E-04   768   0.646E-02
   1 F= -.97190049E+03 E0= -.97190049E+03  d E =-.319901E-11  mag=     0.0000

  free  energy   TOTEN  =      -971.90048776 eV
  energy  without entropy=     -971.90048776  energy(sigma->0) =     -971.90048776
```

At this charge every ion could keep its nominal one. It started from PET-MAD's structure, slightly shaken. In 23 steps F fell by 16.62 eV, E0 ended at −971.9005 eV, and the largest force ended at 0.065 eV/Å. The cell's moment is 0.00 μB, against 0.00 without the defect. The relaxation and the second sampling of k took 84 min of wall time on 16 CPU cores.

Its atoms are O 1 to 16, Ti 17 to 24, Mn 25 to 40 and Se 41 to 73. These are the relaxed atoms nearest to the defect, and any others that moved far, with the moments that VASP found in their spheres.

| Atom | From the defect (Å) | Offset x, y, z (Å) | Moved (Å) | Moment (μB) |
|---|---|---|---|---|
| Se73 (the defect's) | 0.00 | 0.00 0.00 0.00 |  | −0.03 |
| Se67 | 2.31 | 0.03 1.45 −1.80 | 0.62 | −0.02 |
| Mn25 | 2.55 | 2.19 −1.32 −0.05 | 0.95 | 4.52 |
| Mn40 | 2.66 | 1.10 1.90 1.49 | 0.15 | −4.48 |
| O1 | 2.66 | 0.46 −2.62 0.09 | 0.57 | 0.00 |
| Ti18 | 2.79 | −1.40 −2.38 −0.38 | 0.23 | 0.00 |
| O15 | 2.93 | −2.32 1.53 0.94 | 0.58 | 0.00 |
| O14 | 3.00 | 2.72 0.69 1.05 | 0.39 | 0.01 |
| O12 | 3.10 | −2.82 −1.26 0.26 | 0.14 | 0.02 |
| Ti24 | 3.11 | −1.48 2.73 −0.22 | 0.14 | 0.04 |
| Se41 | 3.25 | −1.19 −1.37 −2.69 | 0.29 | −0.01 |
| Se45 | 3.34 | −1.11 −1.03 2.98 | 0.13 | −0.02 |
| O13 | 3.44 | 0.10 3.40 0.48 | 0.47 | 0.00 |
| Ti19 | 3.55 | −3.23 0.06 1.45 | 0.20 | −0.03 |
| Mn28 | 4.02 | 0.85 −3.51 1.78 | 0.33 | −4.48 |

VASP's levels round the last filled one were these, in eV.

```
 spin component 1
 k-point     1 :       0.2300    0.2280    0.2500
  band No.  band energies     occupation
    287       3.7166      1.00000
    288       3.8069      1.00000
    289       3.8836      1.00000
    290       4.0093      1.00000
    291       4.0415      1.00000
    292       4.2432      1.00000
    293       5.1344      0.00000
    294       5.1789      0.00000
    295       5.2161      0.00000
    296       5.2655      0.00000
    297       5.3544      0.00000
    298       5.4346      0.00000
 spin component 2
 k-point     1 :       0.2300    0.2280    0.2500
  band No.  band energies     occupation
    287       3.6940      1.00000
    288       3.7587      1.00000
    289       3.8344      1.00000
    290       3.8788      1.00000
    291       3.9988      1.00000
    292       4.2293      1.00000
    293       5.1169      0.00000
    294       5.2199      0.00000
    295       5.2684      0.00000
    296       5.3250      0.00000
    297       5.3709      0.00000
    298       5.3989      0.00000
```

The mean potential at the atoms differs from the perfect cell's so that −0.188 eV is added to each, and the perfect cell's highest filled level, 3.838 eV, is taken away. The shares are from VASP's projections on the atoms.

| Spin | Band | Level (eV) | Filling | Atoms spanned | Largest shares |
|---|---|---|---|---|---|
| up | 292 | 0.22 | 1.00 | 11.9 | Se67 19%, Se41 16%, Ti18 8% |
| up | 293 | 1.11 | 0.00 | 11.2 | Ti22 20%, Ti17 16%, Ti23 10% |
| down | 292 | 0.20 | 1.00 | 7.3 | Se41 29%, Se67 21%, Mn39 6% |
| down | 293 | 1.09 | 0.00 | 10.4 | Ti20 17%, Ti22 16%, Ti23 15% |

VASP's potentials at the atoms were these, in eV.

```
       1 -74.6411       2 -75.1146       3 -74.9783       4 -75.4672       5 -75.1260
       6 -75.0737       7 -75.4336       8 -75.1891       9 -75.2796      10 -75.0666
      11 -75.3796      12 -74.9317      13 -74.8919      14 -75.0080      15 -74.9838
      16 -75.2794      17 -58.7456      18 -58.5828      19 -58.5243      20 -58.8528
      21 -58.6439      22 -58.9049      23 -58.6883      24 -58.5795      25 -75.7741
      26 -75.8713      27 -75.7738      28 -75.6139      29 -75.6508      30 -75.6034
      31 -75.8136      32 -75.6833      33 -75.7181      34 -75.7358      35 -75.9719
      36 -75.8558      37 -75.8179      38 -75.8406      39 -75.5256      40 -75.6080
      41 -57.1819      42 -58.8396      43 -58.4856      44 -58.6687      45 -58.5527
      46 -58.7034      47 -58.5765      48 -58.6954      49 -58.6791      50 -58.7909
      51 -58.6922      52 -58.6659      53 -58.6228      54 -58.7155      55 -58.2320
      56 -58.6920      57 -58.8176      58 -58.7771      59 -58.8421      60 -58.6849
      61 -58.6549      62 -58.8099      63 -58.3259      64 -58.6855      65 -58.8397
      66 -58.7251      67 -58.1677      68 -58.7354      69 -58.4334      70 -58.8481
      71 -58.4014      72 -58.6772      73 -58.3428
```

The point-charge model gives +0.510 eV for the images. Beyond 5.37 Å the 39 far atoms' potentials differ from the model's by −0.176 V, with a scatter of 0.082 V. So E_corr = 0.510 − (−2)(−0.176) = +0.159 eV.

E_defect − E_perfect = −971.9005 − (−969.4426) = −2.458 eV.

With the second sampling of k the same atoms gave this.

```
   1 F= -.97206038E+03 E0= -.97206038E+03  d E =-.131948E-12  mag=    -0.0000
```

There the difference is −972.0604 − (−969.6592) = −2.401 eV. The error bar is √(0.057² + 0.163² + 0.002²), which is rounded to 0.17 eV.

Against the pure elements, with E_F = 0, E_f = −2.458 + (0.159) − (−14.159) + (−2)(3.887) = 4.09 ± 0.17 eV. It becomes 4.09 − (0.12) = 3.96 eV when O-rich and 4.09 − (0.12) = 3.96 eV when O-poor. The first start shown for this charge has a formation energy lower by 0.460 eV, and that one counts.

##### Its transition levels

Its lowest states cross where E_F = (3.63 − (1.91))/2 = 0.86 eV, from 0 to −2.

#### The Se-on-O antisite, on site O1

##### Charge +1

VASP printed this energy after each step of the relaxation, in eV, and then these last iterations.

```
   1 F= -.97514299E+03 E0= -.97514257E+03  d E =-.842005E-03  mag=    -0.9790
   1 F= -.97796905E+03 E0= -.97796898E+03  d E =-.977969E+03  mag=    -0.9959
   2 F= -.97874920E+03 E0= -.97874920E+03  d E =-.978749E+03  mag=    -0.9992
   3 F= -.97896597E+03 E0= -.97896597E+03  d E =-.978966E+03  mag=    -1.0002
   4 F= -.97901950E+03 E0= -.97901950E+03  d E =-.979019E+03  mag=    -1.0001
   5 F= -.97904510E+03 E0= -.97904510E+03  d E =-.979045E+03  mag=    -0.9998
   6 F= -.97906145E+03 E0= -.97906145E+03  d E =-.979061E+03  mag=    -0.9998
   7 F= -.97907215E+03 E0= -.97907215E+03  d E =-.979072E+03  mag=    -1.0000
   8 F= -.97907434E+03 E0= -.97907434E+03  d E =-.979074E+03  mag=    -0.9999
   9 F= -.97908080E+03 E0= -.97908080E+03  d E =-.979081E+03  mag=    -1.0000
  10 F= -.97907502E+03 E0= -.97907502E+03  d E =-.979075E+03  mag=    -1.0001
  11 F= -.97908318E+03 E0= -.97908318E+03  d E =-.979083E+03  mag=    -0.9999
  12 F= -.97908171E+03 E0= -.97908171E+03  d E =-.979082E+03  mag=    -1.0000
  13 F= -.97908293E+03 E0= -.97908293E+03  d E =-.979083E+03  mag=    -1.0000
  14 F= -.97906980E+03 E0= -.97906980E+03  d E =-.979070E+03  mag=    -1.0000
  15 F= -.97908377E+03 E0= -.97908377E+03  d E =-.979084E+03  mag=    -1.0000
  16 F= -.97908347E+03 E0= -.97908347E+03  d E =-.979083E+03  mag=    -1.0000
   1 F= -.97908470E+03 E0= -.97908470E+03  d E =-.439947E-09  mag=    -1.0000

       N       E                     dE             d eps       ncg     rms          rms(c)
...
DAV:   3    -0.979121496890E+03    0.58887E-01   -0.64092E-02  1624   0.120E+00    0.116E+00
DAV:   4    -0.979084015045E+03    0.37482E-01   -0.15183E-01  1512   0.154E+00    0.554E-01
DAV:   5    -0.979086475846E+03   -0.24608E-02   -0.47878E-02  1312   0.562E-01    0.542E-01
DAV:   6    -0.979085149565E+03    0.13263E-02   -0.84138E-03  1544   0.236E-01    0.341E-01
DAV:   7    -0.979084775382E+03    0.37418E-03   -0.28731E-03  1408   0.144E-01    0.232E-01
DAV:   8    -0.979084700257E+03    0.75125E-04   -0.77841E-04  1016   0.774E-02
   1 F= -.97908470E+03 E0= -.97908470E+03  d E =-.439947E-09  mag=    -1.0000

  free  energy   TOTEN  =      -979.08470026 eV
  energy  without entropy=     -979.08470026  energy(sigma->0) =     -979.08470026
```

It started from the perfect crystal's positions, with the bonds round one or two ions bent to hold the extra charge, slightly shaken. In 18 steps F fell by 3.94 eV, E0 ended at −979.0847 eV, and the largest force ended at 0.046 eV/Å. The cell's moment is −1.00 μB, against 0.00 without the defect. The relaxation and the second sampling of k took 45 min of wall time on 16 CPU cores.

Its atoms are O 1 to 15, Ti 16 to 23, Mn 24 to 39 and Se 40 to 72. These are the relaxed atoms nearest to the defect, and any others that moved far, with the moments that VASP found in their spheres.

| Atom | From the defect (Å) | Offset x, y, z (Å) | Moved (Å) | Moment (μB) |
|---|---|---|---|---|
| Se40 (the defect's) | 0.00 | 0.00 0.00 0.00 | 0.39 | −0.04 |
| Ti17 | 2.46 | −2.23 −0.82 −0.65 | 0.37 | 0.04 |
| Mn27 | 2.46 | 0.84 −1.71 1.56 | 0.35 | −4.47 |
| Mn24 | 2.56 | 1.80 1.50 −1.03 | 0.78 | 4.40 |
| O2 | 3.27 | −2.42 −2.13 0.58 | 0.24 | −0.01 |
| Se43 | 3.28 | −0.46 −2.52 −2.05 | 0.18 | 0.00 |
| O13 | 3.33 | 2.18 2.42 0.72 | 0.25 | 0.00 |
| Se41 | 3.37 | −1.56 0.67 −2.91 | 0.06 | −0.01 |
| Se67 | 3.46 | −0.35 2.61 −2.25 | 0.10 | 0.00 |
| O11 | 3.47 | −3.44 0.45 −0.08 | 0.36 | 0.01 |
| Se45 | 3.50 | −1.71 0.76 2.95 | 0.24 | −0.04 |
| Se48 | 3.64 | 2.29 0.02 2.82 | 0.10 | −0.02 |
| O14 | 3.75 | −2.23 2.96 0.58 | 0.06 | −0.01 |
| Se44 | 3.75 | 2.18 −0.04 −3.06 | 0.16 | −0.09 |

VASP's levels round the last filled one were these, in eV.

```
 spin component 1
 k-point     1 :       0.2300    0.2280    0.2500
  band No.  band energies     occupation
    282       3.4124      1.00000
    283       3.4980      1.00000
    284       3.5712      1.00000
    285       3.7342      1.00000
    286       3.8581      1.00000
    287       3.9073      1.00000
    288       4.0738      0.00000
    289       5.0684      0.00000
    290       5.1086      0.00000
    291       5.1814      0.00000
    292       5.1973      0.00000
    293       5.2105      0.00000
 spin component 2
 k-point     1 :       0.2300    0.2280    0.2500
  band No.  band energies     occupation
    283       3.5174      1.00000
    284       3.6721      1.00000
    285       3.6888      1.00000
    286       3.7943      1.00000
    287       3.8412      1.00000
    288       3.9064      1.00000
    289       5.0091      0.00000
    290       5.1033      0.00000
    291       5.1745      0.00000
    292       5.1917      0.00000
    293       5.2408      0.00000
    294       5.2517      0.00000
```

The mean potential at the atoms differs from the perfect cell's so that −0.059 eV is added to each, and the perfect cell's highest filled level, 3.838 eV, is taken away. The shares are from VASP's projections on the atoms.

| Spin | Band | Level (eV) | Filling | Atoms spanned | Largest shares |
|---|---|---|---|---|---|
| up | 287 | 0.01 | 1.00 | 27.8 | Mn29 10%, Se60 8%, Se63 6% |
| up | 288 | 0.18 | 0.00 | 21.1 | Se44 11%, Se47 9%, Mn24 8% |
| down | 288 | 0.01 | 1.00 | 29.8 | Se45 8%, Se69 7%, Se61 6% |
| down | 289 | 1.11 | 0.00 | 19.2 | Ti17 10%, Ti21 10%, Ti19 7% |

The orbital that holds the hole, or part of it, spans 21.1 atoms and lies near the valence band's edge, so the hole has gone to the band. From this start the defect doesn't localise that carrier, so this isn't counted as a charge state of its own. The carrier is taken as free, which leaves out any weaker binding.

##### Charge 0

VASP printed this energy after each step of the relaxation, in eV, and then these last iterations.

```
   1 F= -.94854463E+03 E0= -.94854463E+03  d E =-.714755E-39  mag=    -2.0000
   1 F= -.96725813E+03 E0= -.96725813E+03  d E =-.967258E+03  mag=    -0.0004
   2 F= -.97222243E+03 E0= -.97222243E+03  d E =-.972222E+03  mag=     0.0004
   3 F= -.97393644E+03 E0= -.97393644E+03  d E =-.973936E+03  mag=     0.0006
   4 F= -.97463391E+03 E0= -.97463391E+03  d E =-.974634E+03  mag=    -0.0000
   5 F= -.97489054E+03 E0= -.97489054E+03  d E =-.974891E+03  mag=     0.0001
   6 F= -.97496472E+03 E0= -.97496472E+03  d E =-.974965E+03  mag=     0.0000
   7 F= -.97499241E+03 E0= -.97499241E+03  d E =-.974992E+03  mag=    -0.0003
   8 F= -.97500544E+03 E0= -.97500544E+03  d E =-.975005E+03  mag=    -0.0003
   9 F= -.97501492E+03 E0= -.97501492E+03  d E =-.975015E+03  mag=     0.0000
  10 F= -.97502148E+03 E0= -.97502148E+03  d E =-.975021E+03  mag=     0.0001
  11 F= -.97502440E+03 E0= -.97502440E+03  d E =-.975024E+03  mag=    -0.0001
  12 F= -.97501177E+03 E0= -.97501177E+03  d E =-.975012E+03  mag=     0.0002
  13 F= -.97502687E+03 E0= -.97502687E+03  d E =-.975027E+03  mag=     0.0000
  14 F= -.97502768E+03 E0= -.97502768E+03  d E =-.975028E+03  mag=     0.0003
  15 F= -.97502520E+03 E0= -.97502520E+03  d E =-.975025E+03  mag=    -0.0004
  16 F= -.97502852E+03 E0= -.97502852E+03  d E =-.975029E+03  mag=    -0.0001
  17 F= -.97501788E+03 E0= -.97501788E+03  d E =-.975018E+03  mag=     0.0000
  18 F= -.97502946E+03 E0= -.97502946E+03  d E =-.975029E+03  mag=     0.0000
   1 F= -.97502946E+03 E0= -.97502946E+03  d E =-.968644E-20  mag=     0.0000

       N       E                     dE             d eps       ncg     rms          rms(c)
...
DAV:   4    -0.975026639336E+03    0.95918E-01   -0.37576E-01  1584   0.267E+00    0.958E-01
DAV:   5    -0.975032369213E+03   -0.57299E-02   -0.11253E-01  1304   0.900E-01    0.842E-01
DAV:   6    -0.975030315659E+03    0.20536E-02   -0.14644E-02  1632   0.316E-01    0.589E-01
DAV:   7    -0.975029501741E+03    0.81392E-03   -0.86268E-03  1472   0.249E-01    0.350E-01
DAV:   8    -0.975029500280E+03    0.14612E-05   -0.17968E-03  1216   0.113E-01    0.208E-01
DAV:   9    -0.975029455119E+03    0.45160E-04   -0.87748E-04  1168   0.891E-02
   1 F= -.97502946E+03 E0= -.97502946E+03  d E =-.968644E-20  mag=     0.0000

  free  energy   TOTEN  =      -975.02945512 eV
  energy  without entropy=     -975.02945512  energy(sigma->0) =     -975.02945512
```

At this charge every ion could keep its nominal one. It started from PET-MAD's structure, slightly shaken. In 20 steps F fell by 26.48 eV, E0 ended at −975.0295 eV, and the largest force ended at 0.076 eV/Å. The cell's moment is 0.00 μB, against 0.00 without the defect. The relaxation and the second sampling of k took 59 min of wall time on 16 CPU cores.

Its atoms are O 1 to 15, Ti 16 to 23, Mn 24 to 39 and Se 40 to 72. These are the relaxed atoms nearest to the defect, and any others that moved far, with the moments that VASP found in their spheres.

| Atom | From the defect (Å) | Offset x, y, z (Å) | Moved (Å) | Moment (μB) |
|---|---|---|---|---|
| Se40 (the defect's) | 0.00 | 0.00 0.00 0.00 | 0.42 | 0.01 |
| Ti17 | 2.45 | −2.20 −0.84 −0.67 | 0.36 | 0.04 |
| Mn27 | 2.45 | 0.90 −1.69 1.53 | 0.36 | −4.46 |
| Mn24 | 2.57 | 1.82 1.45 −1.10 | 0.78 | 4.47 |
| O2 | 3.28 | −2.40 −2.17 0.53 | 0.25 | 0.00 |
| Se43 | 3.32 | −0.44 −2.56 −2.08 | 0.18 | 0.00 |
| O13 | 3.33 | 2.24 2.37 0.67 | 0.28 | 0.00 |
| Se41 | 3.38 | −1.55 0.64 −2.93 | 0.05 | 0.00 |
| Se67 | 3.46 | −0.33 2.58 −2.28 | 0.09 | 0.00 |
| O11 | 3.47 | −3.45 0.41 −0.11 | 0.38 | 0.02 |
| Se45 | 3.50 | −1.73 0.75 2.95 | 0.29 | −0.01 |
| Se48 | 3.65 | 2.34 0.00 2.80 | 0.14 | 0.00 |
| O14 | 3.71 | −2.23 2.91 0.54 | 0.09 | −0.01 |
| Mn39 | 3.75 | 0.62 3.47 1.28 | 0.16 | −4.51 |

VASP's levels round the last filled one were these, in eV.

```
 spin component 1
 k-point     1 :       0.2300    0.2280    0.2500
  band No.  band energies     occupation
    283       3.4949      1.00000
    284       3.5609      1.00000
    285       3.7238      1.00000
    286       3.8415      1.00000
    287       3.8961      1.00000
    288       4.0343      1.00000
    289       5.0604      0.00000
    290       5.1064      0.00000
    291       5.1727      0.00000
    292       5.1899      0.00000
    293       5.1980      0.00000
    294       5.2332      0.00000
 spin component 2
 k-point     1 :       0.2300    0.2280    0.2500
  band No.  band energies     occupation
    283       3.5236      1.00000
    284       3.6755      1.00000
    285       3.6949      1.00000
    286       3.7937      1.00000
    287       3.8431      1.00000
    288       3.8988      1.00000
    289       5.0212      0.00000
    290       5.1049      0.00000
    291       5.1733      0.00000
    292       5.2017      0.00000
    293       5.2444      0.00000
    294       5.2589      0.00000
```

The mean potential at the atoms differs from the perfect cell's so that −0.083 eV is added to each, and the perfect cell's highest filled level, 3.838 eV, is taken away. The shares are from VASP's projections on the atoms.

| Spin | Band | Level (eV) | Filling | Atoms spanned | Largest shares |
|---|---|---|---|---|---|
| up | 288 | 0.11 | 1.00 | 20.9 | Se44 12%, Se47 10%, Mn24 8% |
| up | 289 | 1.14 | 0.00 | 10.1 | Ti23 14%, Ti18 13%, Ti21 12% |
| down | 288 | −0.02 | 1.00 | 28.9 | Se45 8%, Se69 6%, Se61 6% |
| down | 289 | 1.10 | 0.00 | 18 | Ti21 10%, Ti17 9%, Ti23 9% |

E_defect − E_perfect = −975.0295 − (−969.4426) = −5.587 eV.

With the second sampling of k the same atoms gave this.

```
   1 F= -.97528256E+03 E0= -.97528256E+03  d E =-.455254E-19  mag=    -0.0001
```

There the difference is −975.2826 − (−969.6592) = −5.623 eV. The error bar is √(0.037² + 0.001²), which is rounded to 0.04 eV.

Against the pure elements, with E_F = 0, E_f = −5.587 − (−14.159) + (−5.676) = 2.90 ± 0.04 eV. It becomes 2.90 − (0.12) + (−2.49) = 0.28 eV when O-rich and 2.90 − (0.12) + (−3.02) = −0.25 eV when O-poor.

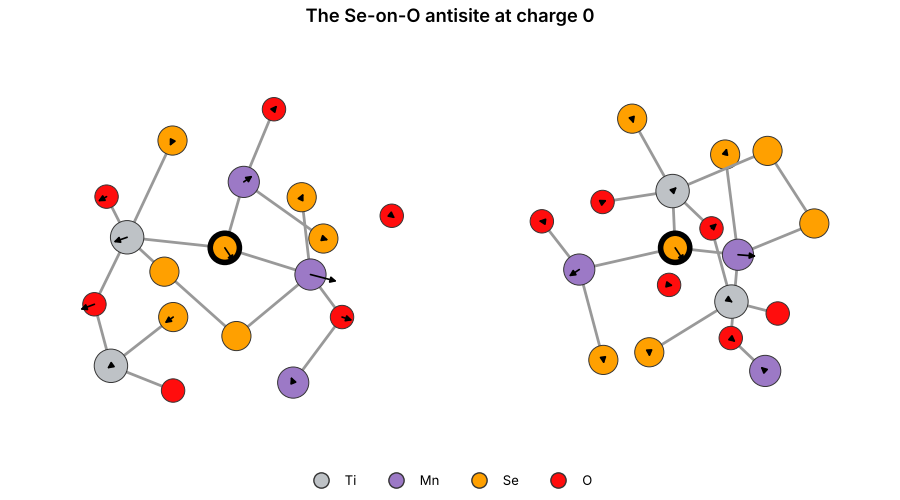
The relaxed atoms within 4.2 Å of the Se-on-O antisite at charge 0, in two views. The defect's own atom has a thick black ring. An arrow starts at an atom's new place and shows the move that brought it there, at true scale, where that is over 0.1 Å.

##### Charge −1

VASP printed this energy after each step of the relaxation, in eV, and then these last iterations.

```
   1 F= -.96618962E+03 E0= -.96618962E+03  d E =-.141521E-06  mag=    -1.0011
   2 F= -.96900367E+03 E0= -.96900367E+03  d E =-.969004E+03  mag=    -1.0000
   3 F= -.96976448E+03 E0= -.96976448E+03  d E =-.969764E+03  mag=    -1.0000
   4 F= -.97000287E+03 E0= -.97000287E+03  d E =-.970003E+03  mag=    -1.0000
   5 F= -.97006242E+03 E0= -.97006242E+03  d E =-.970062E+03  mag=    -1.0000
   6 F= -.97010128E+03 E0= -.97010128E+03  d E =-.970101E+03  mag=    -1.0000
   7 F= -.97008566E+03 E0= -.97008566E+03  d E =-.970086E+03  mag=    -1.0000
   8 F= -.97016224E+03 E0= -.97016224E+03  d E =-.970162E+03  mag=    -1.0000
   9 F= -.97018126E+03 E0= -.97018126E+03  d E =-.970181E+03  mag=    -1.0000
  10 F= -.97018795E+03 E0= -.97018795E+03  d E =-.970188E+03  mag=    -1.0000
  11 F= -.97019686E+03 E0= -.97019686E+03  d E =-.970197E+03  mag=    -1.0000
  12 F= -.97019752E+03 E0= -.97019752E+03  d E =-.970198E+03  mag=    -1.0000
  13 F= -.97019766E+03 E0= -.97019766E+03  d E =-.970198E+03  mag=    -1.0000
  14 F= -.97019752E+03 E0= -.97019752E+03  d E =-.970198E+03  mag=    -1.0000
  15 F= -.97019915E+03 E0= -.97019915E+03  d E =-.970199E+03  mag=    -1.0000
  16 F= -.97019552E+03 E0= -.97019552E+03  d E =-.970196E+03  mag=    -1.0000
  17 F= -.97019923E+03 E0= -.97019923E+03  d E =-.970199E+03  mag=    -1.0000
  18 F= -.97019287E+03 E0= -.97019287E+03  d E =-.970193E+03  mag=    -1.0000
   1 F= -.97019278E+03 E0= -.97019278E+03  d E =-.830129E-19  mag=    -1.0000

       N       E                     dE             d eps       ncg     rms          rms(c)
DAV:   1    -0.970192796019E+03   -0.97019E+03   -0.30803E-04   768   0.588E-02    0.298E-02
DAV:   2    -0.970192801714E+03   -0.56946E-05   -0.19375E-04   688   0.338E-02    0.304E-02
DAV:   3    -0.970192796057E+03    0.56568E-05   -0.25999E-05   656   0.123E-02    0.254E-02
DAV:   4    -0.970192778686E+03    0.17371E-04   -0.34098E-05   656   0.184E-02
   1 F= -.97019278E+03 E0= -.97019278E+03  d E =-.830129E-19  mag=    -1.0000

  free  energy   TOTEN  =      -970.19277869 eV
  energy  without entropy=     -970.19277869  energy(sigma->0) =     -970.19277869
```

It has 1 electron more than the nominal charges would give. It started from the perfect crystal's positions, with the bonds round one or two ions bent to hold the extra charge, slightly shaken. In 19 steps F fell by 4.00 eV, E0 ended at −970.1928 eV, and the largest force ended at 0.121 eV/Å. The cell's moment is −1.00 μB, against 0.00 without the defect. The relaxation and the second sampling of k took 65 min of wall time on 16 CPU cores.

Its atoms are O 1 to 15, Ti 16 to 23, Mn 24 to 39 and Se 40 to 72. These are the relaxed atoms nearest to the defect, and any others that moved far, with the moments that VASP found in their spheres.

| Atom | From the defect (Å) | Offset x, y, z (Å) | Moved (Å) | Moment (μB) |
|---|---|---|---|---|
| Se40 (the defect's) | 0.00 | 0.00 0.00 0.00 | 0.36 | 0.01 |
| Ti17 | 2.44 | −2.23 −0.79 −0.58 | 0.32 | 0.03 |
| Mn27 | 2.44 | 0.82 −1.64 1.62 | 0.37 | −4.45 |
| Mn24 | 2.61 | 1.80 1.58 −1.02 | 0.85 | 4.45 |
| Se43 | 3.24 | −0.51 −2.50 −2.00 | 0.17 | 0.00 |
| O2 | 3.30 | −2.46 −2.11 0.63 | 0.23 | −0.01 |
| Se41 | 3.35 | −1.61 0.74 −2.84 | 0.06 | 0.00 |
| O13 | 3.36 | 2.15 2.46 0.79 | 0.27 | 0.00 |
| Se67 | 3.48 | −0.39 2.68 −2.20 | 0.10 | 0.00 |
| O11 | 3.50 | −3.47 0.48 −0.01 | 0.33 | 0.02 |
| Se45 | 3.57 | −1.74 0.80 3.01 | 0.23 | −0.02 |
| Se48 | 3.66 | 2.26 0.09 2.87 | 0.13 | 0.00 |
| Se44 | 3.72 | 2.10 0.00 −3.07 | 0.19 | 0.00 |
| O1 | 3.72 | 2.03 −3.01 0.81 | 0.14 | −0.01 |

VASP's levels round the last filled one were these, in eV.

```
 spin component 1
 k-point     1 :       0.2300    0.2280    0.2500
  band No.  band energies     occupation
    283       3.5083      1.00000
    284       3.5755      1.00000
    285       3.7348      1.00000
    286       3.8617      1.00000
    287       3.8982      1.00000
    288       4.0620      1.00000
    289       5.0478      0.00000
    290       5.0724      0.00000
    291       5.1566      0.00000
    292       5.1675      0.00000
    293       5.1934      0.00000
    294       5.2114      0.00000
 spin component 2
 k-point     1 :       0.2300    0.2280    0.2500
  band No.  band energies     occupation
    284       3.6347      1.00000
    285       3.6775      1.00000
    286       3.7898      1.00000
    287       3.8380      1.00000
    288       3.8782      1.00000
    289       4.4612      1.00000
    290       5.0697      0.00000
    291       5.1175      0.00000
    292       5.1738      0.00000
    293       5.2026      0.00000
    294       5.2430      0.00000
    295       5.2756      0.00000
```

The mean potential at the atoms differs from the perfect cell's so that −0.100 eV is added to each, and the perfect cell's highest filled level, 3.838 eV, is taken away. The shares are from VASP's projections on the atoms.

| Spin | Band | Level (eV) | Filling | Atoms spanned | Largest shares |
|---|---|---|---|---|---|
| up | 288 | 0.12 | 1.00 | 20.5 | Se44 11%, Mn24 10%, Se71 9% |
| up | 289 | 1.11 | 0.00 | 15.7 | Ti21 11%, Ti23 10%, Ti16 10% |
| down | 289 | 0.52 | 1.00 | 6.6 | Se68 27%, Se71 26%, Ti19 7% |
| down | 290 | 1.13 | 0.00 | 8.4 | Ti23 20%, Ti16 16%, Ti18 16% |

VASP's potentials at the atoms were these, in eV.

```
       1 -75.2955       2 -75.4211       3 -75.3732       4 -75.1071       5 -75.1986
       6 -75.3721       7 -75.4257       8 -75.1978       9 -75.2555      10 -75.4079
      11 -75.4634      12 -75.2595      13 -75.1530      14 -75.4082      15 -75.3697
      16 -58.8676      17 -58.6869      18 -58.9370      19 -58.7945      20 -58.8167
      21 -58.8427      22 -58.7955      23 -58.8636      24 -75.6623      25 -75.8180
      26 -75.8545      27 -75.7496      28 -75.7930      29 -75.8073      30 -75.7913
      31 -75.6988      32 -75.7578      33 -75.7028      34 -75.6534      35 -75.8459
      36 -75.6802      37 -75.7196      38 -75.8483      39 -75.8511      40 -57.6615
      41 -58.7438      42 -58.8406      43 -58.7390      44 -58.6626      45 -58.4955
      46 -58.8039      47 -58.4850      48 -58.7412      49 -58.6046      50 -58.7339
      51 -58.7148      52 -58.7883      53 -58.5711      54 -58.7719      55 -58.5249
      56 -58.6693      57 -58.7685      58 -58.7416      59 -58.7320      60 -58.7607
      61 -58.5363      62 -58.8344      63 -58.6256      64 -58.8225      65 -58.7298
      66 -58.7822      67 -58.7020      68 -57.9911      69 -58.5351      70 -58.8217
      71 -58.0278      72 -58.8011
```

The point-charge model gives +0.128 eV for the images. Beyond 5.37 Å the 40 far atoms' potentials differ from the model's by −0.147 V, with a scatter of 0.133 V. So E_corr = 0.128 − (−1)(−0.147) = −0.019 eV.

E_defect − E_perfect = −970.1928 − (−969.4426) = −0.750 eV.

With the second sampling of k the same atoms gave this.

```
   1 F= -.97040256E+03 E0= -.97040256E+03  d E =-.355551E-61  mag=    -1.0005
```

There the difference is −970.4026 − (−969.6592) = −0.743 eV. The error bar is √(0.007² + 0.133² + 0.012²), which is rounded to 0.14 eV.

Against the pure elements, with E_F = 0, E_f = −0.750 + (−0.019) − (−14.159) + (−5.676) + (−1)(3.887) = 3.83 ± 0.14 eV. It becomes 3.83 − (0.12) + (−2.49) = 1.21 eV when O-rich and 3.83 − (0.12) + (−3.02) = 0.68 eV when O-poor.

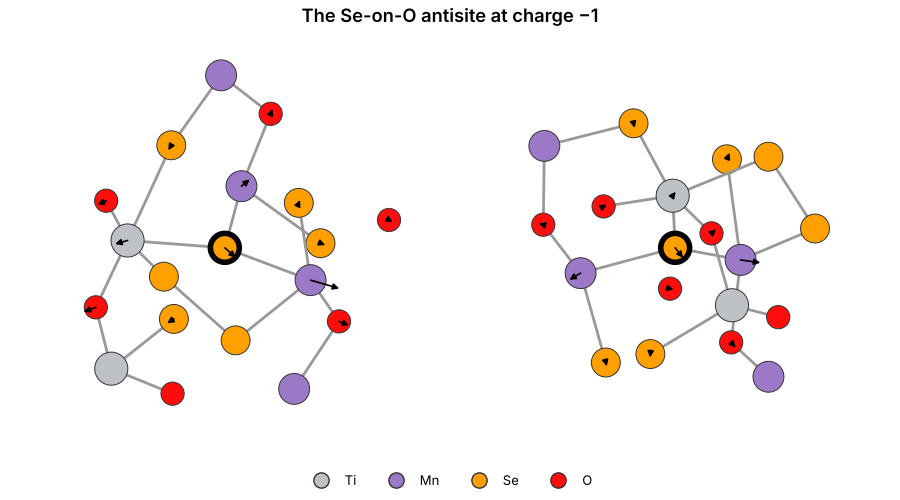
The relaxed atoms within 4.3 Å of the Se-on-O antisite at charge −1, in two views. The defect's own atom has a thick black ring. An arrow starts at an atom's new place and shows the move that brought it there, at true scale, where that is over 0.1 Å.

##### Its transition levels

Its lowest states cross where E_F = (3.83 − (2.90))/1 = 0.93 eV, from 0 to −1.

#### The O vacancy, on site O2

##### Charge +2, from O1

VASP printed this energy after each step of the relaxation, in eV, and then these last iterations.

```
   1 F= -.96589847E+03 E0= -.96589184E+03  d E =-.132642E-01  mag=    -1.5401
   1 F= -.96637292E+03 E0= -.96637292E+03  d E =-.966373E+03  mag=     0.0000
   2 F= -.96676038E+03 E0= -.96676038E+03  d E =-.966760E+03  mag=    -0.0001
   3 F= -.96702488E+03 E0= -.96702488E+03  d E =-.967025E+03  mag=    -0.0001
   4 F= -.96719810E+03 E0= -.96719810E+03  d E =-.967198E+03  mag=    -0.0000
   5 F= -.96731817E+03 E0= -.96731817E+03  d E =-.967318E+03  mag=    -0.0000
   6 F= -.96738241E+03 E0= -.96738241E+03  d E =-.967382E+03  mag=     0.0000
   7 F= -.96740190E+03 E0= -.96740190E+03  d E =-.967402E+03  mag=    -0.0000
   8 F= -.96741317E+03 E0= -.96741317E+03  d E =-.967413E+03  mag=    -0.0000
   9 F= -.96742047E+03 E0= -.96742047E+03  d E =-.967420E+03  mag=     0.0000
  10 F= -.96742465E+03 E0= -.96742465E+03  d E =-.967425E+03  mag=     0.0000
  11 F= -.96742873E+03 E0= -.96742873E+03  d E =-.967429E+03  mag=    -0.0000
  12 F= -.96742832E+03 E0= -.96742832E+03  d E =-.967428E+03  mag=    -0.0000
  13 F= -.96743315E+03 E0= -.96743315E+03  d E =-.967433E+03  mag=     0.0000
  14 F= -.96743323E+03 E0= -.96743323E+03  d E =-.967433E+03  mag=     0.0000
  15 F= -.96742943E+03 E0= -.96742943E+03  d E =-.967429E+03  mag=     0.0000
  16 F= -.96743356E+03 E0= -.96743356E+03  d E =-.967434E+03  mag=     0.0000
  17 F= -.96743381E+03 E0= -.96743381E+03  d E =-.967434E+03  mag=    -0.0000
  18 F= -.96743521E+03 E0= -.96743521E+03  d E =-.967435E+03  mag=    -0.0000
  19 F= -.96743397E+03 E0= -.96743397E+03  d E =-.967434E+03  mag=     0.0000
   1 F= -.96743540E+03 E0= -.96743540E+03  d E =-.280778E-24  mag=     0.0000

       N       E                     dE             d eps       ncg     rms          rms(c)
...
DAV:   4    -0.967431399271E+03    0.58357E-01   -0.23165E-01  1528   0.203E+00    0.654E-01
DAV:   5    -0.967436842114E+03   -0.54428E-02   -0.73623E-02  1288   0.722E-01    0.663E-01
DAV:   6    -0.967435884902E+03    0.95721E-03   -0.58152E-03  1640   0.209E-01    0.484E-01
DAV:   7    -0.967435163191E+03    0.72171E-03   -0.61786E-03  1448   0.216E-01    0.282E-01
DAV:   8    -0.967435419501E+03   -0.25631E-03   -0.26205E-03  1200   0.126E-01    0.179E-01
DAV:   9    -0.967435395119E+03    0.24382E-04   -0.23574E-04   720   0.635E-02
   1 F= -.96743540E+03 E0= -.96743540E+03  d E =-.280778E-24  mag=     0.0000

  free  energy   TOTEN  =      -967.43539512 eV
  energy  without entropy=     -967.43539512  energy(sigma->0) =     -967.43539512
```

At this charge every ion could keep its nominal one. It started from the perfect crystal's positions, slightly shaken. In 21 steps F fell by 1.54 eV, E0 ended at −967.4354 eV, and the largest force ended at 0.050 eV/Å. The cell's moment is 0.00 μB, against 0.00 without the defect. The relaxation and the second sampling of k took 61 min of wall time on 16 CPU cores.

Its atoms are O 1 to 15, Ti 16 to 23, Mn 24 to 39 and Se 40 to 71. These are the relaxed atoms nearest to the defect, and any others that moved far, with the moments that VASP found in their spheres.

| Atom | From the defect (Å) | Offset x, y, z (Å) | Moved (Å) | Moment (μB) |
|---|---|---|---|---|
| Mn27 | 2.23 | 0.71 −1.25 1.71 | 0.25 | −4.53 |
| Ti17 | 2.45 | −2.30 −0.54 −0.62 | 0.60 | 0.15 |
| O2 | 2.77 | −2.07 −1.70 0.73 | 0.16 | −0.01 |
| Se42 | 2.96 | −0.29 −2.16 −2.01 | 0.15 | 0.00 |
| Se40 | 3.01 | −1.25 0.94 −2.57 | 0.23 | −0.01 |
| Se44 | 3.03 | −1.25 0.86 2.62 | 0.41 | −0.01 |
| Mn24 | 3.13 | 2.25 1.93 −1.00 | 1.11 | 4.50 |
| O1 | 3.41 | 2.07 −2.54 0.92 | 0.11 | 0.00 |
| Se66 | 3.46 | −0.15 2.91 −1.85 | 0.19 | −0.01 |
| O11 | 3.46 | −3.37 0.78 0.03 | 0.43 | 0.01 |
| O13 | 3.69 | 2.34 2.72 0.84 | 0.26 | 0.01 |
| Se43 | 3.71 | 2.27 0.23 −2.92 | 0.15 | 0.00 |
| Se47 | 3.76 | 2.42 0.33 2.87 | 0.09 | 0.00 |
| Mn28 | 4.04 | 1.48 −3.70 −0.66 | 0.18 | 4.53 |

VASP's levels round the last filled one were these, in eV.

```
 spin component 1
 k-point     1 :       0.2300    0.2280    0.2500
  band No.  band energies     occupation
    279       3.2820      1.00000
    280       3.3485      1.00000
    281       3.5257      1.00000
    282       3.6325      1.00000
    283       3.7286      1.00000
    284       3.8447      1.00000
    285       4.6438      0.00000
    286       4.7370      0.00000
    287       4.9372      0.00000
    288       5.0396      0.00000
    289       5.0581      0.00000
    290       5.1027      0.00000
 spin component 2
 k-point     1 :       0.2300    0.2280    0.2500
  band No.  band energies     occupation
    279       3.3279      1.00000
    280       3.4425      1.00000
    281       3.5400      1.00000
    282       3.6035      1.00000
    283       3.6823      1.00000
    284       3.7835      1.00000
    285       4.6636      0.00000
    286       4.8074      0.00000
    287       4.9518      0.00000
    288       5.0149      0.00000
    289       5.0672      0.00000
    290       5.0879      0.00000
```

The mean potential at the atoms differs from the perfect cell's so that +0.059 eV is added to each, and the perfect cell's highest filled level, 3.838 eV, is taken away. The shares are from VASP's projections on the atoms.

| Spin | Band | Level (eV) | Filling | Atoms spanned | Largest shares |
|---|---|---|---|---|---|
| up | 284 | 0.07 | 1.00 | 18.2 | Se46 11%, Se54 11%, Se51 9% |
| up | 285 | 0.86 | 0.00 | 3.8 | Ti17 50%, Se62 6%, Ti20 6% |
| up | 286 | 0.96 | 0.00 | 4.3 | Ti17 46%, Se59 8%, Ti20 7% |
| down | 284 | 0.00 | 1.00 | 21.4 | Se49 10%, Se60 10%, Mn30 9% |
| down | 285 | 0.88 | 0.00 | 4 | Ti17 49%, Ti20 8%, Se62 4% |

VASP's potentials at the atoms were these, in eV.

```
       1 -75.2862       2 -75.7437       3 -75.4968       4 -75.2926       5 -75.3357
       6 -75.5191       7 -75.4843       8 -75.2373       9 -75.3570      10 -75.4459
      11 -75.8048      12 -75.2948      13 -75.2973      14 -75.4547      15 -75.4636
      16 -59.0061      17 -59.0723      18 -59.0924      19 -58.9982      20 -59.0748
      21 -58.9953      22 -59.0236      23 -58.9735      24 -76.0864      25 -75.8653
      26 -75.9434      27 -76.4296      28 -75.8612      29 -75.9969      30 -75.8786
      31 -75.7596      32 -75.8499      33 -76.0370      34 -75.9189      35 -75.9350
      36 -75.9560      37 -75.9076      38 -75.9811      39 -75.8663      40 -59.0075
      41 -58.8535      42 -58.8494      43 -58.8649      44 -58.8166      45 -58.8617
      46 -58.5455      47 -58.7958      48 -58.8952      49 -58.7369      50 -58.7900
      51 -58.7596      52 -58.6142      53 -58.8731      54 -58.5627      55 -58.7645
      56 -58.8082      57 -58.7513      58 -58.7993      59 -59.0052      60 -58.5460
      61 -58.8456      62 -59.2016      63 -58.8863      64 -58.7943      65 -58.8059
      66 -58.8466      67 -58.8909      68 -58.5148      69 -58.8289      70 -58.8903
      71 -58.8618
```

The point-charge model gives +0.510 eV for the images. Beyond 5.37 Å the 35 far atoms' potentials differ from the model's by +0.103 V, with a scatter of 0.079 V. So E_corr = 0.510 − (+2)(0.103) = +0.305 eV.

E_defect − E_perfect = −967.4354 − (−969.4426) = 2.007 eV.

With the second sampling of k the same atoms gave this.

```
   1 F= -.96762752E+03 E0= -.96762752E+03  d E =-.609972E-35  mag=    -0.0000
```

There the difference is −967.6275 − (−969.6592) = 2.032 eV. The error bar is √(0.024² + 0.158² + 0.002²), which is rounded to 0.16 eV.

Against the pure elements, with E_F = 0, E_f = 2.007 + (0.305) + (−5.676) + (+2)(3.887) = 4.41 ± 0.16 eV. It becomes 4.41 + (−2.49) = 1.92 eV when O-rich and 4.41 + (−3.02) = 1.39 eV when O-poor.

##### Charge +2, another start

VASP printed this energy after each step of the relaxation, in eV, and then these last iterations.

```
   1 F= -.96572829E+03 E0= -.96572552E+03  d E =-.553897E-02  mag=    -0.0129
   1 F= -.96669466E+03 E0= -.96669466E+03  d E =-.966695E+03  mag=    -0.0005
   2 F= -.96702975E+03 E0= -.96702975E+03  d E =-.967030E+03  mag=     0.0000
   3 F= -.96718050E+03 E0= -.96718050E+03  d E =-.967180E+03  mag=     0.0001
   4 F= -.96724972E+03 E0= -.96724972E+03  d E =-.967250E+03  mag=    -0.0001
   5 F= -.96728021E+03 E0= -.96728021E+03  d E =-.967280E+03  mag=     0.0000
   6 F= -.96729407E+03 E0= -.96729407E+03  d E =-.967294E+03  mag=     0.0000
   7 F= -.96730301E+03 E0= -.96730301E+03  d E =-.967303E+03  mag=    -0.0001
   8 F= -.96730719E+03 E0= -.96730719E+03  d E =-.967307E+03  mag=     0.0001
   9 F= -.96730521E+03 E0= -.96730521E+03  d E =-.967305E+03  mag=    -0.0001
  10 F= -.96730937E+03 E0= -.96730937E+03  d E =-.967309E+03  mag=     0.0000
  11 F= -.96730853E+03 E0= -.96730853E+03  d E =-.967309E+03  mag=    -0.0001
  12 F= -.96731215E+03 E0= -.96731215E+03  d E =-.967312E+03  mag=    -0.0000
  13 F= -.96731027E+03 E0= -.96731027E+03  d E =-.967310E+03  mag=     0.0000
  14 F= -.96731257E+03 E0= -.96731257E+03  d E =-.967313E+03  mag=    -0.0000
  15 F= -.96730940E+03 E0= -.96730940E+03  d E =-.967309E+03  mag=    -0.0000
   1 F= -.96731304E+03 E0= -.96731304E+03  d E =-.443089E-53  mag=     0.0000

       N       E                     dE             d eps       ncg     rms          rms(c)
...
DAV:   4    -0.967308076229E+03    0.87115E-01   -0.31101E-01  1536   0.237E+00    0.829E-01
DAV:   5    -0.967314926934E+03   -0.68507E-02   -0.10526E-01  1304   0.809E-01    0.726E-01
DAV:   6    -0.967313974714E+03    0.95222E-03   -0.72462E-03  1600   0.238E-01    0.545E-01
DAV:   7    -0.967313115608E+03    0.85911E-03   -0.76802E-03  1504   0.237E-01    0.318E-01
DAV:   8    -0.967313142700E+03   -0.27092E-04   -0.20798E-03  1224   0.120E-01    0.188E-01
DAV:   9    -0.967313041779E+03    0.10092E-03   -0.22677E-04   688   0.663E-02
   1 F= -.96731304E+03 E0= -.96731304E+03  d E =-.443089E-53  mag=     0.0000

  free  energy   TOTEN  =      -967.31304178 eV
  energy  without entropy=     -967.31304178  energy(sigma->0) =     -967.31304178
```

At this charge every ion could keep its nominal one. It started from the perfect crystal's positions, slightly shaken. In 17 steps F fell by 1.58 eV, E0 ended at −967.3130 eV, and the largest force ended at 0.067 eV/Å. The cell's moment is 0.00 μB, against 0.00 without the defect. The relaxation and the second sampling of k took 54 min of wall time on 16 CPU cores.

Its atoms are O 1 to 15, Ti 16 to 23, Mn 24 to 39 and Se 40 to 71. These are the relaxed atoms nearest to the defect, and any others that moved far, with the moments that VASP found in their spheres.

| Atom | From the defect (Å) | Offset x, y, z (Å) | Moved (Å) | Moment (μB) |
|---|---|---|---|---|
| Ti17 | 2.30 | 0.45 1.64 −1.55 | 0.48 | 0.07 |
| Ti20 | 2.42 | −1.61 −1.60 0.85 | 0.58 | −0.03 |
| O11 | 2.64 | −0.75 2.48 −0.50 | 0.22 | 0.00 |
| O15 | 2.64 | −0.85 −2.44 −0.55 | 0.17 | 0.01 |
| O1 | 2.93 | 2.13 1.83 −0.84 | 0.15 | 0.00 |
| Se61 | 3.06 | −1.45 0.26 2.67 | 0.23 | −0.01 |
| Mn27 | 3.07 | 2.92 0.71 0.66 | 0.14 | −4.50 |
| Se42 | 3.19 | 1.81 −0.46 −2.59 | 0.18 | −0.01 |
| Se62 | 3.21 | −1.39 0.38 −2.87 | 0.19 | 0.01 |
| O9 | 3.26 | −3.13 −0.86 0.21 | 0.22 | 0.00 |
| Se52 | 3.26 | 0.62 −2.29 2.24 | 0.06 | −0.01 |
| Se41 | 3.43 | 1.91 −0.39 2.83 | 0.12 | −0.01 |
| Se44 | 3.70 | 0.71 2.86 2.23 | 0.07 | −0.02 |
| Ti19 | 3.97 | 0.33 −3.79 −1.14 | 0.06 | 0.03 |

VASP's levels round the last filled one were these, in eV.

```
 spin component 1
 k-point     1 :       0.2300    0.2280    0.2500
  band No.  band energies     occupation
    279       3.2952      1.00000
    280       3.3296      1.00000
    281       3.5143      1.00000
    282       3.6698      1.00000
    283       3.7416      1.00000
    284       3.7759      1.00000
    285       4.6739      0.00000
    286       4.8716      0.00000
    287       4.9513      0.00000
    288       5.0242      0.00000
    289       5.0507      0.00000
    290       5.0911      0.00000
 spin component 2
 k-point     1 :       0.2300    0.2280    0.2500
  band No.  band energies     occupation
    279       3.3223      1.00000
    280       3.4592      1.00000
    281       3.5396      1.00000
    282       3.6480      1.00000
    283       3.6712      1.00000
    284       3.7391      1.00000
    285       4.7350      0.00000
    286       4.8795      0.00000
    287       4.9565      0.00000
    288       5.0271      0.00000
    289       5.0416      0.00000
    290       5.0549      0.00000
```

The mean potential at the atoms differs from the perfect cell's so that +0.059 eV is added to each, and the perfect cell's highest filled level, 3.838 eV, is taken away. The shares are from VASP's projections on the atoms.

| Spin | Band | Level (eV) | Filling | Atoms spanned | Largest shares |
|---|---|---|---|---|---|
| up | 284 | 0.00 | 1.00 | 18.3 | Se46 13%, Se54 11%, Mn25 9% |
| up | 285 | 0.89 | 0.00 | 3.3 | Ti17 54%, Se62 7%, Se66 5% |
| down | 284 | −0.04 | 1.00 | 25.7 | Mn34 8%, Se57 7%, Se68 7% |
| down | 285 | 0.96 | 0.00 | 3.4 | Ti17 53%, Ti20 6%, Se62 5% |

VASP's potentials at the atoms were these, in eV.

```
       1 -75.5119       2 -75.2872       3 -75.4679       4 -75.3272       5 -75.3509
       6 -75.4619       7 -75.4794       8 -75.2419       9 -75.6463      10 -75.4735
      11 -75.6657      12 -75.3065      13 -75.2773      14 -75.5176      15 -75.6325
      16 -58.9726      17 -58.9833      18 -59.0612      19 -59.0327      20 -59.0168
      21 -58.9587      22 -58.9584      23 -58.9664      24 -75.9214      25 -75.8539
      26 -75.9549      27 -75.9846      28 -75.9074      29 -76.0324      30 -75.9308
      31 -75.9047      32 -75.8979      33 -75.9723      34 -75.8445      35 -75.9038
      36 -75.9191      37 -76.0215      38 -76.0080      39 -75.9229      40 -59.3355
      41 -58.8652      42 -59.0508      43 -58.7744      44 -58.5655      45 -58.8091
      46 -58.5157      47 -58.8087      48 -58.8702      49 -58.7790      50 -58.8287
      51 -58.7732      52 -58.6189      53 -58.9014      54 -58.5557      55 -58.8254
      56 -58.8123      57 -58.7710      58 -58.8123      59 -58.8608      60 -58.5673
      61 -59.0817      62 -58.8474      63 -58.7916      64 -58.8104      65 -58.7910
      66 -58.9332      67 -58.8142      68 -58.5463      69 -58.9609      70 -58.6157
      71 -59.2549
```

The point-charge model gives +0.510 eV for the images. Beyond 5.37 Å the 39 far atoms' potentials differ from the model's by +0.094 V, with a scatter of 0.048 V. So E_corr = 0.510 − (+2)(0.094) = +0.323 eV.

E_defect − E_perfect = −967.3130 − (−969.4426) = 2.130 eV.

With the second sampling of k the same atoms gave this.

```
   1 F= -.96750455E+03 E0= -.96750455E+03  d E =-.146834E-13  mag=    -0.0000
```

There the difference is −967.5045 − (−969.6592) = 2.155 eV. The error bar is √(0.025² + 0.095² + 0.005²), which is rounded to 0.10 eV.

Against the pure elements, with E_F = 0, E_f = 2.130 + (0.323) + (−5.676) + (+2)(3.887) = 4.55 ± 0.10 eV. It becomes 4.55 + (−2.49) = 2.06 eV when O-rich and 4.55 + (−3.02) = 1.53 eV when O-poor. The first start shown for this charge has a formation energy lower by 0.140 eV, and that one counts.

Another start, from the atoms of charge +1, ended at nearly the same energy, in 26 min of wall time on 16 CPU cores.

```
1 F= -.96729712E+03 E0= -.96729712E+03  d E =-.503783E-52  mag=     0.0000
```

##### Charge +1, from the atoms of charge +2

VASP printed this energy after each step of the relaxation, in eV, and then these last iterations.

```
   1 F= -.96284915E+03 E0= -.96284915E+03  d E =-.764058E-15  mag=    -1.0010
   2 F= -.96299985E+03 E0= -.96299985E+03  d E =-.963000E+03  mag=    -1.0000
   3 F= -.96304016E+03 E0= -.96304016E+03  d E =-.963040E+03  mag=    -1.0000
   4 F= -.96305286E+03 E0= -.96305286E+03  d E =-.963053E+03  mag=    -1.0000
   5 F= -.96306132E+03 E0= -.96306132E+03  d E =-.963061E+03  mag=    -1.0000
   6 F= -.96306568E+03 E0= -.96306568E+03  d E =-.963066E+03  mag=    -1.0000
   7 F= -.96306407E+03 E0= -.96306407E+03  d E =-.963064E+03  mag=    -1.0000
   8 F= -.96306776E+03 E0= -.96306776E+03  d E =-.963068E+03  mag=    -1.0000
   9 F= -.96306661E+03 E0= -.96306661E+03  d E =-.963067E+03  mag=    -1.0000
  10 F= -.96306983E+03 E0= -.96306983E+03  d E =-.963070E+03  mag=    -1.0000
  11 F= -.96303620E+03 E0= -.96303620E+03  d E =-.963036E+03  mag=    -1.0000
  12 F= -.96306872E+03 E0= -.96306872E+03  d E =-.963069E+03  mag=    -1.0000
  13 F= -.96306939E+03 E0= -.96306939E+03  d E =-.963069E+03  mag=    -1.0000
   1 F= -.96306949E+03 E0= -.96306949E+03  d E =-.240273E-22  mag=    -1.0000

       N       E                     dE             d eps       ncg     rms          rms(c)
DAV:   1    -0.963069456627E+03   -0.96307E+03   -0.16898E-04   648   0.568E-02    0.207E-02
DAV:   2    -0.963069475168E+03   -0.18541E-04   -0.24296E-04   648   0.330E-02    0.314E-02
DAV:   3    -0.963069478980E+03   -0.38128E-05   -0.48676E-05   616   0.170E-02    0.265E-02
DAV:   4    -0.963069489087E+03   -0.10107E-04   -0.25571E-05   616   0.103E-02
   1 F= -.96306949E+03 E0= -.96306949E+03  d E =-.240273E-22  mag=    -1.0000

  free  energy   TOTEN  =      -963.06948909 eV
  energy  without entropy=     -963.06948909  energy(sigma->0) =     -963.06948909
```

It has 1 electron more than the nominal charges would give. It started from an earlier relaxed structure of charge +2, whose atoms had ended in other places. In 14 steps F fell by 0.22 eV, E0 ended at −963.0695 eV, and the largest force ended at 0.073 eV/Å. The cell's moment is −1.00 μB, against 0.00 without the defect. The relaxation and the second sampling of k took 40 min of wall time on 16 CPU cores.

Its atoms are O 1 to 15, Ti 16 to 23, Mn 24 to 39 and Se 40 to 71. These are the relaxed atoms nearest to the defect, and any others that moved far, with the moments that VASP found in their spheres.

| Atom | From the defect (Å) | Offset x, y, z (Å) | Moved (Å) | Moment (μB) |
|---|---|---|---|---|
| Mn27 | 2.06 | 0.57 −1.31 1.49 | 0.22 | −4.57 |
| Ti17 | 2.27 | −2.14 −0.55 −0.54 | 0.42 | −0.42 |
| O2 | 2.78 | −2.00 −1.74 0.84 | 0.17 | 0.01 |
| Se42 | 2.80 | −0.25 −2.09 −1.84 | 0.27 | −0.02 |
| Mn24 | 3.09 | 2.19 1.94 −1.00 | 1.06 | 4.49 |
| Se40 | 3.10 | −1.33 0.97 −2.63 | 0.14 | −0.01 |
| Se44 | 3.13 | −1.29 0.93 2.69 | 0.31 | −0.03 |
| O11 | 3.37 | −3.28 0.80 0.05 | 0.34 | 0.03 |
| O1 | 3.44 | 2.08 −2.59 0.90 | 0.08 | 0.00 |
| Se66 | 3.49 | −0.16 2.91 −1.92 | 0.13 | −0.01 |
| Se47 | 3.64 | 2.33 0.28 2.78 | 0.13 | 0.00 |
| O13 | 3.66 | 2.29 2.73 0.84 | 0.23 | 0.01 |
| Se43 | 3.69 | 2.27 0.25 −2.91 | 0.13 | −0.01 |
| Mn28 | 4.08 | 1.48 −3.74 −0.67 | 0.15 | 4.52 |

VASP's levels round the last filled one were these, in eV.

```
 spin component 1
 k-point     1 :       0.2300    0.2280    0.2500
  band No.  band energies     occupation
    279       3.3231      1.00000
    280       3.3628      1.00000
    281       3.5465      1.00000
    282       3.6755      1.00000
    283       3.7264      1.00000
    284       3.8254      1.00000
    285       4.7945      0.00000
    286       4.8984      0.00000
    287       5.0138      0.00000
    288       5.0481      0.00000
    289       5.1079      0.00000
    290       5.1305      0.00000
 spin component 2
 k-point     1 :       0.2300    0.2280    0.2500
  band No.  band energies     occupation
    280       3.4273      1.00000
    281       3.5411      1.00000
    282       3.5885      1.00000
    283       3.6553      1.00000
    284       3.7539      1.00000
    285       4.0799      1.00000
    286       4.8367      0.00000
    287       4.9708      0.00000
    288       4.9942      0.00000
    289       5.0254      0.00000
    290       5.0821      0.00000
    291       5.1258      0.00000
```

The mean potential at the atoms differs from the perfect cell's so that +0.041 eV is added to each, and the perfect cell's highest filled level, 3.838 eV, is taken away. The shares are from VASP's projections on the atoms.

| Spin | Band | Level (eV) | Filling | Atoms spanned | Largest shares |
|---|---|---|---|---|---|
| up | 284 | 0.03 | 1.00 | 21.1 | Se54 12%, Se51 9%, Se46 8% |
| up | 285 | 1.00 | 0.00 | 11.7 | Ti17 17%, Se48 14%, Se42 13% |
| down | 285 | 0.28 | 1.00 | 3.9 | Ti17 49%, Se48 7%, Se42 5% |
| down | 286 | 1.04 | 0.00 | 8.5 | Ti17 30%, Ti19 10%, Ti20 9% |

VASP's potentials at the atoms were these, in eV.

```
       1 -75.2685       2 -75.6543       3 -75.5279       4 -75.3378       5 -75.2497
       6 -75.5244       7 -75.4742       8 -75.2642       9 -75.3197      10 -75.4630
      11 -75.5386      12 -75.2778      13 -75.3419      14 -75.4358      15 -75.4898
      16 -58.9880      17 -58.5135      18 -58.9955      19 -59.0342      20 -59.0385
      21 -59.0139      22 -59.0474      23 -58.9614      24 -76.1261      25 -75.9312
      26 -75.9434      27 -76.4612      28 -75.8609      29 -75.9129      30 -75.8919
      31 -75.8002      32 -75.8464      33 -75.9253      34 -75.9368      35 -75.9700
      36 -75.9579      37 -75.9342      38 -75.9677      39 -75.9068      40 -58.8650
      41 -58.8238      42 -58.7556      43 -58.9213      44 -58.7612      45 -58.8365
      46 -58.5857      47 -58.7663      48 -58.6989      49 -58.7678      50 -58.8057
      51 -58.8168      52 -58.6208      53 -58.8306      54 -58.5845      55 -58.7789
      56 -58.8386      57 -58.7987      58 -58.8466      59 -58.8915      60 -58.6034
      61 -58.8514      62 -58.8764      63 -58.8878      64 -58.8430      65 -58.8444
      66 -58.8364      67 -58.9048      68 -58.5202      69 -58.8860      70 -58.9119
      71 -58.9134
```

The point-charge model gives +0.128 eV for the images. Beyond 5.37 Å the 35 far atoms' potentials differ from the model's by +0.070 V, with a scatter of 0.068 V. So E_corr = 0.128 − (+1)(0.070) = +0.057 eV.

E_defect − E_perfect = −963.0695 − (−969.4426) = 6.373 eV.

With the second sampling of k the same atoms gave this.

```
   1 F= -.96326700E+03 E0= -.96326700E+03  d E =-.301558E-12  mag=    -1.0000
```

There the difference is −963.2670 − (−969.6592) = 6.392 eV. The error bar is √(0.019² + 0.068² + 0.006²), which is rounded to 0.07 eV.

Against the pure elements, with E_F = 0, E_f = 6.373 + (0.057) + (−5.676) + (+1)(3.887) = 4.64 ± 0.07 eV. It becomes 4.64 + (−2.49) = 2.15 eV when O-rich and 4.64 + (−3.02) = 1.62 eV when O-poor.

##### Charge +1, another start, from the atoms of charge 0

VASP printed this energy after each step of the relaxation, in eV, and then these last iterations.

```
   1 F= -.96398279E+03 E0= -.96398257E+03  d E =-.444096E-03  mag=    -0.9955
   2 F= -.96402430E+03 E0= -.96402430E+03  d E =-.964024E+03  mag=    -1.0000
   3 F= -.96403376E+03 E0= -.96403376E+03  d E =-.964034E+03  mag=    -1.0000
   4 F= -.96403668E+03 E0= -.96403668E+03  d E =-.964037E+03  mag=    -1.0000
   5 F= -.96403490E+03 E0= -.96403490E+03  d E =-.964035E+03  mag=    -1.0000
   6 F= -.96403535E+03 E0= -.96403535E+03  d E =-.964035E+03  mag=    -1.0000
   7 F= -.96403485E+03 E0= -.96403485E+03  d E =-.964035E+03  mag=    -1.0000
   8 F= -.96403792E+03 E0= -.96403792E+03  d E =-.964038E+03  mag=    -1.0000
   9 F= -.96403463E+03 E0= -.96403462E+03  d E =-.964035E+03  mag=    -1.0000
  10 F= -.96403813E+03 E0= -.96403813E+03  d E =-.964038E+03  mag=    -1.0000
  11 F= -.96403754E+03 E0= -.96403754E+03  d E =-.964038E+03  mag=    -1.0000
  12 F= -.96403756E+03 E0= -.96403756E+03  d E =-.964038E+03  mag=    -1.0000
  13 F= -.96403400E+03 E0= -.96403400E+03  d E =-.964034E+03  mag=    -1.0000
   1 F= -.96403766E+03 E0= -.96403766E+03  d E =-.363927E-06  mag=    -1.0000

       N       E                     dE             d eps       ncg     rms          rms(c)
DAV:   1    -0.964037662261E+03   -0.96404E+03   -0.99920E-05   688   0.522E-02    0.186E-02
DAV:   2    -0.964037664482E+03   -0.22206E-05   -0.78829E-05   640   0.269E-02    0.184E-02
DAV:   3    -0.964037662121E+03    0.23603E-05   -0.13736E-05   612   0.968E-03    0.132E-02
DAV:   4    -0.964037661569E+03    0.55217E-06   -0.32337E-06   612   0.498E-03
   1 F= -.96403766E+03 E0= -.96403766E+03  d E =-.363927E-06  mag=    -1.0000

  free  energy   TOTEN  =      -964.03766157 eV
  energy  without entropy=     -964.03766121  energy(sigma->0) =     -964.03766139
```

It started from an earlier relaxed structure of charge 0, whose atoms had ended in other places. In 14 steps F fell by 0.05 eV, E0 ended at −964.0377 eV, and the largest force ended at 0.072 eV/Å. The cell's moment is −1.00 μB, against 0.00 without the defect. The relaxation and the second sampling of k took 35 min of wall time on 16 CPU cores.

Its atoms are O 1 to 15, Ti 16 to 23, Mn 24 to 39 and Se 40 to 71. These are the relaxed atoms nearest to the defect, and any others that moved far, with the moments that VASP found in their spheres.

| Atom | From the defect (Å) | Offset x, y, z (Å) | Moved (Å) | Moment (μB) |
|---|---|---|---|---|
| Se42 | 0.85 | 0.35 −0.60 −0.49 | 2.35 | 0.00 |
| Ti17 | 2.26 | −2.14 −0.49 −0.55 | 0.41 | 0.03 |
| Mn27 | 2.45 | 0.92 −1.41 1.78 | 0.42 | −4.48 |
| Mn24 | 2.65 | 1.94 1.59 −0.86 | 0.67 | 4.48 |
| O2 | 3.02 | −2.32 −1.84 0.62 | 0.28 | 0.00 |
| O11 | 3.26 | −3.15 0.83 0.12 | 0.20 | 0.01 |
| Se40 | 3.30 | −1.44 0.92 −2.82 | 0.10 | 0.00 |
| Se44 | 3.38 | −1.41 1.02 2.91 | 0.08 | −0.02 |
| Se66 | 3.47 | −0.21 2.80 −2.03 | 0.13 | −0.01 |
| O13 | 3.55 | 2.21 2.63 0.86 | 0.10 | 0.00 |
| Mn28 | 3.61 | 0.91 −3.41 −0.75 | 0.62 | 4.55 |
| O1 | 3.63 | 2.11 −2.82 0.86 | 0.22 | −0.01 |
| Se47 | 3.81 | 2.40 0.34 2.93 | 0.08 | −0.02 |
| Se43 | 3.91 | 2.36 0.31 −3.10 | 0.32 | −0.07 |
| Se48 | 4.78 | −1.18 −3.85 −2.58 | 0.46 | −0.01 |

VASP's levels round the last filled one were these, in eV.

```
 spin component 1
 k-point     1 :       0.2300    0.2280    0.2500
  band No.  band energies     occupation
    279       3.2593      1.00000
    280       3.3211      1.00000
    281       3.4010      1.00000
    282       3.5181      1.00000
    283       3.6701      1.00000
    284       3.7831      1.00000
    285       3.9118      0.00000
    286       4.9020      0.00000
    287       4.9406      0.00000
    288       4.9764      0.00000
    289       5.0519      0.00000
    290       5.0844      0.00000
 spin component 2
 k-point     1 :       0.2300    0.2280    0.2500
  band No.  band energies     occupation
    280       3.3332      1.00000
    281       3.4590      1.00000
    282       3.5026      1.00000
    283       3.6211      1.00000
    284       3.6676      1.00000
    285       3.7441      1.00000
    286       4.8785      0.00000
    287       4.9379      0.00000
    288       4.9777      0.00000
    289       5.0542      0.00000
    290       5.0892      0.00000
    291       5.1274      0.00000
```

The mean potential at the atoms differs from the perfect cell's so that +0.065 eV is added to each, and the perfect cell's highest filled level, 3.838 eV, is taken away. The shares are from VASP's projections on the atoms.

| Spin | Band | Level (eV) | Filling | Atoms spanned | Largest shares |
|---|---|---|---|---|---|
| up | 284 | 0.01 | 1.00 | 30.6 | Mn37 7%, Mn29 6%, Se61 5% |
| up | 285 | 0.14 | 0.00 | 22.1 | Se46 10%, Se43 10%, Mn25 6% |
| down | 285 | −0.03 | 1.00 | 24.7 | Se52 9%, Mn26 6%, Se41 6% |
| down | 286 | 1.10 | 0.00 | 9.4 | Ti17 21%, Ti18 20%, Ti19 7% |

The defect, or an ion beside it, has taken one or more electrons from the host, each of which leaves a hole. The orbital that holds the hole, or part of it, spans 22.1 atoms and lies near the valence band's edge, so the hole has gone to the band. Another start for this charge left no carrier in a band, and that one counts as the defect's own state. Its cell's energy is 0.97 eV higher than this, so in this functional it is only metastable.

##### Charge +1, another start

VASP printed this energy after each step of the relaxation, in eV, and then these last iterations.

```
   1 F= -.96206821E+03 E0= -.96206821E+03  d E =-.192961E-30  mag=     1.0000
   1 F= -.96253893E+03 E0= -.96253893E+03  d E =-.962539E+03  mag=     1.0000
   2 F= -.96267255E+03 E0= -.96267255E+03  d E =-.962673E+03  mag=     1.0000
   3 F= -.96273208E+03 E0= -.96273208E+03  d E =-.962732E+03  mag=     1.0000
   4 F= -.96277290E+03 E0= -.96277290E+03  d E =-.962773E+03  mag=     1.0000
   5 F= -.96279827E+03 E0= -.96279827E+03  d E =-.962798E+03  mag=     1.0000
   6 F= -.96281721E+03 E0= -.96281721E+03  d E =-.962817E+03  mag=     1.0000
   7 F= -.96282728E+03 E0= -.96282728E+03  d E =-.962827E+03  mag=     1.0000
   8 F= -.96283184E+03 E0= -.96283184E+03  d E =-.962832E+03  mag=     1.0000
   9 F= -.96283388E+03 E0= -.96283388E+03  d E =-.962834E+03  mag=     1.0000
  10 F= -.96283494E+03 E0= -.96283494E+03  d E =-.962835E+03  mag=     1.0000
  11 F= -.96282812E+03 E0= -.96282812E+03  d E =-.962828E+03  mag=     1.0000
  12 F= -.96283428E+03 E0= -.96283428E+03  d E =-.962834E+03  mag=     1.0000
  13 F= -.96282767E+03 E0= -.96282767E+03  d E =-.962828E+03  mag=     1.0000
  14 F= -.96283544E+03 E0= -.96283544E+03  d E =-.962835E+03  mag=     1.0000
  15 F= -.96283549E+03 E0= -.96283549E+03  d E =-.962835E+03  mag=     1.0000
   1 F= -.96283683E+03 E0= -.96283683E+03  d E =-.180042E-11  mag=     1.0000

       N       E                     dE             d eps       ncg     rms          rms(c)
...
DAV:   2    -0.962923977222E+03    0.57222E-02   -0.64012E-01  1320   0.276E+00    0.169E+00
DAV:   3    -0.962863782329E+03    0.60195E-01   -0.73525E-02  1816   0.134E+00    0.103E+00
DAV:   4    -0.962835426491E+03    0.28356E-01   -0.10480E-01  1576   0.132E+00    0.513E-01
DAV:   5    -0.962837197293E+03   -0.17708E-02   -0.29790E-02  1320   0.454E-01    0.435E-01
DAV:   6    -0.962836928149E+03    0.26914E-03   -0.25634E-03  1576   0.151E-01    0.290E-01
DAV:   7    -0.962836833637E+03    0.94512E-04   -0.12751E-03  1200   0.962E-02
   1 F= -.96283683E+03 E0= -.96283683E+03  d E =-.180042E-11  mag=     1.0000

  free  energy   TOTEN  =      -962.83683364 eV
  energy  without entropy=     -962.83683364  energy(sigma->0) =     -962.83683364
```

It has 1 electron more than the nominal charges would give. It started from the perfect crystal's positions, slightly shaken. In 17 steps F fell by 0.77 eV, E0 ended at −962.8368 eV, and the largest force ended at 0.030 eV/Å. The cell's moment is 1.00 μB, against 0.00 without the defect. The relaxation and the second sampling of k took 74 min of wall time on 16 CPU cores.

Its atoms are O 1 to 15, Ti 16 to 23, Mn 24 to 39 and Se 40 to 71. These are the relaxed atoms nearest to the defect, and any others that moved far, with the moments that VASP found in their spheres.

| Atom | From the defect (Å) | Offset x, y, z (Å) | Moved (Å) | Moment (μB) |
|---|---|---|---|---|
| Ti17 | 2.22 | 0.42 1.60 −1.48 | 0.39 | 0.66 |
| Ti20 | 2.39 | −1.60 −1.57 0.84 | 0.55 | −0.02 |
| O15 | 2.62 | −0.85 −2.42 −0.57 | 0.19 | 0.01 |
| O11 | 2.68 | −0.84 2.50 −0.48 | 0.17 | −0.01 |
| O1 | 2.90 | 2.15 1.78 −0.78 | 0.13 | −0.01 |
| Se61 | 3.07 | −1.46 0.28 2.68 | 0.21 | −0.01 |
| Mn27 | 3.09 | 2.93 0.68 0.69 | 0.12 | −4.48 |
| Se62 | 3.11 | −1.59 0.29 −2.66 | 0.19 | 0.04 |
| Se52 | 3.24 | 0.63 −2.27 2.23 | 0.06 | −0.01 |
| O9 | 3.28 | −3.15 −0.86 0.24 | 0.26 | 0.00 |
| Se42 | 3.31 | 1.85 −0.46 −2.71 | 0.07 | 0.00 |
| Se41 | 3.47 | 1.92 −0.40 2.86 | 0.07 | 0.00 |
| Se44 | 3.71 | 0.71 2.88 2.23 | 0.05 | −0.02 |
| Ti19 | 3.95 | 0.34 −3.76 −1.16 | 0.08 | 0.04 |

VASP's levels round the last filled one were these, in eV.

```
 spin component 1
 k-point     1 :       0.2300    0.2280    0.2500
  band No.  band energies     occupation
    280       3.3457      1.00000
    281       3.5063      1.00000
    282       3.6570      1.00000
    283       3.7183      1.00000
    284       3.7726      1.00000
    285       4.3460      1.00000
    286       4.8169      0.00000
    287       4.9535      0.00000
    288       4.9981      0.00000
    289       5.0360      0.00000
    290       5.0976      0.00000
    291       5.1557      0.00000
 spin component 2
 k-point     1 :       0.2300    0.2280    0.2500
  band No.  band energies     occupation
    279       3.3334      1.00000
    280       3.4570      1.00000
    281       3.5416      1.00000
    282       3.6665      1.00000
    283       3.6874      1.00000
    284       3.7366      1.00000
    285       4.8473      0.00000
    286       4.9487      0.00000
    287       4.9907      0.00000
    288       5.0242      0.00000
    289       5.0972      0.00000
    290       5.1722      0.00000
```

The mean potential at the atoms differs from the perfect cell's so that +0.030 eV is added to each, and the perfect cell's highest filled level, 3.838 eV, is taken away. The shares are from VASP's projections on the atoms.

| Spin | Band | Level (eV) | Filling | Atoms spanned | Largest shares |
|---|---|---|---|---|---|
| up | 285 | 0.54 | 1.00 | 2.6 | Ti17 61%, Se62 7%, Se66 5% |
| up | 286 | 1.01 | 0.00 | 2.8 | Ti20 59%, O9 4%, Se52 3% |
| down | 284 | −0.07 | 1.00 | 26.7 | Se68 9%, Se57 7%, Mn34 6% |
| down | 285 | 1.04 | 0.00 | 2.8 | Ti20 59%, O9 5%, Se69 4% |

VASP's potentials at the atoms were these, in eV.

```
       1 -75.1983       2 -75.2977       3 -75.4989       4 -75.3532       5 -75.2769
       6 -75.4830       7 -75.4759       8 -75.2827       9 -75.6945      10 -75.4922
      11 -75.4008      12 -75.3109      13 -75.3244      14 -75.4728      15 -75.6826
      16 -58.9714      17 -57.9786      18 -58.9497      19 -59.0480      20 -59.0580
      21 -58.9786      22 -58.9823      23 -58.9448      24 -75.8711      25 -75.9088
      26 -75.9436      27 -75.8823      28 -75.8943      29 -75.9965      30 -75.9317
      31 -75.9213      32 -75.8630      33 -75.9157      34 -75.8644      35 -75.9413
      36 -75.9434      37 -76.0787      38 -75.9091      39 -75.9800      40 -59.0398
      41 -58.9106      42 -58.8182      43 -58.7926      44 -58.5342      45 -58.8378
      46 -58.5584      47 -58.8454      48 -58.8400      49 -58.8060      50 -58.8500
      51 -58.8136      52 -58.6918      53 -58.8659      54 -58.5824      55 -58.8400
      56 -58.8527      57 -58.8171      58 -58.8678      59 -58.7392      60 -58.6237
      61 -59.1227      62 -58.4868      63 -58.7908      64 -58.8462      65 -58.7963
      66 -58.7913      67 -58.8239      68 -58.5494      69 -59.0056      70 -58.6379
      71 -59.3227
```

The point-charge model gives +0.128 eV for the images. Beyond 5.37 Å the 39 far atoms' potentials differ from the model's by +0.069 V, with a scatter of 0.042 V. So E_corr = 0.128 − (+1)(0.069) = +0.059 eV.

E_defect − E_perfect = −962.8368 − (−969.4426) = 6.606 eV.

With the second sampling of k the same atoms gave this.

```
   1 F= -.96302002E+03 E0= -.96302002E+03  d E =-.115730E-16  mag=     1.0000
```

There the difference is −963.0200 − (−969.6592) = 6.639 eV. The error bar is √(0.033² + 0.042² + 0.001²), which is rounded to 0.06 eV.

Against the pure elements, with E_F = 0, E_f = 6.606 + (0.059) + (−5.676) + (+1)(3.887) = 4.88 ± 0.06 eV. It becomes 4.88 + (−2.49) = 2.38 eV when O-rich and 4.88 + (−3.02) = 1.85 eV when O-poor. The first start shown for this charge has a formation energy lower by 0.234 eV, and that one counts.

##### Charge 0, from O1

VASP printed this energy after each step of the relaxation, in eV, and then these last iterations.

```
   1 F= -.95965561E+03 E0= -.95965561E+03  d E =-.280329E-17  mag=    -0.0005
   1 F= -.96001781E+03 E0= -.96001781E+03  d E =-.960018E+03  mag=    -0.0004
   2 F= -.96009893E+03 E0= -.96009893E+03  d E =-.960099E+03  mag=     0.0003
   3 F= -.96012308E+03 E0= -.96012308E+03  d E =-.960123E+03  mag=     0.0004
   4 F= -.96013353E+03 E0= -.96013353E+03  d E =-.960134E+03  mag=     0.0001
   5 F= -.96013930E+03 E0= -.96013930E+03  d E =-.960139E+03  mag=    -0.0011
   6 F= -.96013318E+03 E0= -.96013318E+03  d E =-.960133E+03  mag=     0.0006
   7 F= -.96013997E+03 E0= -.96013997E+03  d E =-.960140E+03  mag=     0.0000
   8 F= -.96013528E+03 E0= -.96013528E+03  d E =-.960135E+03  mag=     0.0003
   9 F= -.96014390E+03 E0= -.96014390E+03  d E =-.960144E+03  mag=     0.0005
  10 F= -.96014273E+03 E0= -.96014273E+03  d E =-.960143E+03  mag=    -0.0004
  11 F= -.96014574E+03 E0= -.96014574E+03  d E =-.960146E+03  mag=    -0.0005
  12 F= -.96014348E+03 E0= -.96014348E+03  d E =-.960143E+03  mag=    -0.0004
  13 F= -.96014591E+03 E0= -.96014591E+03  d E =-.960146E+03  mag=     0.0001
  14 F= -.96013617E+03 E0= -.96013617E+03  d E =-.960136E+03  mag=     0.0002
   1 F= -.96013614E+03 E0= -.96013614E+03  d E =-.119382E-12  mag=    -0.0000

       N       E                     dE             d eps       ncg     rms          rms(c)
DAV:   1    -0.960136282144E+03   -0.96014E+03   -0.19316E-03  1624   0.120E-01    0.768E-02
DAV:   2    -0.960136176499E+03    0.10564E-03   -0.48289E-04   928   0.687E-02    0.680E-02
DAV:   3    -0.960136139041E+03    0.37459E-04   -0.88009E-04  1072   0.507E-02    0.235E-02
DAV:   4    -0.960136135401E+03    0.36398E-05   -0.10508E-04   624   0.269E-02
   1 F= -.96013614E+03 E0= -.96013614E+03  d E =-.119382E-12  mag=    -0.0000

  free  energy   TOTEN  =      -960.13613540 eV
  energy  without entropy=     -960.13613540  energy(sigma->0) =     -960.13613540
```

It has 2 electrons more than the nominal charges would give. It started from PET-OMat's structure, slightly shaken. In 16 steps F fell by 0.48 eV, E0 ended at −960.1361 eV, and the largest force ended at 0.137 eV/Å. The cell's moment is 0.00 μB, against 0.00 without the defect. The relaxation and the second sampling of k took 21 min of wall time on 16 CPU cores.

Its atoms are O 1 to 15, Ti 16 to 23, Mn 24 to 39 and Se 40 to 71. These are the relaxed atoms nearest to the defect, and any others that moved far, with the moments that VASP found in their spheres.

| Atom | From the defect (Å) | Offset x, y, z (Å) | Moved (Å) | Moment (μB) |
|---|---|---|---|---|
| Se42 | 0.83 | 0.34 −0.60 −0.46 | 2.37 | 0.01 |
| Ti17 | 2.26 | −2.14 −0.49 −0.54 | 0.40 | 0.03 |
| Mn27 | 2.45 | 0.93 −1.40 1.79 | 0.43 | −4.47 |
| Mn24 | 2.65 | 1.95 1.57 −0.86 | 0.67 | 4.52 |
| O2 | 3.03 | −2.32 −1.84 0.62 | 0.28 | 0.00 |
| O11 | 3.26 | −3.15 0.83 0.11 | 0.19 | 0.01 |
| Se40 | 3.29 | −1.44 0.94 −2.81 | 0.08 | 0.00 |
| Se44 | 3.39 | −1.40 1.02 2.91 | 0.07 | −0.02 |
| Se66 | 3.46 | −0.20 2.81 −2.01 | 0.12 | −0.01 |
| O13 | 3.56 | 2.23 2.64 0.87 | 0.12 | 0.00 |
| Mn28 | 3.60 | 0.92 −3.41 −0.72 | 0.61 | 4.56 |
| O1 | 3.64 | 2.12 −2.82 0.89 | 0.22 | −0.01 |
| Se47 | 3.81 | 2.41 0.34 2.93 | 0.09 | 0.00 |
| Se43 | 3.91 | 2.33 0.29 −3.12 | 0.34 | 0.01 |
| Se48 | 4.77 | −1.18 −3.84 −2.58 | 0.47 | 0.01 |

VASP's levels round the last filled one were these, in eV.

```
 spin component 1
 k-point     1 :       0.2300    0.2280    0.2500
  band No.  band energies     occupation
    280       3.3223      1.00000
    281       3.3969      1.00000
    282       3.5069      1.00000
    283       3.6540      1.00000
    284       3.7666      1.00000
    285       3.8728      1.00000
    286       4.8935      0.00000
    287       4.9308      0.00000
    288       4.9666      0.00000
    289       5.0431      0.00000
    290       5.0739      0.00000
    291       5.0820      0.00000
 spin component 2
 k-point     1 :       0.2300    0.2280    0.2500
  band No.  band energies     occupation
    280       3.3450      1.00000
    281       3.4535      1.00000
    282       3.5176      1.00000
    283       3.6118      1.00000
    284       3.6775      1.00000
    285       3.7326      1.00000
    286       4.8743      0.00000
    287       4.9413      0.00000
    288       4.9746      0.00000
    289       5.0638      0.00000
    290       5.0879      0.00000
    291       5.1344      0.00000
```

The mean potential at the atoms differs from the perfect cell's so that +0.039 eV is added to each, and the perfect cell's highest filled level, 3.838 eV, is taken away. The shares are from VASP's projections on the atoms.

| Spin | Band | Level (eV) | Filling | Atoms spanned | Largest shares |
|---|---|---|---|---|---|
| up | 285 | 0.07 | 1.00 | 20.9 | Se46 11%, Se43 11%, Mn25 6% |
| up | 286 | 1.10 | 0.00 | 9.1 | Ti18 19%, Ti17 18%, Ti20 10% |
| down | 285 | −0.07 | 1.00 | 25.5 | Se52 9%, Mn26 7%, Se41 6% |
| down | 286 | 1.08 | 0.00 | 8.8 | Ti18 22%, Ti17 20%, Ti19 8% |

E_defect − E_perfect = −960.1361 − (−969.4426) = 9.306 eV.

With the second sampling of k the same atoms gave this.

```
   1 F= -.96036160E+03 E0= -.96036160E+03  d E =-.710311E-21  mag=    -0.0000
```

There the difference is −960.3616 − (−969.6592) = 9.298 eV. The error bar is √(0.009² + 0.016²), which is rounded to 0.02 eV.

Against the pure elements, with E_F = 0, E_f = 9.306 + (−5.676) = 3.63 ± 0.02 eV. It becomes 3.63 + (−2.49) = 1.14 eV when O-rich and 3.63 + (−3.02) = 0.61 eV when O-poor.

##### Charge 0, another start

VASP printed this energy after each step of the relaxation, in eV, and then these last iterations.

```
   1 F= -.95131144E+03 E0= -.95130761E+03  d E =-.767421E-02  mag=    -0.0821
   1 F= -.95690126E+03 E0= -.95690126E+03  d E =-.956901E+03  mag=    -0.0001
   2 F= -.95775710E+03 E0= -.95775710E+03  d E =-.957757E+03  mag=    -0.0000
   3 F= -.95803117E+03 E0= -.95803117E+03  d E =-.958031E+03  mag=    -0.0001
   4 F= -.95811357E+03 E0= -.95811357E+03  d E =-.958114E+03  mag=     0.0000
   5 F= -.95815022E+03 E0= -.95815022E+03  d E =-.958150E+03  mag=    -0.0000
   6 F= -.95816679E+03 E0= -.95816679E+03  d E =-.958167E+03  mag=     0.0000
   7 F= -.95817590E+03 E0= -.95817590E+03  d E =-.958176E+03  mag=     0.0001
   8 F= -.95818112E+03 E0= -.95818112E+03  d E =-.958181E+03  mag=    -0.0000
   9 F= -.95818482E+03 E0= -.95818482E+03  d E =-.958185E+03  mag=     0.0000
  10 F= -.95816857E+03 E0= -.95816857E+03  d E =-.958169E+03  mag=    -0.0000
  11 F= -.95818741E+03 E0= -.95818741E+03  d E =-.958187E+03  mag=     0.0000
  12 F= -.95818886E+03 E0= -.95818886E+03  d E =-.958189E+03  mag=     0.0000
  13 F= -.95818856E+03 E0= -.95818856E+03  d E =-.958189E+03  mag=    -0.0001
  14 F= -.95818990E+03 E0= -.95818990E+03  d E =-.958190E+03  mag=     0.0000
  15 F= -.95819010E+03 E0= -.95819010E+03  d E =-.958190E+03  mag=     0.0000
  16 F= -.95819100E+03 E0= -.95819100E+03  d E =-.958191E+03  mag=     0.0000
  17 F= -.95819016E+03 E0= -.95819016E+03  d E =-.958190E+03  mag=     0.0001
  18 F= -.95819131E+03 E0= -.95819131E+03  d E =-.958191E+03  mag=     0.0000
   1 F= -.95819099E+03 E0= -.95819099E+03  d E =-.548546E-29  mag=     0.0000

       N       E                     dE             d eps       ncg     rms          rms(c)
...
DAV:   3    -0.958238439583E+03    0.10587E+00   -0.12739E-01  1720   0.175E+00    0.135E+00
DAV:   4    -0.958188317687E+03    0.50122E-01   -0.19188E-01  1576   0.174E+00    0.664E-01
DAV:   5    -0.958191829163E+03   -0.35115E-02   -0.55819E-02  1360   0.591E-01    0.560E-01
DAV:   6    -0.958191134223E+03    0.69494E-03   -0.45715E-03  1536   0.187E-01    0.405E-01
DAV:   7    -0.958190904652E+03    0.22957E-03   -0.50437E-03  1440   0.177E-01    0.223E-01
DAV:   8    -0.958190991758E+03   -0.87106E-04   -0.85345E-04  1168   0.780E-02
   1 F= -.95819099E+03 E0= -.95819099E+03  d E =-.548546E-29  mag=     0.0000

  free  energy   TOTEN  =      -958.19099176 eV
  energy  without entropy=     -958.19099176  energy(sigma->0) =     -958.19099176
```

It has 2 electrons more than the nominal charges would give. It started from PET-MAD's structure, slightly shaken. In 20 steps F fell by 6.88 eV, E0 ended at −958.1910 eV, and the largest force ended at 0.033 eV/Å. The cell's moment is 0.00 μB, against 0.00 without the defect. The relaxation and the second sampling of k took 63 min of wall time on 16 CPU cores.

Its atoms are O 1 to 15, Ti 16 to 23, Mn 24 to 39 and Se 40 to 71. These are the relaxed atoms nearest to the defect, and any others that moved far, with the moments that VASP found in their spheres.

| Atom | From the defect (Å) | Offset x, y, z (Å) | Moved (Å) | Moment (μB) |
|---|---|---|---|---|
| Ti20 | 2.19 | −1.52 −1.42 0.68 | 0.37 | −0.72 |
| Ti17 | 2.20 | 0.40 1.60 −1.46 | 0.35 | 0.65 |
| O15 | 2.67 | −0.82 −2.46 −0.66 | 0.16 | 0.03 |
| O11 | 2.71 | −0.88 2.52 −0.50 | 0.14 | −0.01 |
| O1 | 2.89 | 2.13 1.80 −0.78 | 0.11 | −0.01 |
| Mn27 | 3.09 | 2.93 0.70 0.70 | 0.11 | −4.48 |
| Se62 | 3.13 | −1.57 0.30 −2.69 | 0.16 | 0.04 |
| Se52 | 3.18 | 0.69 −2.24 2.14 | 0.08 | −0.02 |
| Se61 | 3.19 | −1.52 0.27 2.79 | 0.08 | −0.01 |
| O9 | 3.25 | −3.16 −0.74 0.17 | 0.22 | 0.02 |
| Se42 | 3.32 | 1.86 −0.45 −2.72 | 0.07 | 0.00 |
| Se41 | 3.48 | 1.95 −0.38 2.86 | 0.07 | −0.01 |
| Se44 | 3.72 | 0.72 2.90 2.21 | 0.05 | −0.02 |
| Ti19 | 3.97 | 0.35 −3.77 −1.19 | 0.05 | 0.02 |

VASP's levels round the last filled one were these, in eV.

```
 spin component 1
 k-point     1 :       0.2300    0.2280    0.2500
  band No.  band energies     occupation
    280       3.3400      1.00000
    281       3.5182      1.00000
    282       3.6697      1.00000
    283       3.7148      1.00000
    284       3.7745      1.00000
    285       4.3304      1.00000
    286       4.9775      0.00000
    287       5.0366      0.00000
    288       5.0799      0.00000
    289       5.1395      0.00000
    290       5.1631      0.00000
    291       5.2120      0.00000
 spin component 2
 k-point     1 :       0.2300    0.2280    0.2500
  band No.  band energies     occupation
    280       3.4514      1.00000
    281       3.5660      1.00000
    282       3.6527      1.00000
    283       3.6735      1.00000
    284       3.7211      1.00000
    285       4.4867      1.00000
    286       4.9515      0.00000
    287       5.0317      0.00000
    288       5.0889      0.00000
    289       5.1389      0.00000
    290       5.1987      0.00000
    291       5.2171      0.00000
```

The mean potential at the atoms differs from the perfect cell's so that −0.001 eV is added to each, and the perfect cell's highest filled level, 3.838 eV, is taken away. The shares are from VASP's projections on the atoms.

| Spin | Band | Level (eV) | Filling | Atoms spanned | Largest shares |
|---|---|---|---|---|---|
| up | 285 | 0.49 | 1.00 | 2.6 | Ti17 61%, Se62 8%, Se66 5% |
| up | 286 | 1.14 | 0.00 | 9.2 | Ti21 19%, Ti16 17%, Ti22 12% |
| down | 285 | 0.65 | 1.00 | 1.9 | Ti20 73%, Se71 3% |
| down | 286 | 1.11 | 0.00 | 13.5 | Ti21 16%, Ti22 12%, Ti16 11% |

E_defect − E_perfect = −958.1910 − (−969.4426) = 11.252 eV.

With the second sampling of k the same atoms gave this.

```
   1 F= -.95836778E+03 E0= -.95836778E+03  d E =-.896682E-16  mag=     0.0000
```

There the difference is −958.3678 − (−969.6592) = 11.291 eV. The error bar is √(0.040² + 0.001²), which is rounded to 0.04 eV.

Against the pure elements, with E_F = 0, E_f = 11.252 + (−5.676) = 5.58 ± 0.04 eV. It becomes 5.58 + (−2.49) = 3.08 eV when O-rich and 5.58 + (−3.02) = 2.55 eV when O-poor. The first start shown for this charge has a formation energy lower by 1.945 eV, and that one counts.

Another start, from the atoms of charge +1, ended at nearly the same energy, in 45 min of wall time on 16 CPU cores.

```
1 F= -.95818557E+03 E0= -.95818557E+03  d E =-.138398E-29  mag=    -0.0000
```

##### Charge −1

VASP printed this energy after each step of the relaxation, in eV, and then these last iterations.

```
   1 F= -.95276098E+03 E0= -.95276097E+03  d E =-.112602E-04  mag=     0.9977
   2 F= -.95298979E+03 E0= -.95298979E+03  d E =-.952990E+03  mag=     1.0000
   3 F= -.95311655E+03 E0= -.95311655E+03  d E =-.953117E+03  mag=     1.0000
   4 F= -.95333645E+03 E0= -.95333645E+03  d E =-.953336E+03  mag=     0.9996
   5 F= -.95354164E+03 E0= -.95354164E+03  d E =-.953542E+03  mag=     1.0013
   6 F= -.95381080E+03 E0= -.95381080E+03  d E =-.953811E+03  mag=     0.9984
   7 F= -.95391377E+03 E0= -.95391377E+03  d E =-.953914E+03  mag=     0.9997
   8 F= -.95399005E+03 E0= -.95399005E+03  d E =-.953990E+03  mag=     1.0011
   9 F= -.95405261E+03 E0= -.95405261E+03  d E =-.954053E+03  mag=     0.9992
  10 F= -.95408419E+03 E0= -.95408419E+03  d E =-.954084E+03  mag=     0.9996
  11 F= -.95411667E+03 E0= -.95411667E+03  d E =-.954117E+03  mag=     0.9999
  12 F= -.95415725E+03 E0= -.95415725E+03  d E =-.954157E+03  mag=     0.9993
  13 F= -.95420766E+03 E0= -.95420766E+03  d E =-.954208E+03  mag=     1.0000
  14 F= -.95427401E+03 E0= -.95427401E+03  d E =-.954274E+03  mag=     1.0003
  15 F= -.95429050E+03 E0= -.95429050E+03  d E =-.954291E+03  mag=     1.0002
  16 F= -.95433731E+03 E0= -.95433731E+03  d E =-.954337E+03  mag=     1.0002
  17 F= -.95437182E+03 E0= -.95437182E+03  d E =-.954372E+03  mag=     0.9996
  18 F= -.95439774E+03 E0= -.95439774E+03  d E =-.954398E+03  mag=     1.0002
  19 F= -.95442407E+03 E0= -.95442407E+03  d E =-.954424E+03  mag=     1.0001
  20 F= -.95445048E+03 E0= -.95445048E+03  d E =-.954450E+03  mag=     0.9999
  21 F= -.95446636E+03 E0= -.95446636E+03  d E =-.954466E+03  mag=     0.9998
  22 F= -.95448159E+03 E0= -.95448159E+03  d E =-.954482E+03  mag=     1.0001
  23 F= -.95449036E+03 E0= -.95449036E+03  d E =-.954490E+03  mag=     1.0001
  24 F= -.95449956E+03 E0= -.95449956E+03  d E =-.954500E+03  mag=     1.0000
  25 F= -.95450545E+03 E0= -.95450545E+03  d E =-.954505E+03  mag=     1.0001
  26 F= -.95451321E+03 E0= -.95451321E+03  d E =-.954513E+03  mag=     1.0000
  27 F= -.95453071E+03 E0= -.95453071E+03  d E =-.954531E+03  mag=     1.0002
  28 F= -.95456834E+03 E0= -.95456834E+03  d E =-.954568E+03  mag=     0.9999
  29 F= -.95461745E+03 E0= -.95461745E+03  d E =-.954617E+03  mag=     0.9999
  30 F= -.95462571E+03 E0= -.95462571E+03  d E =-.954626E+03  mag=     0.9999
  31 F= -.95456765E+03 E0= -.95456765E+03  d E =-.954568E+03  mag=     1.0000
  32 F= -.95471892E+03 E0= -.95471892E+03  d E =-.954719E+03  mag=     1.0000
  33 F= -.95474490E+03 E0= -.95474490E+03  d E =-.954745E+03  mag=     1.0000
  34 F= -.95477851E+03 E0= -.95477851E+03  d E =-.954779E+03  mag=     1.0000
  35 F= -.95479947E+03 E0= -.95479947E+03  d E =-.954799E+03  mag=     1.0000
  36 F= -.95483082E+03 E0= -.95483082E+03  d E =-.954831E+03  mag=     1.0000
  37 F= -.95489938E+03 E0= -.95489938E+03  d E =-.954899E+03  mag=     1.0000
  38 F= -.95493778E+03 E0= -.95493778E+03  d E =-.954938E+03  mag=     1.0000
  39 F= -.95495746E+03 E0= -.95495746E+03  d E =-.954957E+03  mag=     1.0000
  40 F= -.95499774E+03 E0= -.95499774E+03  d E =-.954998E+03  mag=     1.0000
  41 F= -.95502207E+03 E0= -.95502207E+03  d E =-.955022E+03  mag=     1.0000
  42 F= -.95503126E+03 E0= -.95503126E+03  d E =-.955031E+03  mag=     1.0000
  43 F= -.95503838E+03 E0= -.95503838E+03  d E =-.955038E+03  mag=     1.0000
  44 F= -.95503783E+03 E0= -.95503783E+03  d E =-.955038E+03  mag=     1.0000
  45 F= -.95504317E+03 E0= -.95504317E+03  d E =-.955043E+03  mag=     1.0000
  46 F= -.95504340E+03 E0= -.95504340E+03  d E =-.955043E+03  mag=     1.0000
  47 F= -.95504154E+03 E0= -.95504154E+03  d E =-.955042E+03  mag=     1.0000
  48 F= -.95504514E+03 E0= -.95504514E+03  d E =-.955045E+03  mag=     1.0000
  49 F= -.95504510E+03 E0= -.95504510E+03  d E =-.955045E+03  mag=     1.0000
   1 F= -.95504643E+03 E0= -.95504643E+03  d E =-.125327E-19  mag=     1.0000

       N       E                     dE             d eps       ncg     rms          rms(c)
DAV:   1    -0.955046462941E+03   -0.95505E+03   -0.43183E-04   896   0.661E-02    0.315E-02
DAV:   2    -0.955046457377E+03    0.55643E-05   -0.21422E-04   672   0.406E-02    0.350E-02
DAV:   3    -0.955046449910E+03    0.74665E-05   -0.36410E-05   624   0.141E-02    0.292E-02
DAV:   4    -0.955046428337E+03    0.21573E-04   -0.49053E-05   624   0.219E-02
   1 F= -.95504643E+03 E0= -.95504643E+03  d E =-.125327E-19  mag=     1.0000

  free  energy   TOTEN  =      -955.04642834 eV
  energy  without entropy=     -955.04642834  energy(sigma->0) =     -955.04642834
```

It has 3 electrons more than the nominal charges would give. It started from the perfect crystal's positions, slightly shaken. In 50 steps F fell by 2.29 eV, E0 ended at −955.0464 eV, and the largest force ended at 0.035 eV/Å. The cell's moment is 1.00 μB, against 0.00 without the defect. The relaxation and the second sampling of k took 128 min of wall time on 16 CPU cores.

Its atoms are O 1 to 15, Ti 16 to 23, Mn 24 to 39 and Se 40 to 71. These are the relaxed atoms nearest to the defect, and any others that moved far, with the moments that VASP found in their spheres.

| Atom | From the defect (Å) | Offset x, y, z (Å) | Moved (Å) | Moment (μB) |
|---|---|---|---|---|
| Se62 | 0.64 | 0.36 0.01 −0.52 | 3.08 | 0.00 |
| Ti20 | 2.06 | −1.40 −1.41 0.53 | 0.21 | −0.04 |
| Ti17 | 2.74 | 0.79 2.33 −1.22 | 1.10 | 0.01 |
| Mn27 | 2.86 | 2.69 0.71 0.69 | 0.09 | −4.49 |
| O15 | 2.99 | −0.95 −2.78 −0.59 | 0.18 | 0.01 |
| Se61 | 3.10 | −1.54 0.22 2.68 | 0.19 | −0.01 |
| O9 | 3.16 | −3.06 −0.79 0.02 | 0.11 | 0.00 |
| O11 | 3.19 | −0.91 2.97 −0.74 | 0.41 | 0.02 |
| Se52 | 3.24 | 0.61 −2.29 2.20 | 0.03 | −0.01 |
| O1 | 3.43 | 2.54 2.18 −0.72 | 0.65 | 0.00 |
| Se41 | 3.56 | 1.92 −0.48 2.96 | 0.08 | −0.01 |
| Se44 | 3.57 | 0.63 2.88 2.02 | 0.19 | −0.02 |
| O4 | 3.98 | 2.05 −3.31 −0.80 | 0.10 | −0.01 |
| Ti19 | 4.09 | 0.39 −3.87 −1.26 | 0.14 | 0.04 |
| Se42 | 4.14 | 2.36 −0.80 −3.31 | 0.86 | 0.02 |
| Se40 | 4.53 | 0.72 2.56 −3.67 | 0.34 | 0.24 |
| Se59 | 4.64 | −2.68 1.58 −3.45 | 0.65 | 0.01 |
| Mn33 | 4.65 | −1.54 −0.74 −4.32 | 0.87 | 4.52 |
| O6 | 5.24 | 0.29 −5.23 0.02 | 0.35 | −0.02 |
| Mn24 | 5.46 | 4.07 3.31 −1.50 | 0.72 | 4.51 |
| O14 | 5.49 | −0.38 5.47 0.21 | 0.49 | −0.01 |
| Se66 | 5.57 | 1.82 4.79 −2.20 | 0.60 | 0.20 |
| Se65 | 5.74 | 1.97 4.76 2.53 | 0.40 | −0.01 |
| Mn29 | 6.05 | 3.80 −1.65 4.42 | 0.37 | 4.49 |

Se62 has moved to within 0.64 Å of the emptied site, so the defect has ended as Se on the O site. Its own old place is the empty one.

VASP's levels round the last filled one were these, in eV.

```
 spin component 1
 k-point     1 :       0.2300    0.2280    0.2500
  band No.  band energies     occupation
    281       3.3114      1.00000
    282       3.4471      1.00000
    283       3.5004      1.00000
    284       3.5618      1.00000
    285       3.7490      1.00000
    286       3.8153      1.00000
    287       4.7568      0.00000
    288       4.9005      0.00000
    289       4.9632      0.00000
    290       5.0053      0.00000
    291       5.0789      0.00000
    292       5.1026      0.00000
 spin component 2
 k-point     1 :       0.2300    0.2280    0.2500
  band No.  band energies     occupation
    280       3.3918      1.00000
    281       3.5009      1.00000
    282       3.5635      1.00000
    283       3.6473      1.00000
    284       3.6952      1.00000
    285       3.8008      1.00000
    286       4.4671      0.00000
    287       4.7890      0.00000
    288       4.8727      0.00000
    289       4.9510      0.00000
    290       5.0550      0.00000
    291       5.0685      0.00000
```

The mean potential at the atoms differs from the perfect cell's so that +0.032 eV is added to each, and the perfect cell's highest filled level, 3.838 eV, is taken away. The shares are from VASP's projections on the atoms.

| Spin | Band | Level (eV) | Filling | Atoms spanned | Largest shares |
|---|---|---|---|---|---|
| up | 286 | 0.01 | 1.00 | 22 | Se40 10%, Se54 10%, Se42 8% |
| up | 287 | 0.95 | 0.00 | 4.8 | Ti20 35%, Ti19 23%, Ti17 16% |
| down | 285 | 0.00 | 1.00 | 17.8 | Se49 13%, Mn30 13%, Se60 7% |
| down | 286 | 0.66 | 0.00 | 7.8 | Se66 21%, Se40 21%, Ti17 17% |
| down | 287 | 0.98 | 0.00 | 6 | Ti19 26%, Ti20 25%, Ti22 14% |

VASP's potentials at the atoms were these, in eV.

```
       1 -75.0791       2 -75.2828       3 -75.6357       4 -75.4232       5 -75.2782
       6 -75.7070       7 -75.5374       8 -75.3777       9 -75.6673      10 -75.5969
      11 -75.4124      12 -75.4085      13 -75.4249      14 -75.4091      15 -75.6244
      16 -59.0449      17 -58.8122      18 -58.8761      19 -59.1828      20 -59.0347
      21 -59.1111      22 -59.1330      23 -58.9721      24 -75.7350      25 -76.0196
      26 -76.0065      27 -75.5743      28 -75.8096      29 -75.9475      30 -75.8982
      31 -75.8615      32 -76.0343      33 -76.4632      34 -76.2495      35 -76.0915
      36 -76.0763      37 -76.0765      38 -75.8481      39 -76.1427      40 -58.3307
      41 -58.7373      42 -58.5320      43 -58.8622      44 -58.6733      45 -58.8231
      46 -58.7055      47 -58.7440      48 -58.8586      49 -58.7681      50 -58.9380
      51 -58.7407      52 -58.6561      53 -58.9742      54 -58.3764      55 -58.8237
      56 -58.9931      57 -58.9741      58 -58.9723      59 -57.8494      60 -58.6605
      61 -58.9664      62 -57.8796      63 -58.6907      64 -58.8881      65 -58.7950
      66 -58.2776      67 -59.0994      68 -58.5767      69 -58.9166      70 -58.8797
      71 -59.0050
```

The point-charge model gives +0.128 eV for the images. Beyond 5.37 Å the 39 far atoms' potentials differ from the model's by +0.029 V, with a scatter of 0.150 V. So E_corr = 0.128 − (−1)(0.029) = +0.156 eV.

E_defect − E_perfect = −955.0464 − (−969.4426) = 14.396 eV.

With the second sampling of k the same atoms gave this.

```
   1 F= -.95518569E+03 E0= -.95518569E+03  d E =-.319468E-16  mag=     1.0000
```

There the difference is −955.1857 − (−969.6592) = 14.473 eV. The error bar is √(0.077² + 0.150² + 0.002²), which is rounded to 0.17 eV.

Against the pure elements, with E_F = 0, E_f = 14.396 + (0.156) + (−5.676) + (−1)(3.887) = 4.99 ± 0.17 eV. It becomes 4.99 + (−2.49) = 2.50 eV when O-rich and 4.99 + (−3.02) = 1.97 eV when O-poor.

##### Its transition levels

Of these states, that at 0 is lowest for every Fermi level in the gap.

#### The O interstitial, from void 8

##### Charge +1

VASP printed this energy after each step of the relaxation, in eV, and then these last iterations.

```
   1 F= -.96971098E+03 E0= -.96970626E+03  d E =-.943278E-02  mag=    -0.4526
   2 F= -.97613341E+03 E0= -.97613124E+03  d E =-.976133E+03  mag=    -0.8368
   3 F= -.97819027E+03 E0= -.97819027E+03  d E =-.978190E+03  mag=    -1.0003
   4 F= -.97879449E+03 E0= -.97879449E+03  d E =-.978794E+03  mag=    -0.9988
   5 F= -.97920399E+03 E0= -.97920399E+03  d E =-.979204E+03  mag=    -0.9998
   6 F= -.97938729E+03 E0= -.97938729E+03  d E =-.979387E+03  mag=    -1.0010
   7 F= -.97949420E+03 E0= -.97949420E+03  d E =-.979494E+03  mag=    -0.9997
   8 F= -.97957452E+03 E0= -.97957452E+03  d E =-.979575E+03  mag=    -1.0019
   9 F= -.97961527E+03 E0= -.97961527E+03  d E =-.979615E+03  mag=    -1.0002
  10 F= -.97963123E+03 E0= -.97963123E+03  d E =-.979631E+03  mag=    -0.9987
  11 F= -.97963909E+03 E0= -.97963909E+03  d E =-.979639E+03  mag=    -1.0007
  12 F= -.97964280E+03 E0= -.97964280E+03  d E =-.979643E+03  mag=    -0.9991
  13 F= -.97963665E+03 E0= -.97963665E+03  d E =-.979637E+03  mag=    -1.0005
  14 F= -.97964479E+03 E0= -.97964479E+03  d E =-.979645E+03  mag=    -0.9999
  15 F= -.97964272E+03 E0= -.97964272E+03  d E =-.979643E+03  mag=    -1.0001
  16 F= -.97964542E+03 E0= -.97964542E+03  d E =-.979645E+03  mag=    -1.0012
  17 F= -.97964326E+03 E0= -.97964326E+03  d E =-.979643E+03  mag=    -0.9988
  18 F= -.97964627E+03 E0= -.97964627E+03  d E =-.979646E+03  mag=    -0.9999
  19 F= -.97964112E+03 E0= -.97964112E+03  d E =-.979641E+03  mag=    -0.9999
   1 F= -.97964117E+03 E0= -.97964117E+03  d E =-.454416E-08  mag=    -1.0000

       N       E                     dE             d eps       ncg     rms          rms(c)
DAV:   1    -0.979641142745E+03   -0.97964E+03   -0.31896E-04   816   0.659E-02    0.266E-02
DAV:   2    -0.979641149869E+03   -0.71241E-05   -0.25275E-04   696   0.395E-02    0.352E-02
DAV:   3    -0.979641149507E+03    0.36209E-06   -0.35495E-05   656   0.139E-02    0.327E-02
DAV:   4    -0.979641166062E+03   -0.16555E-04   -0.23643E-05   656   0.114E-02
   1 F= -.97964117E+03 E0= -.97964117E+03  d E =-.454416E-08  mag=    -1.0000

  free  energy   TOTEN  =      -979.64116606 eV
  energy  without entropy=     -979.64116606  energy(sigma->0) =     -979.64116606
```

It started from PET-MAD's structure, with the bonds round one or two ions bent to hold the extra charge, slightly shaken. In 20 steps F fell by 9.93 eV, E0 ended at −979.6412 eV, and the largest force ended at 0.140 eV/Å. The cell's moment is −1.00 μB, against 0.00 without the defect. The relaxation and the second sampling of k took 50 min of wall time on 16 CPU cores.

Its atoms are O 1 to 17, Ti 18 to 25, Mn 26 to 41 and Se 42 to 73. These are the relaxed atoms nearest to the defect, and any others that moved far, with the moments that VASP found in their spheres.

| Atom | From the defect (Å) | Offset x, y, z (Å) | Moved (Å) | Moment (μB) |
|---|---|---|---|---|
| O17 (the defect's) | 0.00 | 0.00 0.00 0.00 |  | 0.01 |
| Se42 | 1.74 | 0.91 0.59 −1.36 | 0.65 | 0.01 |
| Ti19 | 1.90 | 0.15 −1.12 1.52 | 0.18 | 0.03 |
| O12 | 2.56 | −1.23 −0.04 2.25 | 0.38 | 0.01 |
| O1 | 2.80 | 1.90 −0.67 1.94 | 0.13 | 0.00 |
| Se64 | 3.00 | −1.84 −2.37 −0.10 | 0.32 | −0.06 |
| Se61 | 3.02 | −2.83 −0.42 −0.97 | 0.11 | −0.04 |
| Se68 | 3.08 | 1.97 2.36 −0.21 | 0.21 | −0.01 |
| Mn31 | 3.11 | −1.41 1.39 −2.40 | 0.14 | 4.42 |
| Se56 | 3.33 | −1.62 2.90 −0.19 | 0.10 | 0.00 |
| Se44 | 3.38 | 1.76 −2.89 −0.10 | 0.09 | 0.00 |
| Mn40 | 3.61 | 2.37 −1.46 −2.30 | 0.24 | −4.44 |
| Mn26 | 3.63 | 3.31 0.68 1.33 | 0.11 | 4.50 |
| O15 | 3.66 | −0.09 2.60 2.57 | 0.11 | −0.01 |

These pairs are much closer than any of their kind in the perfect crystal: Se–O at 1.74 Å.

VASP's levels round the last filled one were these, in eV.

```
 spin component 1
 k-point     1 :       0.2300    0.2280    0.2500
  band No.  band energies     occupation
    285       3.3902      1.00000
    286       3.4382      1.00000
    287       3.4843      1.00000
    288       3.6519      1.00000
    289       3.7768      1.00000
    290       3.8410      1.00000
    291       3.9955      0.00000
    292       5.0292      0.00000
    293       5.1251      0.00000
    294       5.1562      0.00000
    295       5.2134      0.00000
    296       5.2377      0.00000
 spin component 2
 k-point     1 :       0.2300    0.2280    0.2500
  band No.  band energies     occupation
    286       3.4214      1.00000
    287       3.5264      1.00000
    288       3.6632      1.00000
    289       3.6950      1.00000
    290       3.7512      1.00000
    291       3.8390      1.00000
    292       5.0133      0.00000
    293       5.1291      0.00000
    294       5.1442      0.00000
    295       5.2112      0.00000
    296       5.2514      0.00000
    297       5.2860      0.00000
```

The mean potential at the atoms differs from the perfect cell's so that −0.014 eV is added to each, and the perfect cell's highest filled level, 3.838 eV, is taken away. The shares are from VASP's projections on the atoms.

| Spin | Band | Level (eV) | Filling | Atoms spanned | Largest shares |
|---|---|---|---|---|---|
| up | 290 | −0.01 | 1.00 | 27.4 | Se48 9%, Se45 6%, Se56 6% |
| up | 291 | 0.14 | 0.00 | 21.1 | Se64 12%, Mn35 9%, Se72 8% |
| down | 291 | −0.01 | 1.00 | 21.2 | Mn32 10%, Se51 10%, Se62 9% |
| down | 292 | 1.16 | 0.00 | 10.7 | Ti25 18%, Ti18 18%, Ti23 11% |

The orbital that holds the hole, or part of it, spans 21.1 atoms and lies near the valence band's edge, so the hole has gone to the band. From this start the defect doesn't localise that carrier, so this isn't counted as a charge state of its own. The carrier is taken as free, which leaves out any weaker binding.

##### Charge 0, started as an atom caged in void 3

VASP printed this energy after each step of the relaxation, in eV, and then these last iterations.

```
   1 F= -.97291231E+03 E0= -.97291231E+03  d E =-.372602E-14  mag=     2.0004
   2 F= -.97336716E+03 E0= -.97336716E+03  d E =-.973367E+03  mag=     2.0000
   3 F= -.97360307E+03 E0= -.97360307E+03  d E =-.973603E+03  mag=     2.0000
   4 F= -.97386848E+03 E0= -.97386848E+03  d E =-.973868E+03  mag=     2.0000
   5 F= -.97389850E+03 E0= -.97389850E+03  d E =-.973899E+03  mag=     2.0000
   6 F= -.97408414E+03 E0= -.97408405E+03  d E =-.974084E+03  mag=     1.9963
   7 F= -.97420431E+03 E0= -.97420167E+03  d E =-.974204E+03  mag=     1.7790
   8 F= -.97437529E+03 E0= -.97437208E+03  d E =-.974375E+03  mag=     0.2886
   9 F= -.97443261E+03 E0= -.97443203E+03  d E =-.974433E+03  mag=    -0.0035
  10 F= -.97450760E+03 E0= -.97450602E+03  d E =-.974508E+03  mag=     0.0043
  11 F= -.97501877E+03 E0= -.97501877E+03  d E =-.975019E+03  mag=    -0.0015
  12 F= -.97458791E+03 E0= -.97458791E+03  d E =-.974588E+03  mag=    -0.0021
  13 F= -.97521958E+03 E0= -.97521958E+03  d E =-.975220E+03  mag=     0.0000
  14 F= -.97541013E+03 E0= -.97541013E+03  d E =-.975410E+03  mag=    -0.0018
  15 F= -.97562211E+03 E0= -.97562211E+03  d E =-.975622E+03  mag=     0.0007
  16 F= -.97575292E+03 E0= -.97575292E+03  d E =-.975753E+03  mag=    -0.0003
  17 F= -.97582901E+03 E0= -.97582901E+03  d E =-.975829E+03  mag=     0.0013
  18 F= -.97587261E+03 E0= -.97587261E+03  d E =-.975873E+03  mag=    -0.0003
  19 F= -.97590102E+03 E0= -.97590102E+03  d E =-.975901E+03  mag=    -0.0000
  20 F= -.97591292E+03 E0= -.97591292E+03  d E =-.975913E+03  mag=    -0.0002
  21 F= -.97591905E+03 E0= -.97591905E+03  d E =-.975919E+03  mag=    -0.0009
  22 F= -.97592247E+03 E0= -.97592247E+03  d E =-.975922E+03  mag=    -0.0002
  23 F= -.97592471E+03 E0= -.97592471E+03  d E =-.975925E+03  mag=    -0.0003
  24 F= -.97592345E+03 E0= -.97592345E+03  d E =-.975923E+03  mag=     0.0010
  25 F= -.97592510E+03 E0= -.97592510E+03  d E =-.975925E+03  mag=     0.0000
  26 F= -.97592062E+03 E0= -.97592062E+03  d E =-.975921E+03  mag=     0.0003
  27 F= -.97592538E+03 E0= -.97592538E+03  d E =-.975925E+03  mag=     0.0004
   1 F= -.97592444E+03 E0= -.97592444E+03  d E =-.390503E-17  mag=     0.0000

       N       E                     dE             d eps       ncg     rms          rms(c)
DAV:   1    -0.975924610455E+03   -0.97592E+03   -0.24004E-03  1728   0.132E-01    0.818E-02
DAV:   2    -0.975924479432E+03    0.13102E-03   -0.55212E-04   984   0.679E-02    0.763E-02
DAV:   3    -0.975924434456E+03    0.44976E-04   -0.11279E-03  1232   0.583E-02    0.236E-02
DAV:   4    -0.975924438522E+03   -0.40656E-05   -0.11859E-04   656   0.295E-02
   1 F= -.97592444E+03 E0= -.97592444E+03  d E =-.390503E-17  mag=     0.0000

  free  energy   TOTEN  =      -975.92443852 eV
  energy  without entropy=     -975.92443852  energy(sigma->0) =     -975.92443852
```

It has 2 holes more than the nominal charges would give. It started from the perfect crystal's positions, slightly shaken. In 28 steps F fell by 3.01 eV, E0 ended at −975.9244 eV, and the largest force ended at 0.060 eV/Å. The cell's moment is 0.00 μB, against 0.00 without the defect. The relaxation and the second sampling of k took 64 min of wall time on 16 CPU cores.

Its atoms are O 1 to 17, Ti 18 to 25, Mn 26 to 41 and Se 42 to 73. These are the relaxed atoms nearest to the defect, and any others that moved far, with the moments that VASP found in their spheres.

| Atom | From the defect (Å) | Offset x, y, z (Å) | Moved (Å) | Moment (μB) |
|---|---|---|---|---|
| O17 (the defect's) | 0.00 | 0.00 0.00 0.00 |  | 0.02 |
| Se67 | 1.79 | 0.09 −0.78 −1.60 | 0.97 | −0.01 |
| Mn40 | 2.08 | −1.50 1.33 0.56 | 0.22 | −4.48 |
| Mn27 | 2.13 | 1.76 −0.99 0.69 | 0.26 | 4.47 |
| Se45 | 3.19 | 0.36 2.40 2.07 | 0.16 | 0.01 |
| Se46 | 3.22 | −1.73 −2.19 −1.60 | 0.34 | −0.02 |
| Se48 | 3.27 | 1.59 0.54 2.81 | 0.19 | 0.03 |
| Se53 | 3.42 | 0.29 −2.83 1.90 | 0.05 | 0.00 |
| Se44 | 3.49 | −2.11 −0.24 2.76 | 0.07 | 0.00 |
| Mn41 | 3.58 | 0.91 1.06 −3.29 | 0.39 | −4.46 |
| Se71 | 3.59 | 3.47 0.38 −0.84 | 0.08 | −0.01 |
| Se70 | 3.60 | −1.31 2.95 −1.58 | 0.18 | −0.03 |
| Se73 | 3.64 | 2.31 2.33 −1.57 | 0.04 | 0.01 |
| Se55 | 3.67 | −3.53 0.39 −0.93 | 0.12 | 0.00 |

These pairs are much closer than any of their kind in the perfect crystal: Se–O at 1.79 Å.

VASP's levels round the last filled one were these, in eV.

```
 spin component 1
 k-point     1 :       0.2300    0.2280    0.2500
  band No.  band energies     occupation
    286       3.4310      1.00000
    287       3.5091      1.00000
    288       3.6260      1.00000
    289       3.7861      1.00000
    290       3.8402      1.00000
    291       3.9061      1.00000
    292       5.0249      0.00000
    293       5.1251      0.00000
    294       5.1477      0.00000
    295       5.1637      0.00000
    296       5.2292      0.00000
    297       5.2579      0.00000
 spin component 2
 k-point     1 :       0.2300    0.2280    0.2500
  band No.  band energies     occupation
    286       3.4319      1.00000
    287       3.5066      1.00000
    288       3.6827      1.00000
    289       3.7123      1.00000
    290       3.7631      1.00000
    291       3.8036      1.00000
    292       5.0117      0.00000
    293       5.1054      0.00000
    294       5.1325      0.00000
    295       5.2106      0.00000
    296       5.2763      0.00000
    297       5.2922      0.00000
```

The mean potential at the atoms differs from the perfect cell's so that −0.035 eV is added to each, and the perfect cell's highest filled level, 3.838 eV, is taken away. The shares are from VASP's projections on the atoms.

| Spin | Band | Level (eV) | Filling | Atoms spanned | Largest shares |
|---|---|---|---|---|---|
| up | 291 | 0.03 | 1.00 | 27.4 | Se64 8%, Se61 6%, Se72 6% |
| up | 292 | 1.15 | 0.00 | 10.2 | Ti19 12%, Ti25 12%, Ti21 12% |
| down | 291 | −0.07 | 1.00 | 23.1 | Se62 10%, Se70 10%, Se51 7% |
| down | 292 | 1.14 | 0.00 | 12.1 | Ti25 12%, Ti21 11%, Ti22 11% |

E_defect − E_perfect = −975.9244 − (−969.4426) = −6.482 eV.

With the second sampling of k the same atoms gave this.

```
   1 F= -.97613415E+03 E0= -.97613415E+03  d E =-.157562E-52  mag=    -0.0000
```

There the difference is −976.1341 − (−969.6592) = −6.475 eV. The error bar is √(0.007² + 0.002²), which is rounded to 0.01 eV.

Against the pure elements, with E_F = 0, E_f = −6.482 − (−5.676) = −0.81 ± 0.01 eV. It becomes −0.81 − (−2.49) = 1.69 eV when O-rich and −0.81 − (−3.02) = 2.22 eV when O-poor.

##### Charge 0, another start, started as an atom caged in void 4

VASP printed this energy after each step of the relaxation, in eV, and then these last iterations.

```
   1 F= -.97312079E+03 E0= -.97312079E+03  d E =-.365774E-35  mag=    -0.0005
   2 F= -.97409296E+03 E0= -.97409296E+03  d E =-.974093E+03  mag=    -0.0000
   3 F= -.97499797E+03 E0= -.97499797E+03  d E =-.974998E+03  mag=    -0.0000
   4 F= -.97535062E+03 E0= -.97535062E+03  d E =-.975351E+03  mag=     0.0000
   5 F= -.97516041E+03 E0= -.97516041E+03  d E =-.975160E+03  mag=     0.0000
   6 F= -.97556545E+03 E0= -.97556545E+03  d E =-.975565E+03  mag=     0.0000
   7 F= -.97569561E+03 E0= -.97569561E+03  d E =-.975696E+03  mag=     0.0000
   8 F= -.97571919E+03 E0= -.97571919E+03  d E =-.975719E+03  mag=     0.0000
   9 F= -.97573652E+03 E0= -.97573652E+03  d E =-.975737E+03  mag=     0.0000
  10 F= -.97574742E+03 E0= -.97574742E+03  d E =-.975747E+03  mag=     0.0000
  11 F= -.97575479E+03 E0= -.97575479E+03  d E =-.975755E+03  mag=     0.0000
  12 F= -.97575894E+03 E0= -.97575894E+03  d E =-.975759E+03  mag=     0.0000
  13 F= -.97576151E+03 E0= -.97576151E+03  d E =-.975762E+03  mag=     0.0000
  14 F= -.97575796E+03 E0= -.97575796E+03  d E =-.975758E+03  mag=     0.0000
  15 F= -.97576261E+03 E0= -.97576261E+03  d E =-.975763E+03  mag=     0.0000
  16 F= -.97576081E+03 E0= -.97576081E+03  d E =-.975761E+03  mag=     0.0000
  17 F= -.97576370E+03 E0= -.97576370E+03  d E =-.975764E+03  mag=     0.0000
   1 F= -.97576361E+03 E0= -.97576361E+03  d E =-.891866E-15  mag=     0.0000

       N       E                     dE             d eps       ncg     rms          rms(c)
DAV:   1    -0.975763760754E+03   -0.97576E+03   -0.18708E-03  1656   0.112E-01    0.698E-02
DAV:   2    -0.975763633496E+03    0.12726E-03   -0.32107E-04   816   0.600E-02    0.657E-02
DAV:   3    -0.975763599839E+03    0.33657E-04   -0.11198E-03  1120   0.559E-02    0.172E-02
DAV:   4    -0.975763609708E+03   -0.98692E-05   -0.11731E-04   664   0.290E-02
   1 F= -.97576361E+03 E0= -.97576361E+03  d E =-.891866E-15  mag=     0.0000

  free  energy   TOTEN  =      -975.76360971 eV
  energy  without entropy=     -975.76360971  energy(sigma->0) =     -975.76360971
```

It has 2 holes more than the nominal charges would give. It started from the perfect crystal's positions, slightly shaken. In 18 steps F fell by 2.64 eV, E0 ended at −975.7636 eV, and the largest force ended at 0.037 eV/Å. The cell's moment is 0.00 μB, against 0.00 without the defect. The relaxation and the second sampling of k took 47 min of wall time on 16 CPU cores.

Its atoms are O 1 to 17, Ti 18 to 25, Mn 26 to 41 and Se 42 to 73. These are the relaxed atoms nearest to the defect, and any others that moved far, with the moments that VASP found in their spheres.

| Atom | From the defect (Å) | Offset x, y, z (Å) | Moved (Å) | Moment (μB) |
|---|---|---|---|---|
| O17 (the defect's) | 0.00 | 0.00 0.00 0.00 |  | 0.00 |
| Se48 | 1.77 | 1.01 −0.71 −1.26 | 0.64 | 0.02 |
| Mn26 | 2.07 | −0.81 1.88 −0.31 | 0.10 | 4.52 |
| Mn29 | 2.10 | −1.31 −0.69 1.50 | 0.35 | −4.51 |
| O1 | 2.60 | −2.46 0.71 0.44 | 0.33 | 0.01 |
| O2 | 2.65 | −0.03 −2.32 1.27 | 0.25 | 0.01 |
| O4 | 2.77 | 2.29 1.47 0.52 | 0.36 | 0.00 |
| Se45 | 2.94 | 0.18 0.81 −2.82 | 0.41 | 0.00 |
| Se49 | 3.26 | 0.19 0.78 3.16 | 0.13 | 0.00 |
| O11 | 3.27 | 2.82 −1.27 1.06 | 0.11 | −0.01 |
| O14 | 3.28 | −0.03 3.05 1.22 | 0.07 | 0.00 |
| Ti23 | 3.37 | 3.37 0.11 −0.03 | 0.17 | 0.01 |
| Se44 | 3.37 | −2.44 −1.72 −1.58 | 0.10 | 0.00 |
| Mn30 | 3.47 | −0.86 −3.35 −0.23 | 0.09 | 4.48 |
| Mn27 | 5.19 | 1.56 −2.91 −4.01 | 0.31 | 4.45 |

These pairs are much closer than any of their kind in the perfect crystal: Se–O at 1.77 Å.

VASP's levels round the last filled one were these, in eV.

```
 spin component 1
 k-point     1 :       0.2300    0.2280    0.2500
  band No.  band energies     occupation
    286       3.4036      1.00000
    287       3.4318      1.00000
    288       3.6101      1.00000
    289       3.6768      1.00000
    290       3.8073      1.00000
    291       3.8928      1.00000
    292       5.0573      0.00000
    293       5.1246      0.00000
    294       5.1724      0.00000
    295       5.1828      0.00000
    296       5.2407      0.00000
    297       5.2780      0.00000
 spin component 2
 k-point     1 :       0.2300    0.2280    0.2500
  band No.  band energies     occupation
    286       3.4200      1.00000
    287       3.5746      1.00000
    288       3.6732      1.00000
    289       3.7388      1.00000
    290       3.8048      1.00000
    291       3.8403      1.00000
    292       5.0463      0.00000
    293       5.1316      0.00000
    294       5.1719      0.00000
    295       5.1961      0.00000
    296       5.2442      0.00000
    297       5.2712      0.00000
```

The mean potential at the atoms differs from the perfect cell's so that −0.043 eV is added to each, and the perfect cell's highest filled level, 3.838 eV, is taken away. The shares are from VASP's projections on the atoms.

| Spin | Band | Level (eV) | Filling | Atoms spanned | Largest shares |
|---|---|---|---|---|---|
| up | 291 | 0.01 | 1.00 | 20 | Se64 13%, Se61 10%, Mn31 8% |
| up | 292 | 1.18 | 0.00 | 10.2 | Ti23 16%, Ti18 15%, Ti25 13% |
| down | 291 | −0.04 | 1.00 | 23.1 | Se62 11%, Mn32 9%, Se51 9% |
| down | 292 | 1.16 | 0.00 | 12.8 | Ti23 15%, Ti18 12%, Ti24 11% |

E_defect − E_perfect = −975.7636 − (−969.4426) = −6.321 eV.

With the second sampling of k the same atoms gave this.

```
   1 F= -.97595690E+03 E0= -.97595690E+03  d E =-.200129E-21  mag=    -0.0000
```

There the difference is −975.9569 − (−969.6592) = −6.298 eV. The error bar is √(0.023² + 0.001²), which is rounded to 0.03 eV.

Against the pure elements, with E_F = 0, E_f = −6.321 − (−5.676) = −0.64 ± 0.03 eV. It becomes −0.64 − (−2.49) = 1.85 eV when O-rich and −0.64 − (−3.02) = 2.38 eV when O-poor. The first start shown for this charge has a formation energy lower by 0.161 eV, and that one counts.

##### Charge 0, another start, started as an atom caged in void 2

VASP printed this energy after each step of the relaxation, in eV, and then these last iterations.

```
   1 F= -.97269425E+03 E0= -.97269425E+03  d E =-.185713E-20  mag=    -0.0002
   2 F= -.97322992E+03 E0= -.97322992E+03  d E =-.973230E+03  mag=    -0.0000
   3 F= -.97366135E+03 E0= -.97366135E+03  d E =-.973661E+03  mag=    -0.0000
   4 F= -.97409977E+03 E0= -.97409977E+03  d E =-.974100E+03  mag=     0.0000
   5 F= -.97386477E+03 E0= -.97386477E+03  d E =-.973865E+03  mag=    -0.0000
   6 F= -.97450399E+03 E0= -.97450399E+03  d E =-.974504E+03  mag=     0.0000
   7 F= -.97485363E+03 E0= -.97485363E+03  d E =-.974854E+03  mag=     0.0000
   8 F= -.97499110E+03 E0= -.97499110E+03  d E =-.974991E+03  mag=    -0.0000
   9 F= -.97515659E+03 E0= -.97515659E+03  d E =-.975157E+03  mag=     0.0000
  10 F= -.97525826E+03 E0= -.97525826E+03  d E =-.975258E+03  mag=     0.0000
  11 F= -.97536103E+03 E0= -.97536103E+03  d E =-.975361E+03  mag=    -0.0000
  12 F= -.97546896E+03 E0= -.97546896E+03  d E =-.975469E+03  mag=     0.0000
  13 F= -.97555882E+03 E0= -.97555882E+03  d E =-.975559E+03  mag=     0.0000
  14 F= -.97563733E+03 E0= -.97563733E+03  d E =-.975637E+03  mag=     0.0000
  15 F= -.97566215E+03 E0= -.97566215E+03  d E =-.975662E+03  mag=    -0.0000
  16 F= -.97567500E+03 E0= -.97567500E+03  d E =-.975675E+03  mag=     0.0000
  17 F= -.97568210E+03 E0= -.97568210E+03  d E =-.975682E+03  mag=    -0.0000
  18 F= -.97568684E+03 E0= -.97568684E+03  d E =-.975687E+03  mag=    -0.0000
  19 F= -.97568686E+03 E0= -.97568686E+03  d E =-.975687E+03  mag=    -0.0000
  20 F= -.97569177E+03 E0= -.97569177E+03  d E =-.975692E+03  mag=     0.0000
  21 F= -.97569255E+03 E0= -.97569255E+03  d E =-.975693E+03  mag=    -0.0000
   1 F= -.97569418E+03 E0= -.97569418E+03  d E =-.685993E-13  mag=    -0.0000

       N       E                     dE             d eps       ncg     rms          rms(c)
DAV:   1    -0.975694299524E+03   -0.97569E+03   -0.14812E-03  1576   0.106E-01    0.634E-02
DAV:   2    -0.975694219920E+03    0.79604E-04   -0.37035E-04   840   0.576E-02    0.627E-02
DAV:   3    -0.975694189864E+03    0.30056E-04   -0.46677E-04   904   0.364E-02    0.284E-02
DAV:   4    -0.975694181470E+03    0.83940E-05   -0.11404E-04   656   0.264E-02
   1 F= -.97569418E+03 E0= -.97569418E+03  d E =-.685993E-13  mag=    -0.0000

  free  energy   TOTEN  =      -975.69418147 eV
  energy  without entropy=     -975.69418147  energy(sigma->0) =     -975.69418147
```

It has 2 holes more than the nominal charges would give. It started from the perfect crystal's positions, slightly shaken. In 22 steps F fell by 3.00 eV, E0 ended at −975.6942 eV, and the largest force ended at 0.032 eV/Å. The cell's moment is 0.00 μB, against 0.00 without the defect. The relaxation and the second sampling of k took 78 min of wall time on 16 CPU cores.

Its atoms are O 1 to 17, Ti 18 to 25, Mn 26 to 41 and Se 42 to 73. These are the relaxed atoms nearest to the defect, and any others that moved far, with the moments that VASP found in their spheres.

| Atom | From the defect (Å) | Offset x, y, z (Å) | Moved (Å) | Moment (μB) |
|---|---|---|---|---|
| O17 (the defect's) | 0.00 | 0.00 0.00 0.00 |  | 0.04 |
| Se48 | 1.73 | −0.77 0.22 1.54 | 0.31 | 0.02 |
| Mn27 | 2.00 | −0.24 −1.71 −1.02 | 0.30 | 4.45 |
| Se71 | 2.78 | 1.41 0.02 −2.40 | 0.23 | −0.01 |
| Se45 | 3.02 | −2.03 2.08 0.81 | 0.29 | 0.01 |
| Se58 | 3.10 | 1.61 2.57 0.65 | 0.05 | 0.00 |
| Se60 | 3.12 | 2.72 −0.67 1.37 | 0.06 | 0.00 |
| Se66 | 3.18 | 1.61 −2.66 0.65 | 0.07 | 0.00 |
| Se67 | 3.27 | −2.39 −0.67 −2.13 | 0.04 | 0.01 |
| Mn32 | 3.43 | 3.19 0.99 −0.78 | 0.04 | −4.45 |
| Se73 | 3.48 | 0.08 1.92 −2.90 | 0.05 | 0.00 |
| Ti23 | 3.50 | 1.36 1.16 3.01 | 0.13 | 0.02 |
| Mn39 | 3.67 | −0.37 3.58 −0.72 | 0.09 | 4.46 |
| Se53 | 3.75 | −1.88 −3.20 0.52 | 0.09 | 0.01 |

These pairs are much closer than any of their kind in the perfect crystal: Se–O at 1.73 Å.

VASP's levels round the last filled one were these, in eV.

```
 spin component 1
 k-point     1 :       0.2300    0.2280    0.2500
  band No.  band energies     occupation
    286       3.4292      1.00000
    287       3.5294      1.00000
    288       3.6992      1.00000
    289       3.7755      1.00000
    290       3.8242      1.00000
    291       3.9304      1.00000
    292       5.0235      0.00000
    293       5.1117      0.00000
    294       5.1414      0.00000
    295       5.1582      0.00000
    296       5.2138      0.00000
    297       5.2455      0.00000
 spin component 2
 k-point     1 :       0.2300    0.2280    0.2500
  band No.  band energies     occupation
    286       3.4246      1.00000
    287       3.5638      1.00000
    288       3.6643      1.00000
    289       3.7587      1.00000
    290       3.7636      1.00000
    291       3.8101      1.00000
    292       5.0021      0.00000
    293       5.1260      0.00000
    294       5.1430      0.00000
    295       5.2064      0.00000
    296       5.2246      0.00000
    297       5.2561      0.00000
```

The mean potential at the atoms differs from the perfect cell's so that −0.036 eV is added to each, and the perfect cell's highest filled level, 3.838 eV, is taken away. The shares are from VASP's projections on the atoms.

| Spin | Band | Level (eV) | Filling | Atoms spanned | Largest shares |
|---|---|---|---|---|---|
| up | 291 | 0.06 | 1.00 | 23.8 | Mn27 11%, Se64 8%, O17 6% |
| up | 292 | 1.15 | 0.00 | 10.7 | Ti18 15%, Ti23 14%, Ti25 12% |
| down | 291 | −0.06 | 1.00 | 29.7 | Se62 7%, Mn32 7%, Se51 6% |
| down | 292 | 1.13 | 0.00 | 13.4 | Ti18 12%, Ti25 12%, Ti23 11% |

E_defect − E_perfect = −975.6942 − (−969.4426) = −6.252 eV.

With the second sampling of k the same atoms gave this.

```
   1 F= -.97588205E+03 E0= -.97588205E+03  d E =-.328091E-24  mag=    -0.0001
```

There the difference is −975.8821 − (−969.6592) = −6.223 eV. The error bar is √(0.029² + 0.001²), which is rounded to 0.03 eV.

Against the pure elements, with E_F = 0, E_f = −6.252 − (−5.676) = −0.58 ± 0.03 eV. It becomes −0.58 − (−2.49) = 1.92 eV when O-rich and −0.58 − (−3.02) = 2.45 eV when O-poor. The first start shown for this charge has a formation energy lower by 0.230 eV, and that one counts.

Another start ended at nearly the same energy, in 57 min of wall time on 16 CPU cores.

```
1 F= -.97567868E+03 E0= -.97567868E+03  d E =-.469754E-17  mag=     0.0000
```

##### Charge 0, another start, from void 4

VASP printed this energy after each step of the relaxation, in eV, and then these last iterations.

```
   1 F= -.97413258E+03 E0= -.97412737E+03  d E =-.104236E-01  mag=    -1.3981
   1 F= -.97512497E+03 E0= -.97512026E+03  d E =-.975125E+03  mag=    -1.4665
   2 F= -.97537098E+03 E0= -.97536700E+03  d E =-.975371E+03  mag=    -1.6173
   3 F= -.97551688E+03 E0= -.97551447E+03  d E =-.975517E+03  mag=    -1.8082
   4 F= -.97558064E+03 E0= -.97557915E+03  d E =-.975581E+03  mag=    -1.9043
   5 F= -.97560524E+03 E0= -.97560450E+03  d E =-.975605E+03  mag=    -1.9548
   6 F= -.97561960E+03 E0= -.97561920E+03  d E =-.975620E+03  mag=    -1.9796
   7 F= -.97562900E+03 E0= -.97562867E+03  d E =-.975629E+03  mag=    -1.9842
   8 F= -.97563393E+03 E0= -.97563360E+03  d E =-.975634E+03  mag=    -1.9840
   9 F= -.97563663E+03 E0= -.97563625E+03  d E =-.975637E+03  mag=    -1.9786
  10 F= -.97563600E+03 E0= -.97563547E+03  d E =-.975636E+03  mag=    -1.9705
  11 F= -.97563807E+03 E0= -.97563757E+03  d E =-.975638E+03  mag=    -1.9728
  12 F= -.97563122E+03 E0= -.97563087E+03  d E =-.975631E+03  mag=    -1.9848
  13 F= -.97563852E+03 E0= -.97563808E+03  d E =-.975639E+03  mag=    -1.9760
  14 F= -.97563831E+03 E0= -.97563779E+03  d E =-.975638E+03  mag=    -1.9710
  15 F= -.97563888E+03 E0= -.97563837E+03  d E =-.975639E+03  mag=    -1.9718
   1 F= -.97563511E+03 E0= -.97563459E+03  d E =-.104072E-02  mag=    -1.9706

       N       E                     dE             d eps       ncg     rms          rms(c)
...
DAV:   7    -0.975634989978E+03    0.11687E-02   -0.41401E-02  1624   0.535E-01    0.656E-01
DAV:   8    -0.975635127840E+03   -0.13786E-03   -0.52357E-03  1336   0.214E-01    0.443E-01
DAV:   9    -0.975635371403E+03   -0.24356E-03   -0.10509E-02  1576   0.224E-01    0.242E-01
DAV:  10    -0.975635136847E+03    0.23456E-03   -0.21250E-03  1376   0.116E-01    0.143E-01
DAV:  11    -0.975635114737E+03    0.22110E-04   -0.21099E-03  1448   0.959E-02    0.753E-02
DAV:  12    -0.975635110154E+03    0.45826E-05   -0.22381E-04   704   0.433E-02
   1 F= -.97563511E+03 E0= -.97563459E+03  d E =-.104072E-02  mag=    -1.9706

  free  energy   TOTEN  =      -975.63511015 eV
  energy  without entropy=     -975.63406943  energy(sigma->0) =     -975.63458979
```

It started from PET-OMat's structure, with the bonds round one or two ions bent to hold the extra charge, slightly shaken. In 17 steps F fell by 1.50 eV, E0 ended at −975.6346 eV, and the largest force ended at 0.083 eV/Å. The cell's moment is −1.97 μB, against 0.00 without the defect. The relaxation and the second sampling of k took 46 min of wall time on 16 CPU cores.

Its atoms are O 1 to 17, Ti 18 to 25, Mn 26 to 41 and Se 42 to 73. These are the relaxed atoms nearest to the defect, and any others that moved far, with the moments that VASP found in their spheres.

| Atom | From the defect (Å) | Offset x, y, z (Å) | Moved (Å) | Moment (μB) |
|---|---|---|---|---|
| O17 (the defect's) | 0.00 | 0.00 0.00 0.00 |  | −0.07 |
| Mn26 | 1.84 | −1.16 1.06 −0.95 | 0.12 | 3.95 |
| Ti24 | 1.98 | 1.09 1.43 0.81 | 0.40 | −0.04 |
| Mn29 | 2.09 | −1.35 −1.35 0.86 | 0.49 | −4.51 |
| O4 | 2.43 | 2.34 0.58 −0.34 | 0.68 | 0.00 |
| O14 | 2.46 | −0.50 2.38 0.37 | 0.29 | −0.03 |
| O1 | 2.69 | −2.64 −0.33 −0.43 | 0.20 | 0.01 |
| Se49 | 2.88 | −0.17 −0.09 2.88 | 0.37 | −0.02 |
| O2 | 3.10 | −0.25 −3.06 0.45 | 0.07 | −0.01 |
| Se45 | 3.16 | −0.25 −0.05 −3.15 | 0.08 | −0.04 |
| Se48 | 3.18 | 1.02 −1.85 −2.38 | 0.16 | −0.04 |
| Ti23 | 3.41 | 3.18 −0.84 −0.91 | 0.24 | 0.02 |
| O11 | 3.47 | 2.69 −2.16 0.34 | 0.13 | −0.01 |
| O7 | 3.76 | 2.27 2.97 0.37 | 0.36 | −0.01 |
| O9 | 5.01 | 4.96 −0.50 −0.50 | 0.31 | 0.00 |

VASP's levels round the last filled one were these, in eV.

```
 spin component 1
 k-point     1 :       0.2300    0.2280    0.2500
  band No.  band energies     occupation
    285       3.3547      1.00000
    286       3.4050      1.00000
    287       3.4681      1.00000
    288       3.6077      1.00000
    289       3.7496      1.00000
    290       3.7891      1.00000
    291       3.8984      0.01451
    292       4.4944      0.00000
    293       5.0581      0.00000
    294       5.1433      0.00000
    295       5.1784      0.00000
    296       5.2121      0.00000
 spin component 2
 k-point     1 :       0.2300    0.2280    0.2500
  band No.  band energies     occupation
    287       3.4242      1.00000
    288       3.5346      1.00000
    289       3.6091      1.00000
    290       3.7105      1.00000
    291       3.7719      1.00000
    292       3.8367      0.98549
    293       4.9934      0.00000
    294       5.1158      0.00000
    295       5.1703      0.00000
    296       5.2026      0.00000
    297       5.2255      0.00000
    298       5.2710      0.00000
```

The mean potential at the atoms differs from the perfect cell's so that −0.022 eV is added to each, and the perfect cell's highest filled level, 3.838 eV, is taken away. The shares are from VASP's projections on the atoms.

| Spin | Band | Level (eV) | Filling | Atoms spanned | Largest shares |
|---|---|---|---|---|---|
| up | 290 | −0.07 | 1.00 | 32.5 | Mn27 7%, Se53 7%, Se56 6% |
| up | 291 | 0.04 | 0.01 | 23.3 | Se72 10%, Se64 9%, Mn35 7% |
| up | 292 | 0.63 | 0.00 | 5.1 | Mn26 41%, O17 12%, O14 7% |
| down | 292 | −0.02 | 0.99 | 28.6 | Se62 10%, Se54 6%, Se51 6% |
| down | 293 | 1.13 | 0.00 | 11.8 | Ti25 19%, Ti18 17%, Ti20 8% |

The orbital that holds the hole, or part of it, spans 23.3 atoms and lies near the valence band's edge, so the hole has gone to the band. Another start for this charge left no carrier in a band, and that one counts as the defect's own state. Its cell's energy is 0.29 eV lower than this.

##### Charge 0, another start, started as an atom caged in void 1

VASP printed this energy after each step of the relaxation, in eV, and then these last iterations.

```
   1 F= -.97299864E+03 E0= -.97299864E+03  d E =-.772653E-46  mag=     2.0002
   2 F= -.97348404E+03 E0= -.97348404E+03  d E =-.973484E+03  mag=     2.0000
   3 F= -.97372222E+03 E0= -.97372222E+03  d E =-.973722E+03  mag=     2.0000
   4 F= -.97389577E+03 E0= -.97389577E+03  d E =-.973896E+03  mag=     2.0000
   5 F= -.97400120E+03 E0= -.97400120E+03  d E =-.974001E+03  mag=     2.0000
   6 F= -.97407503E+03 E0= -.97407503E+03  d E =-.974075E+03  mag=     2.0000
   7 F= -.97413193E+03 E0= -.97413193E+03  d E =-.974132E+03  mag=     2.0000
   8 F= -.97417552E+03 E0= -.97417552E+03  d E =-.974176E+03  mag=     2.0000
   9 F= -.97418931E+03 E0= -.97418931E+03  d E =-.974189E+03  mag=     2.0000
  10 F= -.97419560E+03 E0= -.97419560E+03  d E =-.974196E+03  mag=     2.0000
  11 F= -.97419786E+03 E0= -.97419786E+03  d E =-.974198E+03  mag=     2.0000
  12 F= -.97420072E+03 E0= -.97420072E+03  d E =-.974201E+03  mag=     2.0000
  13 F= -.97420320E+03 E0= -.97420320E+03  d E =-.974203E+03  mag=     2.0000
  14 F= -.97420320E+03 E0= -.97420320E+03  d E =-.974203E+03  mag=     2.0000
  15 F= -.97420484E+03 E0= -.97420484E+03  d E =-.974205E+03  mag=     2.0000
  16 F= -.97420371E+03 E0= -.97420371E+03  d E =-.974204E+03  mag=     2.0000
  17 F= -.97420581E+03 E0= -.97420581E+03  d E =-.974206E+03  mag=     2.0000
  18 F= -.97420407E+03 E0= -.97420407E+03  d E =-.974204E+03  mag=     2.0000
  19 F= -.97420631E+03 E0= -.97420631E+03  d E =-.974206E+03  mag=     2.0000
   1 F= -.97420192E+03 E0= -.97420192E+03  d E =-.107475E-13  mag=     2.0000

       N       E                     dE             d eps       ncg     rms          rms(c)
DAV:   1    -0.974202015776E+03   -0.97420E+03   -0.11898E-03  1336   0.909E-02    0.660E-02
DAV:   2    -0.974201934514E+03    0.81262E-04   -0.30299E-04   792   0.586E-02    0.532E-02
DAV:   3    -0.974201917558E+03    0.16955E-04   -0.63947E-04   968   0.426E-02    0.192E-02
DAV:   4    -0.974201917163E+03    0.39546E-06   -0.85381E-05   672   0.263E-02
   1 F= -.97420192E+03 E0= -.97420192E+03  d E =-.107475E-13  mag=     2.0000

  free  energy   TOTEN  =      -974.20191716 eV
  energy  without entropy=     -974.20191716  energy(sigma->0) =     -974.20191716
```

It has 2 holes more than the nominal charges would give. It started from the perfect crystal's positions, slightly shaken. In 20 steps F fell by 1.20 eV, E0 ended at −974.2019 eV, and the largest force ended at 0.122 eV/Å. The cell's moment is 2.00 μB, against 0.00 without the defect. The relaxation and the second sampling of k took 61 min of wall time on 16 CPU cores.

Its atoms are O 1 to 17, Ti 18 to 25, Mn 26 to 41 and Se 42 to 73. These are the relaxed atoms nearest to the defect, and any others that moved far, with the moments that VASP found in their spheres.

| Atom | From the defect (Å) | Offset x, y, z (Å) | Moved (Å) | Moment (μB) |
|---|---|---|---|---|
| O17 (the defect's) | 0.00 | 0.00 0.00 0.00 |  | 0.49 |
| Mn40 | 1.94 | −0.55 −1.82 −0.38 | 0.93 | −4.19 |
| Mn36 | 2.11 | −0.37 2.08 −0.10 | 0.42 | −4.44 |
| Se59 | 2.48 | 1.20 0.86 −1.99 | 0.47 | 0.15 |
| Se68 | 2.55 | −0.99 0.69 2.24 | 0.31 | 0.17 |
| Se45 | 2.72 | 1.56 −1.88 1.18 | 0.09 | −0.01 |
| Se42 | 2.89 | −2.21 −1.16 1.44 | 0.22 | 0.05 |
| Se70 | 2.89 | 0.06 −1.05 −2.70 | 0.51 | 0.07 |
| Mn39 | 2.99 | 2.98 −0.13 −0.20 | 0.14 | 4.49 |
| Se47 | 3.22 | −2.42 1.42 −1.58 | 0.04 | 0.00 |
| Mn26 | 3.66 | 0.87 −0.83 3.46 | 0.20 | 4.53 |
| Se72 | 3.72 | 2.81 1.47 1.95 | 0.11 | 0.03 |
| Se69 | 3.83 | 1.57 3.30 1.13 | 0.12 | 0.01 |
| Mn31 | 4.09 | −4.08 −0.11 −0.13 | 0.08 | 4.46 |
| Mn37 | 5.04 | 2.23 1.94 −4.08 | 0.43 | −4.39 |

VASP's levels round the last filled one were these, in eV.

```
 spin component 1
 k-point     1 :       0.2300    0.2280    0.2500
  band No.  band energies     occupation
    287       3.4172      1.00000
    288       3.4813      1.00000
    289       3.6505      1.00000
    290       3.7962      1.00000
    291       3.8402      1.00000
    292       3.9149      1.00000
    293       5.0106      0.00000
    294       5.0926      0.00000
    295       5.1515      0.00000
    296       5.1703      0.00000
    297       5.2149      0.00000
    298       5.2431      0.00000
 spin component 2
 k-point     1 :       0.2300    0.2280    0.2500
  band No.  band energies     occupation
    285       3.3325      1.00000
    286       3.4129      1.00000
    287       3.6123      1.00000
    288       3.6930      1.00000
    289       3.7429      1.00000
    290       3.8223      1.00000
    291       4.1281      0.00000
    292       4.4149      0.00000
    293       5.0270      0.00000
    294       5.1113      0.00000
    295       5.1591      0.00000
    296       5.2025      0.00000
```

The mean potential at the atoms differs from the perfect cell's so that −0.019 eV is added to each, and the perfect cell's highest filled level, 3.838 eV, is taken away. The shares are from VASP's projections on the atoms.

| Spin | Band | Level (eV) | Filling | Atoms spanned | Largest shares |
|---|---|---|---|---|---|
| up | 292 | 0.06 | 1.00 | 27.1 | Se48 9%, Se72 8%, Se45 5% |
| up | 293 | 1.15 | 0.00 | 10 | Ti25 17%, Ti20 15%, Ti18 12% |
| down | 290 | −0.04 | 1.00 | 22.4 | Se54 9%, Mn32 7%, Se43 7% |
| down | 291 | 0.27 | 0.00 | 5.2 | O17 39%, Se68 15%, Se59 12% |
| down | 292 | 0.56 | 0.00 | 8.3 | Mn40 22%, O17 20%, Se70 11% |

E_defect − E_perfect = −974.2019 − (−969.4426) = −4.759 eV.

With the second sampling of k the same atoms gave this.

```
   1 F= -.97440606E+03 E0= -.97440606E+03  d E =-.165017E-16  mag=     2.0000
```

There the difference is −974.4061 − (−969.6592) = −4.747 eV. The error bar is √(0.012² + 0.009²), which is rounded to 0.02 eV.

Against the pure elements, with E_F = 0, E_f = −4.759 − (−5.676) = 0.92 ± 0.02 eV. It becomes 0.92 − (−2.49) = 3.41 eV when O-rich and 0.92 − (−3.02) = 3.94 eV when O-poor. The first start shown for this charge has a formation energy lower by 1.723 eV, and that one counts.

##### Charge −1

VASP printed this energy after each step of the relaxation, in eV, and then these last iterations.

```
   1 F= -.96663424E+03 E0= -.96663424E+03  d E =-.285734E-29  mag=    -1.0006
   1 F= -.96991979E+03 E0= -.96991979E+03  d E =-.969920E+03  mag=    -1.0002
   2 F= -.97071590E+03 E0= -.97071590E+03  d E =-.970716E+03  mag=    -0.9999
   3 F= -.97087955E+03 E0= -.97087955E+03  d E =-.970880E+03  mag=    -1.0000
   4 F= -.97094074E+03 E0= -.97094074E+03  d E =-.970941E+03  mag=    -0.9999
   5 F= -.97097476E+03 E0= -.97097476E+03  d E =-.970975E+03  mag=    -1.0000
   6 F= -.97099433E+03 E0= -.97099433E+03  d E =-.970994E+03  mag=    -1.0000
   7 F= -.97100879E+03 E0= -.97100879E+03  d E =-.971009E+03  mag=    -1.0000
   8 F= -.97102044E+03 E0= -.97102044E+03  d E =-.971020E+03  mag=    -0.9999
   9 F= -.97102674E+03 E0= -.97102674E+03  d E =-.971027E+03  mag=    -1.0001
  10 F= -.97102485E+03 E0= -.97102485E+03  d E =-.971025E+03  mag=    -1.0000
  11 F= -.97103338E+03 E0= -.97103338E+03  d E =-.971033E+03  mag=    -1.0000
  12 F= -.97103667E+03 E0= -.97103667E+03  d E =-.971037E+03  mag=    -1.0000
  13 F= -.97103829E+03 E0= -.97103829E+03  d E =-.971038E+03  mag=    -1.0001
  14 F= -.97103236E+03 E0= -.97103236E+03  d E =-.971032E+03  mag=    -1.0000
  15 F= -.97103861E+03 E0= -.97103861E+03  d E =-.971039E+03  mag=    -1.0000
  16 F= -.97103487E+03 E0= -.97103487E+03  d E =-.971035E+03  mag=    -1.0000
  17 F= -.97103949E+03 E0= -.97103949E+03  d E =-.971039E+03  mag=    -1.0000
  18 F= -.97103958E+03 E0= -.97103958E+03  d E =-.971040E+03  mag=    -1.0000
   1 F= -.97104001E+03 E0= -.97104001E+03  d E =-.816096E-37  mag=    -1.0000

       N       E                     dE             d eps       ncg     rms          rms(c)
...
DAV:   3    -0.971060858335E+03    0.34440E-01   -0.38676E-02  1776   0.914E-01    0.821E-01
DAV:   4    -0.971039212168E+03    0.21646E-01   -0.93103E-02  1568   0.118E+00    0.398E-01
DAV:   5    -0.971041010747E+03   -0.17986E-02   -0.28652E-02  1328   0.429E-01    0.403E-01
DAV:   6    -0.971040474850E+03    0.53590E-03   -0.30144E-03  1544   0.147E-01    0.285E-01
DAV:   7    -0.971040085360E+03    0.38949E-03   -0.21681E-03  1376   0.124E-01    0.170E-01
DAV:   8    -0.971040011653E+03    0.73707E-04   -0.64867E-04  1016   0.690E-02
   1 F= -.97104001E+03 E0= -.97104001E+03  d E =-.816096E-37  mag=    -1.0000

  free  energy   TOTEN  =      -971.04001165 eV
  energy  without entropy=     -971.04001165  energy(sigma->0) =     -971.04001165
```

It has 1 hole more than the nominal charges would give. It started from PET-MAD's structure, with the bonds round one or two ions bent to hold the extra charge, slightly shaken. In 20 steps F fell by 4.41 eV, E0 ended at −971.0400 eV, and the largest force ended at 0.037 eV/Å. The cell's moment is −1.00 μB, against 0.00 without the defect. The relaxation and the second sampling of k took 54 min of wall time on 16 CPU cores.

Its atoms are O 1 to 17, Ti 18 to 25, Mn 26 to 41 and Se 42 to 73. These are the relaxed atoms nearest to the defect, and any others that moved far, with the moments that VASP found in their spheres.

| Atom | From the defect (Å) | Offset x, y, z (Å) | Moved (Å) | Moment (μB) |
|---|---|---|---|---|
| O17 (the defect's) | 0.00 | 0.00 0.00 0.00 |  | 0.00 |
| Se42 | 1.78 | 0.69 0.38 −1.60 | 0.79 | −0.21 |
| Ti19 | 1.82 | −0.01 −1.14 1.43 | 0.19 | 0.01 |
| O12 | 2.60 | −1.38 −0.11 2.20 | 0.35 | 0.01 |
| O1 | 2.74 | 1.75 −0.76 1.97 | 0.14 | 0.00 |
| Se68 | 3.02 | 1.83 2.40 −0.04 | 0.33 | −0.29 |
| Se64 | 3.07 | −1.94 −2.38 −0.12 | 0.24 | 0.03 |
| Mn31 | 3.16 | −1.54 1.23 −2.47 | 0.16 | 4.41 |
| Se61 | 3.19 | −2.99 −0.46 −1.01 | 0.10 | −0.01 |
| Se56 | 3.33 | −1.69 2.85 −0.28 | 0.11 | 0.02 |
| Mn26 | 3.38 | 3.04 0.65 1.31 | 0.19 | 4.46 |
| Se44 | 3.43 | 1.64 −3.00 −0.15 | 0.04 | 0.00 |
| Mn40 | 3.58 | 2.20 −1.60 −2.34 | 0.28 | −4.43 |
| O15 | 3.65 | −0.28 2.56 2.58 | 0.09 | −0.01 |

These pairs are much closer than any of their kind in the perfect crystal: Se–O at 1.78 Å.

VASP's levels round the last filled one were these, in eV.

```
 spin component 1
 k-point     1 :       0.2300    0.2280    0.2500
  band No.  band energies     occupation
    286       3.4313      1.00000
    287       3.4956      1.00000
    288       3.6279      1.00000
    289       3.7972      1.00000
    290       3.8285      1.00000
    291       3.9287      1.00000
    292       4.7974      0.00000
    293       5.0615      0.00000
    294       5.1205      0.00000
    295       5.1837      0.00000
    296       5.2167      0.00000
    297       5.2619      0.00000
 spin component 2
 k-point     1 :       0.2300    0.2280    0.2500
  band No.  band energies     occupation
    287       3.4996      1.00000
    288       3.6144      1.00000
    289       3.6719      1.00000
    290       3.7191      1.00000
    291       3.7886      1.00000
    292       4.0556      1.00000
    293       5.0068      0.00000
    294       5.1357      0.00000
    295       5.1837      0.00000
    296       5.2445      0.00000
    297       5.2692      0.00000
    298       5.3196      0.00000
```

The mean potential at the atoms differs from the perfect cell's so that −0.057 eV is added to each, and the perfect cell's highest filled level, 3.838 eV, is taken away. The shares are from VASP's projections on the atoms.

| Spin | Band | Level (eV) | Filling | Atoms spanned | Largest shares |
|---|---|---|---|---|---|
| up | 291 | 0.03 | 1.00 | 21.3 | Se64 13%, Mn35 8%, Se61 7% |
| up | 292 | 0.90 | 0.00 | 7.5 | Se68 28%, Se42 21%, Ti25 7% |
| down | 292 | 0.16 | 1.00 | 6.6 | Se42 28%, Se68 25%, Mn40 5% |
| down | 293 | 1.11 | 0.00 | 13.4 | Ti23 15%, Ti18 11%, Ti24 11% |

VASP's potentials at the atoms were these, in eV.

```
       1 -75.0161       2 -75.2812       3 -75.0329       4 -75.4062       5 -75.1994
       6 -75.1888       7 -75.3700       8 -75.3899       9 -75.2682      10 -75.1113
      11 -75.4210      12 -75.2762      13 -75.2495      14 -75.2703      15 -75.3567
      16 -75.3260      17 -75.3866      18 -58.9382      19 -58.7017      20 -58.8039
      21 -58.8595      22 -58.6947      23 -58.8888      24 -58.8798      25 -58.8881
      26 -75.7788      27 -75.9250      28 -75.8803      29 -75.8147      30 -75.8673
      31 -75.8097      32 -75.8605      33 -75.7973      34 -75.8174      35 -75.8113
      36 -75.7967      37 -75.8340      38 -75.8425      39 -75.9502      40 -75.8688
      41 -75.9613      42 -59.3762      43 -58.8632      44 -58.7295      45 -58.8207
      46 -58.5277      47 -58.7189      48 -58.5487      49 -58.7353      50 -58.7966
      51 -58.7769      52 -58.7759      53 -58.8238      54 -58.6111      55 -58.8685
      56 -58.5387      57 -58.8088      58 -58.8498      59 -58.8312      60 -58.8270
      61 -58.7606      62 -58.5683      63 -58.8271      64 -58.4137      65 -58.7724
      66 -58.8190      67 -58.8937      68 -57.9861      69 -58.7584      70 -58.6746
      71 -58.8262      72 -58.5590      73 -58.7931
```

The point-charge model gives +0.128 eV for the images. Beyond 5.37 Å the 40 far atoms' potentials differ from the model's by −0.069 V, with a scatter of 0.049 V. So E_corr = 0.128 − (−1)(−0.069) = +0.059 eV.

E_defect − E_perfect = −971.0400 − (−969.4426) = −1.597 eV.

With the second sampling of k the same atoms gave this.

```
   1 F= -.97128089E+03 E0= -.97128089E+03  d E =-.551207E-23  mag=    -1.0004
```

There the difference is −971.2809 − (−969.6592) = −1.622 eV. The error bar is √(0.024² + 0.049² + 0.001²), which is rounded to 0.06 eV.

Against the pure elements, with E_F = 0, E_f = −1.597 + (0.059) − (−5.676) + (−1)(3.887) = 0.25 ± 0.06 eV. It becomes 0.25 − (−2.49) = 2.74 eV when O-rich and 0.25 − (−3.02) = 3.27 eV when O-poor.

##### Charge −2, from void 4

VASP printed this energy after each step of the relaxation, in eV, and then these last iterations.

```
   1 F= -.96659724E+03 E0= -.96659724E+03  d E =-.190640E-16  mag=    -0.0001
   1 F= -.96733699E+03 E0= -.96733699E+03  d E =-.967337E+03  mag=    -0.0003
   2 F= -.96747079E+03 E0= -.96747079E+03  d E =-.967471E+03  mag=     0.0001
   3 F= -.96752686E+03 E0= -.96752686E+03  d E =-.967527E+03  mag=     0.0001
   4 F= -.96754821E+03 E0= -.96754821E+03  d E =-.967548E+03  mag=     0.0000
   5 F= -.96756057E+03 E0= -.96756057E+03  d E =-.967561E+03  mag=    -0.0002
   6 F= -.96756845E+03 E0= -.96756845E+03  d E =-.967568E+03  mag=    -0.0001
   7 F= -.96757045E+03 E0= -.96757045E+03  d E =-.967570E+03  mag=    -0.0001
   8 F= -.96757503E+03 E0= -.96757503E+03  d E =-.967575E+03  mag=    -0.0001
   9 F= -.96757378E+03 E0= -.96757378E+03  d E =-.967574E+03  mag=    -0.0001
  10 F= -.96757531E+03 E0= -.96757531E+03  d E =-.967575E+03  mag=     0.0001
  11 F= -.96757291E+03 E0= -.96757291E+03  d E =-.967573E+03  mag=    -0.0001
  12 F= -.96757712E+03 E0= -.96757712E+03  d E =-.967577E+03  mag=    -0.0000
  13 F= -.96757607E+03 E0= -.96757607E+03  d E =-.967576E+03  mag=    -0.0001
  14 F= -.96757759E+03 E0= -.96757759E+03  d E =-.967578E+03  mag=     0.0000
  15 F= -.96757675E+03 E0= -.96757675E+03  d E =-.967577E+03  mag=    -0.0000
   1 F= -.96757788E+03 E0= -.96757788E+03  d E =-.219857E-19  mag=    -0.0000

       N       E                     dE             d eps       ncg     rms          rms(c)
...
DAV:   3    -0.967610441960E+03    0.59780E-01   -0.65677E-02  1808   0.131E+00    0.108E+00
DAV:   4    -0.967576669111E+03    0.33773E-01   -0.12317E-01  1584   0.145E+00    0.529E-01
DAV:   5    -0.967578835241E+03   -0.21661E-02   -0.41321E-02  1344   0.506E-01    0.476E-01
DAV:   6    -0.967578395267E+03    0.43997E-03   -0.30373E-03  1568   0.152E-01    0.351E-01
DAV:   7    -0.967577945083E+03    0.45018E-03   -0.28271E-03  1392   0.141E-01    0.207E-01
DAV:   8    -0.967577882898E+03    0.62185E-04   -0.78936E-04  1096   0.750E-02
   1 F= -.96757788E+03 E0= -.96757788E+03  d E =-.219857E-19  mag=    -0.0000

  free  energy   TOTEN  =      -967.57788290 eV
  energy  without entropy=     -967.57788290  energy(sigma->0) =     -967.57788290
```

At this charge every ion could keep its nominal one. It started from PET-OMat's structure, slightly shaken. In 17 steps F fell by 0.98 eV, E0 ended at −967.5779 eV, and the largest force ended at 0.041 eV/Å. The cell's moment is 0.00 μB, against 0.00 without the defect. The relaxation and the second sampling of k took 44 min of wall time on 16 CPU cores.

Its atoms are O 1 to 17, Ti 18 to 25, Mn 26 to 41 and Se 42 to 73. These are the relaxed atoms nearest to the defect, and any others that moved far, with the moments that VASP found in their spheres.

| Atom | From the defect (Å) | Offset x, y, z (Å) | Moved (Å) | Moment (μB) |
|---|---|---|---|---|
| O17 (the defect's) | 0.00 | 0.00 0.00 0.00 |  | 0.01 |
| Ti24 | 1.85 | 0.96 1.42 0.70 | 0.47 | −0.07 |
| Mn26 | 2.03 | −1.27 1.11 −1.13 | 0.12 | 4.47 |
| Mn29 | 2.03 | −1.40 −1.29 0.72 | 0.51 | −4.49 |
| O4 | 2.43 | 2.27 0.69 −0.54 | 0.73 | 0.00 |
| O14 | 2.53 | −0.54 2.46 0.30 | 0.27 | 0.01 |
| O1 | 2.80 | −2.73 −0.34 −0.56 | 0.18 | 0.00 |
| Se49 | 2.85 | −0.33 −0.06 2.83 | 0.51 | 0.00 |
| O2 | 3.05 | −0.36 −3.02 0.29 | 0.06 | 0.00 |
| Se48 | 3.23 | 0.95 −1.79 −2.51 | 0.19 | 0.01 |
| O11 | 3.33 | 2.59 −2.09 0.17 | 0.15 | −0.01 |
| Ti23 | 3.34 | 3.07 −0.74 −1.08 | 0.25 | 0.01 |
| Se45 | 3.40 | −0.33 −0.02 −3.39 | 0.03 | 0.01 |
| Ti18 | 3.72 | 1.40 −3.37 0.71 | 0.15 | −0.02 |
| O7 | 3.78 | 2.24 3.03 0.26 | 0.31 | −0.01 |
| Mn27 | 5.11 | −0.67 1.77 4.75 | 0.30 | 4.42 |

VASP's levels round the last filled one were these, in eV.

```
 spin component 1
 k-point     1 :       0.2300    0.2280    0.2500
  band No.  band energies     occupation
    287       3.4643      1.00000
    288       3.5401      1.00000
    289       3.7136      1.00000
    290       3.7628      1.00000
    291       3.8389      1.00000
    292       4.0550      1.00000
    293       5.0386      0.00000
    294       5.1118      0.00000
    295       5.1517      0.00000
    296       5.1925      0.00000
    297       5.2302      0.00000
    298       5.3439      0.00000
 spin component 2
 k-point     1 :       0.2300    0.2280    0.2500
  band No.  band energies     occupation
    287       3.4520      1.00000
    288       3.5519      1.00000
    289       3.6269      1.00000
    290       3.7191      1.00000
    291       3.7588      1.00000
    292       3.8385      1.00000
    293       5.0007      0.00000
    294       5.1155      0.00000
    295       5.2046      0.00000
    296       5.2225      0.00000
    297       5.2350      0.00000
    298       5.3213      0.00000
```

The mean potential at the atoms differs from the perfect cell's so that −0.090 eV is added to each, and the perfect cell's highest filled level, 3.838 eV, is taken away. The shares are from VASP's projections on the atoms.

| Spin | Band | Level (eV) | Filling | Atoms spanned | Largest shares |
|---|---|---|---|---|---|
| up | 292 | 0.13 | 1.00 | 14.5 | Mn26 17%, Se48 11%, Se45 9% |
| up | 293 | 1.11 | 0.00 | 7.7 | Ti25 25%, Ti20 18%, Ti18 16% |
| down | 292 | −0.09 | 1.00 | 22.1 | Se62 13%, Mn36 7%, Se51 7% |
| down | 293 | 1.07 | 0.00 | 10.5 | Ti25 20%, Ti18 19%, Ti20 10% |

VASP's potentials at the atoms were these, in eV.

```
       1 -75.1014       2 -75.2254       3 -75.3404       4 -74.8172       5 -75.0997
       6 -75.2788       7 -74.7800       8 -75.4424       9 -74.9737      10 -75.2122
      11 -75.2518      12 -75.4680      13 -75.3144      14 -74.6559      15 -75.4633
      16 -75.3233      17 -74.2731      18 -58.8970      19 -58.7623      20 -58.9637
      21 -58.4680      22 -58.8026      23 -58.4273      24 -58.7208      25 -58.9084
      26 -75.2708      27 -75.8043      28 -75.9450      29 -75.4271      30 -75.9277
      31 -75.9337      32 -75.8748      33 -75.8361      34 -75.7870      35 -75.9183
      36 -75.8037      37 -75.7728      38 -75.8373      39 -75.8687      40 -75.9688
      41 -75.6782      42 -58.8871      43 -58.7213      44 -58.8710      45 -58.7471
      46 -58.5792      47 -58.8999      48 -58.4662      49 -58.7178      50 -58.7146
      51 -58.8551      52 -58.7822      53 -58.8186      54 -58.4874      55 -58.9119
      56 -58.6273      57 -58.8376      58 -58.8270      59 -58.8644      60 -58.6569
      61 -58.8684      62 -58.4573      63 -58.8530      64 -58.6366      65 -58.8681
      66 -58.7925      67 -58.8546      68 -58.8531      69 -58.8718      70 -58.7209
      71 -58.7292      72 -58.5762      73 -58.8022
```

The point-charge model gives +0.510 eV for the images. Beyond 5.37 Å the 37 far atoms' potentials differ from the model's by −0.096 V, with a scatter of 0.071 V. So E_corr = 0.510 − (−2)(−0.096) = +0.319 eV.

E_defect − E_perfect = −967.5779 − (−969.4426) = 1.865 eV.

With the second sampling of k the same atoms gave this.

```
   1 F= -.96780232E+03 E0= -.96780232E+03  d E =-.619081E-30  mag=    -0.0000
```

There the difference is −967.8023 − (−969.6592) = 1.857 eV. The error bar is √(0.008² + 0.142² + 0.002²), which is rounded to 0.14 eV.

Against the pure elements, with E_F = 0, E_f = 1.865 + (0.319) − (−5.676) + (−2)(3.887) = 0.09 ± 0.14 eV. It becomes 0.09 − (−2.49) = 2.58 eV when O-rich and 0.09 − (−3.02) = 3.11 eV when O-poor.

##### Charge −2, another start

VASP printed this energy after each step of the relaxation, in eV, and then these last iterations.

```
   1 F= -.95739478E+03 E0= -.95739471E+03  d E =-.131612E-03  mag=    -0.0002
   1 F= -.96332267E+03 E0= -.96332267E+03  d E =-.963323E+03  mag=    -0.0002
   2 F= -.96568614E+03 E0= -.96568614E+03  d E =-.965686E+03  mag=     0.0001
   3 F= -.96635922E+03 E0= -.96635922E+03  d E =-.966359E+03  mag=    -0.0001
   4 F= -.96656830E+03 E0= -.96656830E+03  d E =-.966568E+03  mag=     0.0001
   5 F= -.96667615E+03 E0= -.96667615E+03  d E =-.966676E+03  mag=     0.0000
   6 F= -.96675308E+03 E0= -.96675308E+03  d E =-.966753E+03  mag=     0.0000
   7 F= -.96679261E+03 E0= -.96679261E+03  d E =-.966793E+03  mag=    -0.0000
   8 F= -.96682578E+03 E0= -.96682578E+03  d E =-.966826E+03  mag=     0.0000
   9 F= -.96684663E+03 E0= -.96684663E+03  d E =-.966847E+03  mag=    -0.0000
  10 F= -.96685790E+03 E0= -.96685790E+03  d E =-.966858E+03  mag=     0.0000
  11 F= -.96686368E+03 E0= -.96686368E+03  d E =-.966864E+03  mag=     0.0000
  12 F= -.96686804E+03 E0= -.96686804E+03  d E =-.966868E+03  mag=     0.0000
  13 F= -.96687068E+03 E0= -.96687068E+03  d E =-.966871E+03  mag=    -0.0000
  14 F= -.96687282E+03 E0= -.96687282E+03  d E =-.966873E+03  mag=     0.0000
  15 F= -.96687399E+03 E0= -.96687399E+03  d E =-.966874E+03  mag=    -0.0000
  16 F= -.96687560E+03 E0= -.96687560E+03  d E =-.966876E+03  mag=     0.0000
  17 F= -.96686729E+03 E0= -.96686729E+03  d E =-.966867E+03  mag=    -0.0000
  18 F= -.96687777E+03 E0= -.96687777E+03  d E =-.966878E+03  mag=    -0.0000
  19 F= -.96687728E+03 E0= -.96687728E+03  d E =-.966877E+03  mag=     0.0000
   1 F= -.96687857E+03 E0= -.96687857E+03  d E =-.100921E-16  mag=     0.0000

       N       E                     dE             d eps       ncg     rms          rms(c)
...
DAV:   4    -0.966874307284E+03    0.66559E-01   -0.23597E-01  1600   0.209E+00    0.724E-01
DAV:   5    -0.966879309854E+03   -0.50026E-02   -0.79712E-02  1352   0.745E-01    0.625E-01
DAV:   6    -0.966878822762E+03    0.48709E-03   -0.57828E-03  1664   0.213E-01    0.461E-01
DAV:   7    -0.966878352383E+03    0.47038E-03   -0.53320E-03  1408   0.186E-01    0.284E-01
DAV:   8    -0.966878552963E+03   -0.20058E-03   -0.16873E-03  1200   0.106E-01    0.172E-01
DAV:   9    -0.966878567791E+03   -0.14827E-04   -0.13264E-04   704   0.516E-02
   1 F= -.96687857E+03 E0= -.96687857E+03  d E =-.100921E-16  mag=     0.0000

  free  energy   TOTEN  =      -966.87856779 eV
  energy  without entropy=     -966.87856779  energy(sigma->0) =     -966.87856779
```

At this charge every ion could keep its nominal one. It started from PET-MAD's structure, slightly shaken. In 21 steps F fell by 9.48 eV, E0 ended at −966.8786 eV, and the largest force ended at 0.045 eV/Å. The cell's moment is 0.00 μB, against 0.00 without the defect. The relaxation and the second sampling of k took 76 min of wall time on 16 CPU cores.

Its atoms are O 1 to 17, Ti 18 to 25, Mn 26 to 41 and Se 42 to 73. These are the relaxed atoms nearest to the defect, and any others that moved far, with the moments that VASP found in their spheres.

| Atom | From the defect (Å) | Offset x, y, z (Å) | Moved (Å) | Moment (μB) |
|---|---|---|---|---|
| O17 (the defect's) | 0.00 | 0.00 0.00 0.00 |  | 0.01 |
| Ti19 | 1.78 | −0.15 −1.02 1.45 | 0.24 | 0.01 |
| Se42 | 1.87 | 0.72 0.39 −1.68 | 1.07 | −0.02 |
| O12 | 2.68 | −1.50 0.06 2.22 | 0.21 | 0.02 |
| O1 | 2.73 | 1.60 −0.74 2.08 | 0.10 | 0.00 |
| Se68 | 3.04 | 1.59 2.51 0.62 | 0.75 | −0.01 |
| Mn31 | 3.04 | −1.64 1.17 −2.28 | 0.17 | 4.43 |
| Se64 | 3.14 | −2.10 −2.34 0.01 | 0.20 | 0.03 |
| Se61 | 3.33 | −3.18 −0.44 −0.87 | 0.11 | −0.01 |
| Mn26 | 3.40 | 2.98 0.61 1.50 | 0.14 | 4.48 |
| Se44 | 3.41 | 1.51 −3.06 −0.03 | 0.09 | 0.01 |
| Se56 | 3.42 | −1.74 2.94 −0.19 | 0.24 | 0.01 |
| Mn40 | 3.44 | 1.97 −1.73 −2.23 | 0.43 | −4.42 |
| O3 | 3.74 | −0.43 −2.54 2.72 | 0.05 | −0.01 |
| O15 | 4.06 | −0.63 2.81 2.86 | 0.32 | −0.01 |
| Mn36 | 4.40 | 1.77 3.61 −1.80 | 0.49 | −4.49 |
| Mn41 | 5.15 | 2.54 3.29 3.04 | 0.44 | −4.49 |
| O13 | 5.65 | 1.43 4.93 2.36 | 0.62 | 0.00 |
| Se67 | 6.01 | 3.49 −3.01 −3.86 | 0.32 | 0.00 |

These pairs are much closer than any of their kind in the perfect crystal: Se–O at 1.87 Å.

VASP's levels round the last filled one were these, in eV.

```
 spin component 1
 k-point     1 :       0.2300    0.2280    0.2500
  band No.  band energies     occupation
    287       3.4707      1.00000
    288       3.5461      1.00000
    289       3.7023      1.00000
    290       3.7719      1.00000
    291       3.8284      1.00000
    292       3.9001      1.00000
    293       5.0266      0.00000
    294       5.1050      0.00000
    295       5.1796      0.00000
    296       5.1937      0.00000
    297       5.2529      0.00000
    298       5.3149      0.00000
 spin component 2
 k-point     1 :       0.2300    0.2280    0.2500
  band No.  band energies     occupation
    287       3.4843      1.00000
    288       3.5821      1.00000
    289       3.6605      1.00000
    290       3.7349      1.00000
    291       3.7704      1.00000
    292       3.9668      1.00000
    293       5.0025      0.00000
    294       5.1077      0.00000
    295       5.1845      0.00000
    296       5.2322      0.00000
    297       5.2962      0.00000
    298       5.3258      0.00000
```

The mean potential at the atoms differs from the perfect cell's so that −0.077 eV is added to each, and the perfect cell's highest filled level, 3.838 eV, is taken away. The shares are from VASP's projections on the atoms.

| Spin | Band | Level (eV) | Filling | Atoms spanned | Largest shares |
|---|---|---|---|---|---|
| up | 292 | −0.02 | 1.00 | 22.1 | Se64 12%, Mn35 8%, Se61 6% |
| up | 293 | 1.11 | 0.00 | 7.8 | Ti18 23%, Ti23 22%, Ti25 11% |
| down | 292 | 0.05 | 1.00 | 12.8 | Se42 17%, Se68 16%, Mn41 9% |
| down | 293 | 1.09 | 0.00 | 11.9 | Ti23 17%, Ti21 13%, Ti24 12% |

VASP's potentials at the atoms were these, in eV.

```
       1 -74.8820       2 -75.2263       3 -74.9600       4 -75.4207       5 -75.1964
       6 -75.1897       7 -75.4172       8 -75.3852       9 -75.3162      10 -75.1177
      11 -75.4575      12 -75.1985      13 -75.0712      14 -75.1779      15 -75.2674
      16 -75.3335      17 -75.1001      18 -58.9397      19 -58.5286      20 -58.7414
      21 -58.8938      22 -58.6707      23 -58.9083      24 -58.8478      25 -58.8087
      26 -75.7147      27 -75.9782      28 -75.9233      29 -75.7279      30 -75.8037
      31 -75.8194      32 -75.8914      33 -75.7357      34 -75.8560      35 -75.8315
      36 -75.9939      37 -75.9137      38 -75.9159      39 -76.0512      40 -75.8199
      41 -75.9086      42 -58.6789      43 -58.9143      44 -58.6750      45 -58.8193
      46 -58.5482      47 -58.7285      48 -58.5315      49 -58.7153      50 -58.8519
      51 -58.7564      52 -58.8029      53 -58.8015      54 -58.6896      55 -58.8439
      56 -58.5691      57 -58.7694      58 -58.9065      59 -58.9189      60 -58.7966
      61 -58.8449      62 -58.4482      63 -58.9239      64 -58.4495      65 -58.8449
      66 -58.8407      67 -58.8548      68 -57.3258      69 -58.8058      70 -58.8284
      71 -58.8191      72 -58.5849      73 -58.7134
```

The point-charge model gives +0.510 eV for the images. Beyond 5.37 Å the 40 far atoms' potentials differ from the model's by −0.103 V, with a scatter of 0.078 V. So E_corr = 0.510 − (−2)(−0.103) = +0.305 eV.

E_defect − E_perfect = −966.8786 − (−969.4426) = 2.564 eV.

With the second sampling of k the same atoms gave this.

```
   1 F= -.96710712E+03 E0= -.96710712E+03  d E =-.312066E-14  mag=    -0.0000
```

There the difference is −967.1071 − (−969.6592) = 2.552 eV. The error bar is √(0.012² + 0.156² + 0.002²), which is rounded to 0.16 eV.

Against the pure elements, with E_F = 0, E_f = 2.564 + (0.305) − (−5.676) + (−2)(3.887) = 0.77 ± 0.16 eV. It becomes 0.77 − (−2.49) = 3.27 eV when O-rich and 0.77 − (−3.02) = 3.79 eV when O-poor. The first start shown for this charge has a formation energy lower by 0.686 eV, and that one counts.

##### Its transition levels

Its lowest states cross where E_F = (0.09 − (−0.81))/2 = 0.45 eV, from 0 to −2.

#### The O-on-Se antisite, on site Se4

##### Charge +1

VASP printed this energy after each step of the relaxation, in eV, and then these last iterations.

```
   1 F= -.96271556E+03 E0= -.96271429E+03  d E =-.253796E-02  mag=    -1.0060
   2 F= -.96391244E+03 E0= -.96391208E+03  d E =-.963912E+03  mag=    -0.9995
   3 F= -.96495676E+03 E0= -.96495647E+03  d E =-.964957E+03  mag=    -0.9992
   4 F= -.96467196E+03 E0= -.96467106E+03  d E =-.964672E+03  mag=    -0.9560
   5 F= -.96515950E+03 E0= -.96515932E+03  d E =-.965159E+03  mag=    -0.9868
   6 F= -.96545090E+03 E0= -.96545082E+03  d E =-.965451E+03  mag=    -1.0012
   7 F= -.96560347E+03 E0= -.96560345E+03  d E =-.965603E+03  mag=    -0.9978
   8 F= -.96564543E+03 E0= -.96564542E+03  d E =-.965645E+03  mag=    -1.0007
   9 F= -.96566806E+03 E0= -.96566806E+03  d E =-.965668E+03  mag=    -1.0008
  10 F= -.96568066E+03 E0= -.96568065E+03  d E =-.965681E+03  mag=    -0.9999
  11 F= -.96568567E+03 E0= -.96568566E+03  d E =-.965686E+03  mag=    -1.0009
  12 F= -.96568733E+03 E0= -.96568732E+03  d E =-.965687E+03  mag=    -1.0014
  13 F= -.96568128E+03 E0= -.96568127E+03  d E =-.965681E+03  mag=    -0.9995
  14 F= -.96568885E+03 E0= -.96568884E+03  d E =-.965689E+03  mag=    -1.0000
  15 F= -.96568720E+03 E0= -.96568719E+03  d E =-.965687E+03  mag=    -0.9990
  16 F= -.96568986E+03 E0= -.96568985E+03  d E =-.965690E+03  mag=    -0.9998
  17 F= -.96568920E+03 E0= -.96568919E+03  d E =-.965689E+03  mag=    -1.0003
  18 F= -.96569054E+03 E0= -.96569053E+03  d E =-.965691E+03  mag=    -0.9994
   1 F= -.96568884E+03 E0= -.96568883E+03  d E =-.146975E-04  mag=    -1.0000

       N       E                     dE             d eps       ncg     rms          rms(c)
DAV:   1    -0.965689041432E+03   -0.96569E+03   -0.24593E-03  1592   0.124E-01    0.106E-01
DAV:   2    -0.965688867548E+03    0.17388E-03   -0.76825E-04  1024   0.771E-02    0.676E-02
DAV:   3    -0.965688851132E+03    0.16417E-04   -0.12609E-03  1240   0.632E-02    0.311E-02
DAV:   4    -0.965688838187E+03    0.12944E-04   -0.12698E-04   672   0.328E-02
   1 F= -.96568884E+03 E0= -.96568883E+03  d E =-.146975E-04  mag=    -1.0000

  free  energy   TOTEN  =      -965.68883819 eV
  energy  without entropy=     -965.68882349  energy(sigma->0) =     -965.68883084
```

It started from the perfect crystal's positions, with the bonds round one or two ions bent to hold the extra charge, slightly shaken. In 19 steps F fell by 2.97 eV, E0 ended at −965.6888 eV, and the largest force ended at 0.057 eV/Å. The cell's moment is −1.00 μB, against 0.00 without the defect. The relaxation and the second sampling of k took 74 min of wall time on 16 CPU cores.

Its atoms are O 1 to 17, Ti 18 to 25, Mn 26 to 41 and Se 42 to 72. These are the relaxed atoms nearest to the defect, and any others that moved far, with the moments that VASP found in their spheres.

| Atom | From the defect (Å) | Offset x, y, z (Å) | Moved (Å) | Moment (μB) |
|---|---|---|---|---|
| O5 (the defect's) | 0.00 | 0.00 0.00 0.00 | 0.53 | −0.02 |
| Se66 | 1.87 | 1.32 1.20 0.54 | 0.38 | 0.00 |
| Mn28 | 2.13 | 0.07 −1.54 1.47 | 0.76 | −4.51 |
| Ti20 | 2.15 | −1.42 0.60 −1.50 | 0.25 | −0.03 |
| O16 | 2.90 | −0.26 1.89 −2.18 | 0.14 | −0.02 |
| Se54 | 3.04 | −1.99 2.18 0.72 | 0.17 | −0.02 |
| O13 | 3.04 | −1.13 −0.71 −2.73 | 0.20 | 0.00 |
| Se64 | 3.31 | −3.10 −1.14 −0.05 | 0.06 | −0.02 |
| Se62 | 3.64 | −1.88 −3.06 0.64 | 0.05 | −0.03 |
| Mn40 | 3.70 | 0.06 3.11 2.02 | 0.03 | −4.46 |
| Mn41 | 3.72 | 2.34 2.45 −1.54 | 0.13 | −4.53 |
| Se49 | 3.74 | −1.50 −0.49 3.38 | 0.12 | 0.01 |
| O1 | 3.75 | 1.74 −1.46 −2.98 | 0.06 | 0.00 |
| O7 | 3.91 | −3.13 1.08 −2.08 | 0.20 | −0.01 |

These pairs are much closer than any of their kind in the perfect crystal: O–Se at 1.87 Å.

VASP's levels round the last filled one were these, in eV.

```
 spin component 1
 k-point     1 :       0.2300    0.2280    0.2500
  band No.  band energies     occupation
    282       3.2304      1.00000
    283       3.2969      1.00000
    284       3.3421      1.00000
    285       3.4764      1.00000
    286       3.6239      1.00000
    287       3.7108      0.99987
    288       3.8139      0.00013
    289       4.8695      0.00000
    290       4.9119      0.00000
    291       4.9984      0.00000
    292       5.0242      0.00000
    293       5.0536      0.00000
 spin component 2
 k-point     1 :       0.2300    0.2280    0.2500
  band No.  band energies     occupation
    283       3.2440      1.00000
    284       3.3262      1.00000
    285       3.4740      1.00000
    286       3.5185      1.00000
    287       3.5872      1.00000
    288       3.6509      1.00000
    289       4.8538      0.00000
    290       4.9396      0.00000
    291       4.9599      0.00000
    292       5.0096      0.00000
    293       5.1100      0.00000
    294       5.1259      0.00000
```

The mean potential at the atoms differs from the perfect cell's so that +0.129 eV is added to each, and the perfect cell's highest filled level, 3.838 eV, is taken away. The shares are from VASP's projections on the atoms.

| Spin | Band | Level (eV) | Filling | Atoms spanned | Largest shares |
|---|---|---|---|---|---|
| up | 287 | 0.00 | 1.00 | 29.2 | Se63 7%, Se55 6%, Se52 6% |
| up | 288 | 0.10 | 0.00 | 28.5 | Se47 7%, Se71 7%, Se63 6% |
| down | 288 | −0.06 | 1.00 | 23.5 | Se61 9%, Mn32 8%, Se50 8% |
| down | 289 | 1.14 | 0.00 | 11.7 | Ti25 15%, Ti20 13%, Ti18 11% |

The orbital that holds the hole, or part of it, spans 28.5 atoms and lies near the valence band's edge, so the hole has gone to the band. From this start the defect doesn't localise that carrier, so this isn't counted as a charge state of its own. The carrier is taken as free, which leaves out any weaker binding.

##### Charge 0, from Se2

VASP printed this energy after each step of the relaxation, in eV, and then these last iterations.

```
   1 F= -.96177791E+03 E0= -.96177791E+03  d E =-.182225E-14  mag=     0.0000
   1 F= -.96190847E+03 E0= -.96190847E+03  d E =-.961908E+03  mag=     0.0007
   2 F= -.96194674E+03 E0= -.96194674E+03  d E =-.961947E+03  mag=     0.0005
   3 F= -.96195923E+03 E0= -.96195923E+03  d E =-.961959E+03  mag=     0.0001
   4 F= -.96196451E+03 E0= -.96196451E+03  d E =-.961965E+03  mag=    -0.0002
   5 F= -.96196599E+03 E0= -.96196599E+03  d E =-.961966E+03  mag=     0.0006
   6 F= -.96196523E+03 E0= -.96196523E+03  d E =-.961965E+03  mag=    -0.0002
   7 F= -.96197035E+03 E0= -.96197035E+03  d E =-.961970E+03  mag=     0.0000
   8 F= -.96196967E+03 E0= -.96196967E+03  d E =-.961970E+03  mag=     0.0004
   9 F= -.96197231E+03 E0= -.96197231E+03  d E =-.961972E+03  mag=    -0.0002
  10 F= -.96197185E+03 E0= -.96197185E+03  d E =-.961972E+03  mag=    -0.0001
  11 F= -.96197274E+03 E0= -.96197274E+03  d E =-.961973E+03  mag=     0.0001
  12 F= -.96197104E+03 E0= -.96197104E+03  d E =-.961971E+03  mag=    -0.0000
  13 F= -.96197286E+03 E0= -.96197286E+03  d E =-.961973E+03  mag=     0.0000
  14 F= -.96197153E+03 E0= -.96197153E+03  d E =-.961972E+03  mag=     0.0001
   1 F= -.96197391E+03 E0= -.96197391E+03  d E =-.686002E-15  mag=     0.0000

       N       E                     dE             d eps       ncg     rms          rms(c)
...
DAV:   3    -0.962051542606E+03    0.15295E+00   -0.17717E-01  1776   0.222E+00    0.169E+00
DAV:   4    -0.961970061981E+03    0.81481E-01   -0.28363E-01  1552   0.231E+00    0.799E-01
DAV:   5    -0.961975096750E+03   -0.50348E-02   -0.94880E-02  1296   0.796E-01    0.656E-01
DAV:   6    -0.961974572009E+03    0.52474E-03   -0.69263E-03  1568   0.232E-01    0.485E-01
DAV:   7    -0.961973992116E+03    0.57989E-03   -0.43801E-03  1480   0.171E-01    0.301E-01
DAV:   8    -0.961973914564E+03    0.77551E-04   -0.13560E-03  1224   0.101E-01
   1 F= -.96197391E+03 E0= -.96197391E+03  d E =-.686002E-15  mag=     0.0000

  free  energy   TOTEN  =      -961.97391456 eV
  energy  without entropy=     -961.97391456  energy(sigma->0) =     -961.97391456
```

At this charge every ion could keep its nominal one. It started from PET-OMat's structure, slightly shaken. In 16 steps F fell by 0.20 eV, E0 ended at −961.9739 eV, and the largest force ended at 0.021 eV/Å. The cell's moment is 0.00 μB, against 0.00 without the defect. The relaxation and the second sampling of k took 20 min of wall time on 16 CPU cores.

Its atoms are O 1 to 17, Ti 18 to 25, Mn 26 to 41 and Se 42 to 72. These are the relaxed atoms nearest to the defect, and any others that moved far, with the moments that VASP found in their spheres.

| Atom | From the defect (Å) | Offset x, y, z (Å) | Moved (Å) | Moment (μB) |
|---|---|---|---|---|
| O5 (the defect's) | 0.00 | 0.00 0.00 0.00 | 0.06 | −0.02 |
| Se53 | 1.91 | −1.02 −1.53 −0.52 | 0.40 | −0.03 |
| Mn28 | 2.22 | −1.21 1.43 1.19 | 0.47 | −4.50 |
| Mn31 | 2.26 | 1.72 −0.75 1.24 | 0.41 | 4.52 |
| Mn29 | 2.26 | 0.61 0.98 −1.94 | 0.40 | −4.58 |
| O3 | 3.35 | −1.75 0.50 −2.81 | 0.19 | −0.01 |
| O2 | 3.44 | 2.14 −0.33 −2.67 | 0.17 | 0.00 |
| Se62 | 3.46 | −3.40 0.67 −0.02 | 0.05 | 0.00 |
| Se45 | 3.59 | −1.18 3.32 −0.70 | 0.07 | −0.02 |
| Se48 | 3.62 | 2.43 2.58 −0.76 | 0.08 | 0.00 |
| Se56 | 3.65 | 2.45 −2.60 −0.73 | 0.04 | 0.00 |
| Se46 | 3.66 | 3.60 0.66 0.02 | 0.11 | 0.00 |
| Se52 | 3.83 | 0.50 2.62 2.75 | 0.05 | 0.01 |
| Se60 | 3.85 | 0.53 −2.57 2.82 | 0.04 | 0.00 |

These pairs are much closer than any of their kind in the perfect crystal: O–Se at 1.91 Å.

VASP's levels round the last filled one were these, in eV.

```
 spin component 1
 k-point     1 :       0.2300    0.2280    0.2500
  band No.  band energies     occupation
    283       3.2852      1.00000
    284       3.3036      1.00000
    285       3.4533      1.00000
    286       3.6091      1.00000
    287       3.6829      1.00000
    288       3.7636      1.00000
    289       4.8478      0.00000
    290       4.8992      0.00000
    291       4.9796      0.00000
    292       4.9950      0.00000
    293       5.0706      0.00000
    294       5.1066      0.00000
 spin component 2
 k-point     1 :       0.2300    0.2280    0.2500
  band No.  band energies     occupation
    283       3.2333      1.00000
    284       3.3287      1.00000
    285       3.4576      1.00000
    286       3.5413      1.00000
    287       3.6343      1.00000
    288       3.6563      1.00000
    289       4.8479      0.00000
    290       4.9506      0.00000
    291       4.9780      0.00000
    292       5.0316      0.00000
    293       5.0852      0.00000
    294       5.1069      0.00000
```

The mean potential at the atoms differs from the perfect cell's so that +0.099 eV is added to each, and the perfect cell's highest filled level, 3.838 eV, is taken away. The shares are from VASP's projections on the atoms.

| Spin | Band | Level (eV) | Filling | Atoms spanned | Largest shares |
|---|---|---|---|---|---|
| up | 288 | 0.02 | 1.00 | 22.3 | Se55 10%, Se52 8%, Se47 8% |
| up | 289 | 1.11 | 0.00 | 21.3 | Ti22 10%, Ti21 10%, Ti19 7% |
| down | 288 | −0.08 | 1.00 | 18.1 | Mn40 13%, Se42 12%, Se66 8% |
| down | 289 | 1.11 | 0.00 | 12.3 | Ti22 14%, Ti21 13%, Ti19 12% |

E_defect − E_perfect = −961.9739 − (−969.4426) = 7.469 eV.

With the second sampling of k the same atoms gave this.

```
   1 F= -.96218237E+03 E0= -.96218237E+03  d E =-.293688E-13  mag=    -0.0000
```

There the difference is −962.1824 − (−969.6592) = 7.477 eV. The error bar is √(0.008² + 0.001²), which is rounded to 0.01 eV.

Against the pure elements, with E_F = 0, E_f = 7.469 + (−14.159) − (−5.676) = −1.01 ± 0.01 eV. It becomes −1.01 + (0.12) − (−2.49) = 1.60 eV when O-rich and −1.01 + (0.12) − (−3.02) = 2.13 eV when O-poor.

##### Charge 0, another start

VASP printed this energy after each step of the relaxation, in eV, and then these last iterations.

```
   1 F= -.95900587E+03 E0= -.95900587E+03  d E =-.102910E-24  mag=     0.0001
   1 F= -.96008335E+03 E0= -.96008335E+03  d E =-.960083E+03  mag=     0.0007
   2 F= -.96095660E+03 E0= -.96095660E+03  d E =-.960957E+03  mag=     0.0003
   3 F= -.96047250E+03 E0= -.96047250E+03  d E =-.960473E+03  mag=    -0.0003
   4 F= -.96120332E+03 E0= -.96120332E+03  d E =-.961203E+03  mag=    -0.0001
   5 F= -.96150526E+03 E0= -.96150526E+03  d E =-.961505E+03  mag=     0.0000
   6 F= -.96166389E+03 E0= -.96166389E+03  d E =-.961664E+03  mag=    -0.0004
   7 F= -.96176219E+03 E0= -.96176219E+03  d E =-.961762E+03  mag=     0.0002
   8 F= -.96182141E+03 E0= -.96182141E+03  d E =-.961821E+03  mag=     0.0002
   9 F= -.96185518E+03 E0= -.96185518E+03  d E =-.961855E+03  mag=    -0.0002
  10 F= -.96187712E+03 E0= -.96187712E+03  d E =-.961877E+03  mag=     0.0001
  11 F= -.96189031E+03 E0= -.96189031E+03  d E =-.961890E+03  mag=    -0.0001
  12 F= -.96189557E+03 E0= -.96189557E+03  d E =-.961896E+03  mag=    -0.0000
  13 F= -.96189629E+03 E0= -.96189629E+03  d E =-.961896E+03  mag=    -0.0002
  14 F= -.96189837E+03 E0= -.96189837E+03  d E =-.961898E+03  mag=     0.0000
  15 F= -.96189509E+03 E0= -.96189509E+03  d E =-.961895E+03  mag=    -0.0000
  16 F= -.96190032E+03 E0= -.96190032E+03  d E =-.961900E+03  mag=    -0.0000
  17 F= -.96190001E+03 E0= -.96190001E+03  d E =-.961900E+03  mag=     0.0000
  18 F= -.96190099E+03 E0= -.96190099E+03  d E =-.961901E+03  mag=    -0.0000
  19 F= -.96189772E+03 E0= -.96189772E+03  d E =-.961898E+03  mag=    -0.0000
   1 F= -.96190063E+03 E0= -.96190063E+03  d E =-.146495E-12  mag=     0.0000

       N       E                     dE             d eps       ncg     rms          rms(c)
...
DAV:   8    -0.961900795133E+03    0.11632E-03   -0.37799E-03  1312   0.155E-01    0.214E-01
DAV:   9    -0.961900614088E+03    0.18104E-03   -0.66531E-04  1008   0.936E-02    0.138E-01
DAV:  10    -0.961900787306E+03   -0.17322E-03   -0.28076E-03  1384   0.124E-01    0.102E-01
DAV:  11    -0.961900634975E+03    0.15233E-03   -0.35518E-04   832   0.617E-02    0.807E-02
DAV:  12    -0.961900656332E+03   -0.21357E-04   -0.16027E-03  1104   0.697E-02    0.405E-02
DAV:  13    -0.961900632898E+03    0.23434E-04   -0.94421E-05   672   0.297E-02
   1 F= -.96190063E+03 E0= -.96190063E+03  d E =-.146495E-12  mag=     0.0000

  free  energy   TOTEN  =      -961.90063290 eV
  energy  without entropy=     -961.90063290  energy(sigma->0) =     -961.90063290
```

At this charge every ion could keep its nominal one. It started from PET-MAD's structure, slightly shaken. In 21 steps F fell by 2.89 eV, E0 ended at −961.9006 eV, and the largest force ended at 0.032 eV/Å. The cell's moment is 0.00 μB, against 0.00 without the defect. The relaxation and the second sampling of k took 56 min of wall time on 16 CPU cores.

Its atoms are O 1 to 17, Ti 18 to 25, Mn 26 to 41 and Se 42 to 72. These are the relaxed atoms nearest to the defect, and any others that moved far, with the moments that VASP found in their spheres.

| Atom | From the defect (Å) | Offset x, y, z (Å) | Moved (Å) | Moment (μB) |
|---|---|---|---|---|
| O5 (the defect's) | 0.00 | 0.00 0.00 0.00 | 0.51 | −0.02 |
| Se66 | 1.87 | 1.31 1.22 0.53 | 0.38 | 0.00 |
| Mn28 | 2.13 | 0.05 −1.55 1.47 | 0.75 | −4.50 |
| Ti20 | 2.17 | −1.45 0.61 −1.50 | 0.25 | −0.02 |
| O16 | 2.91 | −0.29 1.89 −2.20 | 0.12 | −0.02 |
| Se54 | 3.03 | −1.99 2.18 0.70 | 0.14 | −0.01 |
| O13 | 3.04 | −1.15 −0.71 −2.73 | 0.20 | 0.01 |
| Se64 | 3.31 | −3.10 −1.14 −0.06 | 0.05 | 0.00 |
| Se62 | 3.65 | −1.87 −3.07 0.61 | 0.04 | −0.01 |
| O1 | 3.73 | 1.71 −1.46 −2.97 | 0.05 | 0.00 |
| Mn40 | 3.73 | 0.04 3.13 2.02 | 0.02 | −4.46 |
| Se49 | 3.73 | −1.52 −0.48 3.37 | 0.12 | 0.01 |
| Mn41 | 3.74 | 2.34 2.47 −1.55 | 0.11 | −4.52 |
| O7 | 3.93 | −3.16 1.09 −2.08 | 0.19 | 0.00 |

These pairs are much closer than any of their kind in the perfect crystal: O–Se at 1.87 Å.

VASP's levels round the last filled one were these, in eV.

```
 spin component 1
 k-point     1 :       0.2300    0.2280    0.2500
  band No.  band energies     occupation
    283       3.2931      1.00000
    284       3.3395      1.00000
    285       3.4688      1.00000
    286       3.6288      1.00000
    287       3.6963      1.00000
    288       3.7693      1.00000
    289       4.8676      0.00000
    290       4.9045      0.00000
    291       4.9877      0.00000
    292       5.0153      0.00000
    293       5.0438      0.00000
    294       5.0805      0.00000
 spin component 2
 k-point     1 :       0.2300    0.2280    0.2500
  band No.  band energies     occupation
    283       3.2434      1.00000
    284       3.3258      1.00000
    285       3.4743      1.00000
    286       3.5132      1.00000
    287       3.5789      1.00000
    288       3.6367      1.00000
    289       4.8535      0.00000
    290       4.9389      0.00000
    291       4.9658      0.00000
    292       5.0097      0.00000
    293       5.1151      0.00000
    294       5.1318      0.00000
```

The mean potential at the atoms differs from the perfect cell's so that +0.104 eV is added to each, and the perfect cell's highest filled level, 3.838 eV, is taken away. The shares are from VASP's projections on the atoms.

| Spin | Band | Level (eV) | Filling | Atoms spanned | Largest shares |
|---|---|---|---|---|---|
| up | 288 | 0.03 | 1.00 | 28.7 | Se71 7%, Se47 7%, Se63 6% |
| up | 289 | 1.13 | 0.00 | 9.3 | Ti20 21%, Ti25 16%, Ti19 11% |
| down | 288 | −0.10 | 1.00 | 23.9 | Se61 9%, Mn32 8%, Se50 8% |
| down | 289 | 1.12 | 0.00 | 12.1 | Ti25 15%, Ti20 12%, Ti18 11% |

E_defect − E_perfect = −961.9006 − (−969.4426) = 7.542 eV.

With the second sampling of k the same atoms gave this.

```
   1 F= -.96210421E+03 E0= -.96210421E+03  d E =-.654221E-12  mag=    -0.0000
```

There the difference is −962.1042 − (−969.6592) = 7.555 eV. The error bar is √(0.013² + 0.003²), which is rounded to 0.02 eV.

Against the pure elements, with E_F = 0, E_f = 7.542 + (−14.159) − (−5.676) = −0.94 ± 0.02 eV. It becomes −0.94 + (0.12) − (−2.49) = 1.67 eV when O-rich and −0.94 + (0.12) − (−3.02) = 2.20 eV when O-poor. The first start shown for this charge has a formation energy lower by 0.073 eV, and that one counts.

##### Charge −1

VASP printed this energy after each step of the relaxation, in eV, and then these last iterations.

```
   1 F= -.95504414E+03 E0= -.95504414E+03  d E =-.246758E-16  mag=     1.0010
   2 F= -.95637644E+03 E0= -.95637644E+03  d E =-.956376E+03  mag=     1.0000
   3 F= -.95718591E+03 E0= -.95718591E+03  d E =-.957186E+03  mag=     1.0000
   4 F= -.95758100E+03 E0= -.95758100E+03  d E =-.957581E+03  mag=     1.0000
   5 F= -.95778486E+03 E0= -.95778486E+03  d E =-.957785E+03  mag=     1.0000
   6 F= -.95793851E+03 E0= -.95793830E+03  d E =-.957939E+03  mag=     0.9897
   7 F= -.95806255E+03 E0= -.95805802E+03  d E =-.958063E+03  mag=     0.9267
   8 F= -.95810147E+03 E0= -.95810047E+03  d E =-.958101E+03  mag=    -0.9940
   9 F= -.95830204E+03 E0= -.95830153E+03  d E =-.958302E+03  mag=    -1.0005
  10 F= -.95837224E+03 E0= -.95837224E+03  d E =-.958372E+03  mag=    -0.9993
  11 F= -.95841600E+03 E0= -.95841600E+03  d E =-.958416E+03  mag=    -0.9995
  12 F= -.95842704E+03 E0= -.95842704E+03  d E =-.958427E+03  mag=    -0.9961
  13 F= -.95844082E+03 E0= -.95844082E+03  d E =-.958441E+03  mag=    -1.0000
  14 F= -.95844758E+03 E0= -.95844758E+03  d E =-.958448E+03  mag=    -0.9992
  15 F= -.95845130E+03 E0= -.95845130E+03  d E =-.958451E+03  mag=    -0.9992
  16 F= -.95844798E+03 E0= -.95844798E+03  d E =-.958448E+03  mag=    -0.9989
  17 F= -.95845663E+03 E0= -.95845663E+03  d E =-.958457E+03  mag=    -1.0005
  18 F= -.95845298E+03 E0= -.95845298E+03  d E =-.958453E+03  mag=    -1.0003
  19 F= -.95845955E+03 E0= -.95845955E+03  d E =-.958460E+03  mag=    -1.0004
  20 F= -.95845719E+03 E0= -.95845719E+03  d E =-.958457E+03  mag=    -0.9989
  21 F= -.95846057E+03 E0= -.95846057E+03  d E =-.958461E+03  mag=    -1.0025
  22 F= -.95845466E+03 E0= -.95845466E+03  d E =-.958455E+03  mag=    -0.9994
  23 F= -.95846041E+03 E0= -.95846041E+03  d E =-.958460E+03  mag=    -0.9996
  24 F= -.95845834E+03 E0= -.95845834E+03  d E =-.958458E+03  mag=    -0.9992
   1 F= -.95846035E+03 E0= -.95846035E+03  d E =-.107959E-07  mag=    -1.0000

       N       E                     dE             d eps       ncg     rms          rms(c)
DAV:   1    -0.958460520629E+03   -0.95846E+03   -0.21815E-03  1712   0.129E-01    0.840E-02
DAV:   2    -0.958460377126E+03    0.14350E-03   -0.62158E-04  1048   0.722E-02    0.693E-02
DAV:   3    -0.958460356086E+03    0.21040E-04   -0.12477E-03  1336   0.616E-02    0.302E-02
DAV:   4    -0.958460346933E+03    0.91535E-05   -0.12925E-04   712   0.333E-02
   1 F= -.95846035E+03 E0= -.95846035E+03  d E =-.107959E-07  mag=    -1.0000

  free  energy   TOTEN  =      -958.46034693 eV
  energy  without entropy=     -958.46034692  energy(sigma->0) =     -958.46034693
```

It has 1 electron more than the nominal charges would give. It started from the perfect crystal's positions, with the bonds round one or two ions bent to hold the extra charge, slightly shaken. In 25 steps F fell by 3.42 eV, E0 ended at −958.4603 eV, and the largest force ended at 0.051 eV/Å. The cell's moment is −1.00 μB, against 0.00 without the defect. The relaxation and the second sampling of k took 84 min of wall time on 16 CPU cores.

Its atoms are O 1 to 17, Ti 18 to 25, Mn 26 to 41 and Se 42 to 72. These are the relaxed atoms nearest to the defect, and any others that moved far, with the moments that VASP found in their spheres.

| Atom | From the defect (Å) | Offset x, y, z (Å) | Moved (Å) | Moment (μB) |
|---|---|---|---|---|
| O5 (the defect's) | 0.00 | 0.00 0.00 0.00 | 0.93 | −0.03 |
| Ti20 | 1.75 | −1.02 0.96 −1.05 | 0.20 | −0.06 |
| Mn28 | 1.97 | 0.60 −0.80 1.70 | 1.19 | −4.51 |
| O13 | 2.75 | −0.99 −0.16 −2.57 | 0.33 | 0.01 |
| O16 | 2.83 | 0.24 2.28 −1.66 | 0.18 | −0.02 |
| Se66 | 2.98 | 2.00 1.64 1.49 | 0.38 | −0.08 |
| Se64 | 3.03 | −2.87 −0.80 0.52 | 0.24 | 0.00 |
| Se54 | 3.19 | −1.41 2.60 1.20 | 0.06 | −0.03 |
| Se62 | 3.21 | −1.45 −2.58 1.22 | 0.05 | −0.01 |
| O3 | 3.24 | −0.06 −2.75 −1.71 | 0.18 | −0.01 |
| Ti19 | 3.24 | 0.30 −1.41 −2.90 | 0.14 | 0.03 |
| O1 | 3.29 | 2.05 −0.96 −2.40 | 0.10 | 0.01 |
| O7 | 3.56 | −2.85 1.54 −1.48 | 0.11 | −0.01 |
| Se43 | 3.87 | 2.03 −3.09 1.13 | 0.20 | −0.01 |
| Mn41 | 3.97 | 2.63 2.86 −0.78 | 0.35 | −4.56 |

VASP's levels round the last filled one were these, in eV.

```
 spin component 1
 k-point     1 :       0.2300    0.2280    0.2500
  band No.  band energies     occupation
    283       3.2263      1.00000
    284       3.2799      1.00000
    285       3.3693      1.00000
    286       3.5143      1.00000
    287       3.6584      1.00000
    288       3.7608      1.00000
    289       3.9097      0.00000
    290       4.8840      0.00000
    291       4.9550      0.00000
    292       5.0130      0.00000
    293       5.0489      0.00000
    294       5.0830      0.00000
 spin component 2
 k-point     1 :       0.2300    0.2280    0.2500
  band No.  band energies     occupation
    284       3.2091      1.00000
    285       3.3529      1.00000
    286       3.4181      1.00000
    287       3.5018      1.00000
    288       3.5536      1.00000
    289       3.6012      1.00000
    290       4.8445      0.00000
    291       4.9363      0.00000
    292       5.0149      0.00000
    293       5.0514      0.00000
    294       5.1138      0.00000
    295       5.1325      0.00000
```

The mean potential at the atoms differs from the perfect cell's so that +0.098 eV is added to each, and the perfect cell's highest filled level, 3.838 eV, is taken away. The shares are from VASP's projections on the atoms.

| Spin | Band | Level (eV) | Filling | Atoms spanned | Largest shares |
|---|---|---|---|---|---|
| up | 288 | 0.02 | 1.00 | 23.9 | Se71 10%, Se63 7%, Se62 6% |
| up | 289 | 0.17 | 0.00 | 11 | Mn27 22%, Se52 13%, Se66 10% |
| down | 289 | −0.14 | 1.00 | 22.6 | Mn40 11%, Se69 9%, Se42 7% |
| down | 290 | 1.10 | 0.00 | 12.4 | Ti23 18%, Ti24 14%, Ti18 9% |

VASP's potentials at the atoms were these, in eV.

```
       1 -75.3476       2 -75.4828       3 -75.5449       4 -75.5982       5 -74.5060
       6 -75.4111       7 -74.5477       8 -75.6063       9 -75.5960      10 -75.3462
      11 -75.4270      12 -75.5662      13 -75.3368      14 -75.4007      15 -75.3698
      16 -75.5079      17 -75.4739      18 -59.1083      19 -59.0031      20 -58.5484
      21 -59.0950      22 -59.0413      23 -59.0425      24 -59.1016      25 -59.0424
      26 -76.0464      27 -76.5324      28 -75.9425      29 -76.1162      30 -76.1419
      31 -76.1013      32 -76.1151      33 -75.7954      34 -75.7032      35 -76.1592
      36 -76.1517      37 -75.9026      38 -76.0331      39 -76.0244      40 -75.9017
      41 -76.0602      42 -58.9252      43 -58.9544      44 -58.9717      45 -58.9393
      46 -59.0007      47 -58.7286      48 -59.0140      49 -59.0342      50 -58.9890
      51 -58.5850      52 -59.2335      53 -58.6955      54 -58.9079      55 -58.8149
      56 -58.9578      57 -58.9195      58 -58.9362      59 -59.0167      60 -58.9225
      61 -58.7304      62 -58.7031      63 -58.6911      64 -58.6193      65 -59.1803
      66 -57.9573      67 -59.0233      68 -59.0501      69 -58.6964      70 -59.2556
      71 -58.7102      72 -58.9308
```

The point-charge model gives +0.128 eV for the images. Beyond 5.37 Å the 35 far atoms' potentials differ from the model's by +0.112 V, with a scatter of 0.099 V. So E_corr = 0.128 − (−1)(0.112) = +0.240 eV.

E_defect − E_perfect = −958.4603 − (−969.4426) = 10.982 eV.

With the second sampling of k the same atoms gave this.

```
   1 F= -.95859177E+03 E0= -.95859177E+03  d E =-.220398E-07  mag=    -1.0001
```

There the difference is −958.5918 − (−969.6592) = 11.067 eV. The error bar is √(0.085² + 0.099² + 0.003²), which is rounded to 0.13 eV.

Against the pure elements, with E_F = 0, E_f = 10.982 + (0.240) + (−14.159) − (−5.676) + (−1)(3.887) = −1.15 ± 0.13 eV. It becomes −1.15 + (0.12) − (−2.49) = 1.47 eV when O-rich and −1.15 + (0.12) − (−3.02) = 2.00 eV when O-poor.

##### Its transition levels

Of these states, that at −1 is lowest for every Fermi level in the gap.

### All the formation energies

| Defect | Charge | O-rich (eV) | O-poor (eV) | Error bar (eV) |
|---|---|---|---|---|
| Ti vacancy | −3 | 4.53 | 5.59 | 0.35 |
| Ti vacancy | −4 | 5.23 | 6.28 | 0.35 |
| Ti interstitial | +1 | 3.91 | 2.85 | 0.05 |
| Ti-on-Mn antisite | +1 | 1.46 | 0.40 | 0.05 |
| Ti-on-Mn antisite | 0 | 2.19 | 1.13 | 0.05 |
| Ti-on-Mn antisite | −1 | 3.18 | 2.12 | 0.11 |
| Mn vacancy | −2 | 1.65 | 1.65 | 0.10 |
| Mn vacancy | −3 | 2.89 | 2.89 | 0.51 |
| Mn vacancy | −4 | 4.06 | 4.06 | 0.88 |
| Mn interstitial | +2 | 2.29 | 2.29 | 0.08 |
| Mn-on-Ti antisite | −1 | 0.87 | 1.93 | 0.06 |
| Se vacancy | 0 | 0.74 | 0.74 | 0.01 |
| Se interstitial | 0 | 1.79 | 1.79 | 0.01 |
| Se interstitial | −1 | 3.58 | 3.58 | 0.08 |
| Se interstitial | −2 | 3.50 | 3.50 | 0.14 |
| Se-on-O antisite | 0 | 0.28 | −0.25 | 0.04 |
| Se-on-O antisite | −1 | 1.21 | 0.68 | 0.14 |
| O vacancy | +2 | 1.92 | 1.39 | 0.16 |
| O vacancy | +1 | 2.15 | 1.62 | 0.07 |
| O vacancy | 0 | 1.14 | 0.61 | 0.02 |
| O vacancy | −1 | 2.50 | 1.97 | 0.17 |
| O interstitial | 0 | 1.69 | 2.22 | 0.01 |
| O interstitial | −1 | 2.74 | 3.27 | 0.06 |
| O interstitial | −2 | 2.58 | 3.11 | 0.14 |
| O-on-Se antisite | 0 | 1.60 | 2.13 | 0.01 |
| O-on-Se antisite | −1 | 1.47 | 2.00 | 0.13 |

These are for a Fermi level at the valence band's top, and each grows by its charge times the Fermi level.

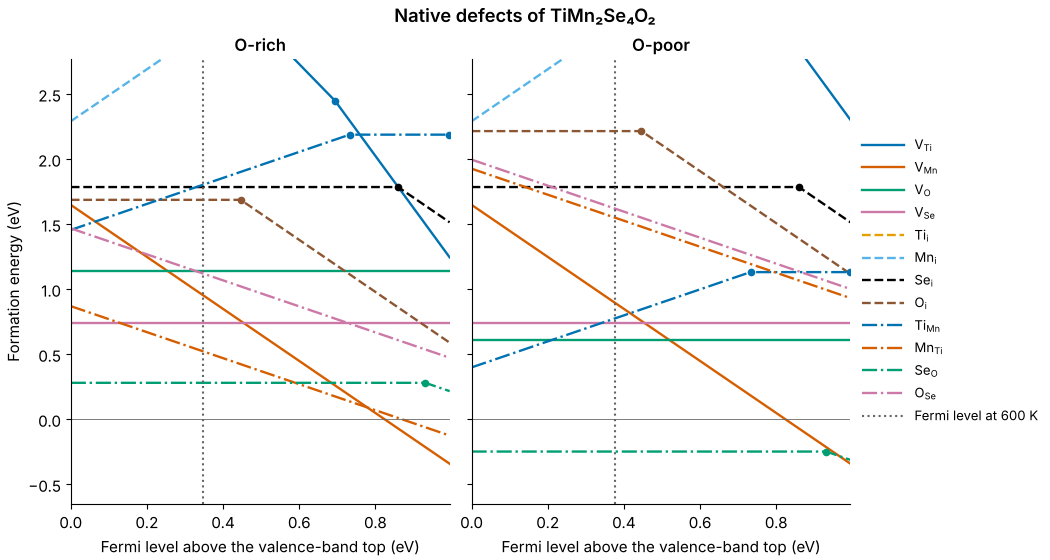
Each defect's formation energy against the Fermi level, in the lowest of the charge states that gave an energy, under O-rich and O-poor conditions. A line's slope is the charge, and a dot is a transition level. Vacancies (V) are solid, interstitials (i) dashed and antisites dash-dotted. The dotted line is the Fermi level at which the undoped crystal is neutral at 600 K. Lines above 2.8 eV or below −0.6 eV are cut off.

| Defect | Transition levels (eV above the valence band's top) |
|---|---|
| Ti vacancy | (−3/−4) at 0.69 ± 0.49 (at −3 the hole has its largest share, 37%, on a host Mn 4.1 Å away) |
| Ti interstitial | +1 throughout, of the charges tried |
| Ti-on-Mn antisite | (+1/0) at 0.73 ± 0.07; (0/−1) at 0.99 ± 0.09 |
| Mn vacancy | −2 throughout, of the charges tried |
| Mn interstitial | +2 throughout, of the charges tried |
| Mn-on-Ti antisite | −1 throughout, of the charges tried |
| Se interstitial | (0/−2) at 0.86 ± 0.07 |
| Se-on-O antisite | (0/−1) at 0.93 ± 0.14 |
| O vacancy | 0 throughout, of the charges tried |
| O interstitial | (0/−2) at 0.45 ± 0.07 |
| O-on-Se antisite | −1 throughout, of the charges tried |
| Se vacancy | 0 throughout, of the charges tried |

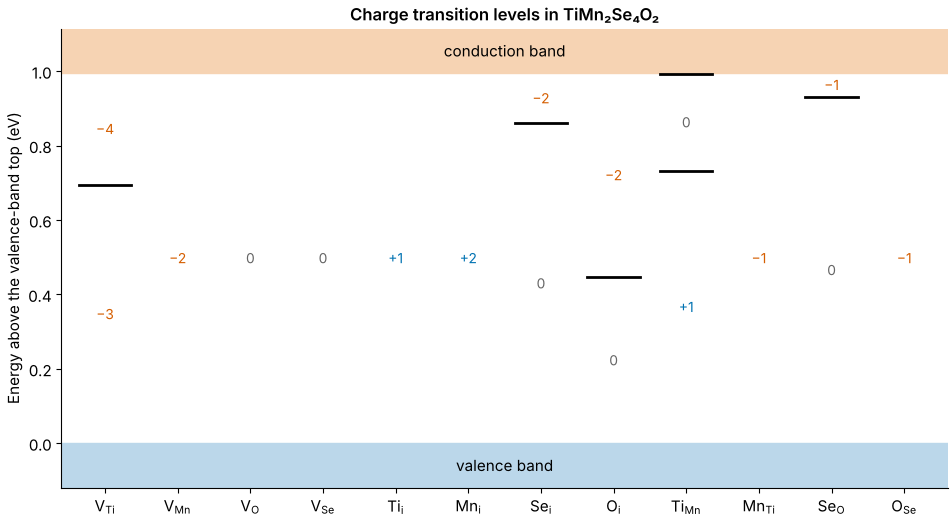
Each defect's transition levels in the gap, as black bars, with the charge that it takes for a Fermi level between them. Only some charges were tried, so a level can be missing, most of all for a dear defect. A defect without a bar keeps one of those charges across the gap, and a range too narrow for a label has none.

### Disorder that keeps the composition

A set of defects that changes neither the composition nor the charge has an energy that depends on no chemical potential or band edge. Its members are far apart, and take the cheapest of their calculated charges that cancel, one for each kind. Where a charge gave no energy, that can force unlikely ones, and the sum is only an upper bound. In its error bar their changes with k add with their signs.

| Set | Defects | Their E_f against the pure elements (eV) | Sum (eV) | For each defect (eV) |
|---|---|---|---|---|
| Se–O exchange | Se-on-O antisite at 0, O-on-Se antisite at 0 | (2.90) + (−1.01) | 1.88 ± 0.03 | 0.94 |
| Ti–Mn exchange | Ti-on-Mn antisite at +1, Mn-on-Ti antisite at −1 | (−0.69) + (3.02) | 2.33 ± 0.08 | 1.16 |
| Se Frenkel pair | Se vacancy at 0, Se interstitial at 0 | (0.62) + (1.91) | 2.53 ± 0.01 | 1.26 |
| O Frenkel pair | O vacancy at 0, O interstitial at 0 | (3.63) + (−0.81) | 2.82 ± 0.02 | 1.41 |
| Mn Frenkel pair | Mn vacancy at −2, Mn interstitial at +2 | (4.35) + (−0.41) | 3.94 ± 0.13 | 1.97 |

### A larger supercell

The error bars leave out the supercell's size, so the leading defects were relaxed again in 126 atoms, a cell with edges of 13.90, 14.02 and 14.87 Å. Only the directions in which it grew are tested. Each started from the smaller cell's displacements, with the k-point (0.230, −0.230, −0.208).

The perfect supercell's runs took 110 min of wall time on 16 CPU cores. VASP's last iterations for it, and its energy in eV, were these.

```
       N       E                     dE             d eps       ncg     rms          rms(c)
DAV:   1    -0.169700382179E+04   -0.16970E+04   -0.54512E-05  1264   0.264E-02    0.170E-02
DAV:   2    -0.169700382734E+04   -0.55511E-05   -0.21010E-05  1264   0.119E-02    0.101E-02
DAV:   3    -0.169700382496E+04    0.23843E-05   -0.32317E-06  1264   0.342E-03    0.706E-03
DAV:   4    -0.169700382172E+04    0.32345E-05   -0.10443E-06  1264   0.400E-03
   1 F= -.16970038E+04 E0= -.16970038E+04  d E =-.252382E-56  mag=    -0.0000

  free  energy   TOTEN  =     -1697.00382172 eV
  energy  without entropy=    -1697.00382172  energy(sigma->0) =    -1697.00382172
```

It printed this electrostatic potential at each atom, as an electron's energy in eV. Its atoms are O 1 to 28, Ti 29 to 42, Mn 43 to 70 and Se 71 to 126.

```
       1 -75.3143       2 -75.3061       3 -75.4614       4 -75.4565       5 -75.2998
       6 -75.2980       7 -75.4592       8 -75.4565       9 -75.2942      10 -75.3056
      11 -75.4518      12 -75.4614      13 -75.2981      14 -75.3014      15 -75.4554
      16 -75.4579      17 -75.2994      18 -75.3009      19 -75.4570      20 -75.4571
      21 -75.3053      22 -75.3021      23 -75.4583      24 -75.4500      25 -75.2984
      26 -75.3050      27 -75.4548      28 -75.4580      29 -58.9496      30 -58.9512
      31 -58.9492      32 -58.9479      33 -58.9510      34 -58.9470      35 -58.9479
      36 -58.9494      37 -58.9523      38 -58.9496      39 -58.9502      40 -58.9487
      41 -58.9452      42 -58.9454      43 -75.8813      44 -75.9055      45 -75.9086
      46 -75.8926      47 -75.8866      48 -75.9048      49 -75.9061      50 -75.8941
      51 -75.8866      52 -75.9108      53 -75.9063      54 -75.8874      55 -75.8863
      56 -75.9091      57 -75.9057      58 -75.8926      59 -75.8833      60 -75.9052
      61 -75.9063      62 -75.8923      63 -75.8842      64 -75.9106      65 -75.9080
      66 -75.8894      67 -75.8783      68 -75.9105      69 -75.9072      70 -75.8841
      71 -58.8427      72 -58.8179      73 -58.8239      74 -58.8247      75 -58.5877
      76 -58.8453      77 -58.5829      78 -58.8274      79 -58.8399      80 -58.8270
      81 -58.8312      82 -58.8047      83 -58.5824      84 -58.8581      85 -58.5568
      86 -58.8377      87 -58.8419      88 -58.8172      89 -58.8221      90 -58.8171
      91 -58.5732      92 -58.8476      93 -58.5851      94 -58.8270      95 -58.8469
      96 -58.8285      97 -58.8219      98 -58.8117      99 -58.5866     100 -58.8396
     101 -58.5678     102 -58.8214     103 -58.8425     104 -58.8101     105 -58.8160
     106 -58.8234     107 -58.5782     108 -58.8488     109 -58.5829     110 -58.8308
     111 -58.8434     112 -58.8088     113 -58.8288     114 -58.8188     115 -58.5870
     116 -58.8384     117 -58.5762     118 -58.8221     119 -58.8429     120 -58.8222
     121 -58.8302     122 -58.8021     123 -58.5748     124 -58.8339     125 -58.5603
     126 -58.8139
```

#### The Mn-on-Ti antisite at −1

VASP's energies, step by step, were these.

```
   1 F= -.16900210E+04 E0= -.16900210E+04  d E =-.986694E-18  mag=    -3.9997
   2 F= -.16902686E+04 E0= -.16902686E+04  d E =-.169027E+04  mag=    -4.0000
   3 F= -.16903365E+04 E0= -.16903365E+04  d E =-.169034E+04  mag=    -4.0000
   4 F= -.16903567E+04 E0= -.16903567E+04  d E =-.169036E+04  mag=    -4.0000
   5 F= -.16903633E+04 E0= -.16903633E+04  d E =-.169036E+04  mag=    -4.0000
   6 F= -.16903537E+04 E0= -.16903537E+04  d E =-.169035E+04  mag=    -4.0000
   7 F= -.16903646E+04 E0= -.16903646E+04  d E =-.169036E+04  mag=    -4.0000
   8 F= -.16903565E+04 E0= -.16903565E+04  d E =-.169036E+04  mag=    -4.0000
   9 F= -.16903644E+04 E0= -.16903644E+04  d E =-.169036E+04  mag=    -4.0000
  10 F= -.16903527E+04 E0= -.16903527E+04  d E =-.169035E+04  mag=    -4.0000
  11 F= -.16903642E+04 E0= -.16903642E+04  d E =-.169036E+04  mag=    -4.0000
  12 F= -.16903480E+04 E0= -.16903480E+04  d E =-.169035E+04  mag=    -4.0000
  13 F= -.16903640E+04 E0= -.16903640E+04  d E =-.169036E+04  mag=    -4.0000
   1 F= -.16903640E+04 E0= -.16903640E+04  d E =-.941629E-13  mag=    -4.0000

  free  energy   TOTEN  =     -1690.36395192 eV
  energy  without entropy=    -1690.36395192  energy(sigma->0) =    -1690.36395192
```

Its potentials at the atoms were these. Its atoms are O 1 to 28, Ti 29 to 41, Mn 42 to 70 and Se 71 to 126.

```
       1 -75.2899       2 -74.3847       3 -75.4639       4 -75.3175       5 -75.2195
       6 -75.2800       7 -75.4546       8 -74.9758       9 -75.0793      10 -75.3192
      11 -75.3227      12 -75.4290      13 -75.3437      14 -75.3353      15 -75.4485
      16 -75.4332      17 -75.3315      18 -75.3202      19 -75.4726      20 -75.4468
      21 -74.9973      22 -75.2497      23 -74.8905      24 -75.4812      25 -75.3215
      26 -75.3002      27 -75.4518      28 -75.4728      29 -58.9388      30 -58.8935
      31 -58.9408      32 -58.9539      33 -58.6425      34 -58.9579      35 -58.9634
      36 -58.9760      37 -58.9588      38 -58.9492      39 -58.5574      40 -58.8961
      41 -58.9611      42 -76.1574      43 -75.8910      44 -75.9173      45 -75.9213
      46 -75.6528      47 -75.5588      48 -75.9553      49 -75.9006      50 -75.8315
      51 -75.8424      52 -75.9278      53 -76.0404      54 -75.9405      55 -75.9266
      56 -75.9370      57 -75.9380      58 -75.9064      59 -75.9039      60 -75.9481
      61 -75.9426      62 -75.9434      63 -75.7477      64 -75.8988      65 -76.0137
      66 -75.6319      67 -75.9395      68 -75.9354      69 -75.9265      70 -75.9245
      71 -58.8900      72 -58.8511      73 -58.7179      74 -58.8405      75 -58.5740
      76 -59.0614      77 -58.5431      78 -58.8582      79 -58.8426      80 -58.8078
      81 -58.8851      82 -58.7807      83 -58.6184      84 -58.8293      85 -58.5971
      86 -58.6249      87 -58.8754      88 -58.8878      89 -58.7484      90 -58.8582
      91 -58.7718      92 -58.8770      93 -58.5944      94 -58.8648      95 -58.8942
      96 -58.8541      97 -58.8243      98 -58.8741      99 -58.5904     100 -58.8650
     101 -58.6575     102 -58.8085     103 -58.9101     104 -58.8633     105 -58.8674
     106 -58.8836     107 -58.5993     108 -58.8799     109 -58.5789     110 -58.8578
     111 -58.7409     112 -58.8741     113 -58.8367     114 -58.8179     115 -58.6165
     116 -58.8585     117 -58.5940     118 -58.7294     119 -58.8918     120 -58.8495
     121 -58.8761     122 -58.8601     123 -58.6243     124 -58.8554     125 -58.6115
     126 -58.8436
```

The difference from the perfect cell is −1690.3639 − (−1697.0038) = 6.640 eV, and E_corr = 0.106 − (−1)(−0.013) = +0.093 eV. So the formation energy changes by (6.733) − (6.695) = +0.04 eV. The relaxation took 81 min of wall time on 16 CPU cores.

#### The Se-on-O antisite at 0

VASP's energies, step by step, were these.

```
   1 F= -.17018070E+04 E0= -.17018070E+04  d E =-.557887E-49  mag=    -0.0000
   2 F= -.17024197E+04 E0= -.17024197E+04  d E =-.170242E+04  mag=    -0.0000
   3 F= -.17025541E+04 E0= -.17025541E+04  d E =-.170255E+04  mag=    -0.0000
   4 F= -.17025887E+04 E0= -.17025887E+04  d E =-.170259E+04  mag=    -0.0000
   5 F= -.17026059E+04 E0= -.17026059E+04  d E =-.170261E+04  mag=    -0.0000
   6 F= -.17025908E+04 E0= -.17025908E+04  d E =-.170259E+04  mag=    -0.0000
   7 F= -.17026122E+04 E0= -.17026122E+04  d E =-.170261E+04  mag=    -0.0000
   8 F= -.17025998E+04 E0= -.17025998E+04  d E =-.170260E+04  mag=    -0.0000
   9 F= -.17026213E+04 E0= -.17026213E+04  d E =-.170262E+04  mag=    -0.0000
  10 F= -.17026199E+04 E0= -.17026199E+04  d E =-.170262E+04  mag=    -0.0000
  11 F= -.17026214E+04 E0= -.17026214E+04  d E =-.170262E+04  mag=    -0.0000
  12 F= -.17025888E+04 E0= -.17025888E+04  d E =-.170259E+04  mag=    -0.0000
  13 F= -.17026225E+04 E0= -.17026225E+04  d E =-.170262E+04  mag=    -0.0000
  14 F= -.17026236E+04 E0= -.17026236E+04  d E =-.170262E+04  mag=    -0.0000
  15 F= -.17026232E+04 E0= -.17026232E+04  d E =-.170262E+04  mag=    -0.0000
  16 F= -.17026208E+04 E0= -.17026208E+04  d E =-.170262E+04  mag=    -0.0000
   1 F= -.17026209E+04 E0= -.17026209E+04  d E =-.396684E-37  mag=    -0.0000

  free  energy   TOTEN  =     -1702.62085545 eV
  energy  without entropy=    -1702.62085545  energy(sigma->0) =    -1702.62085545
```

The difference from the perfect cell is −1702.6209 − (−1697.0038) = −5.617 eV. So the formation energy changes by (−5.617) − (−5.587) = −0.03 eV. The relaxation took 155 min of wall time on 16 CPU cores.

#### The Se-on-O antisite at −1

VASP's energies, step by step, were these.

```
   1 F= -.16968931E+04 E0= -.16968928E+04  d E =-.571529E-03  mag=    -1.0014
   2 F= -.16974669E+04 E0= -.16974668E+04  d E =-.169747E+04  mag=    -1.0000
   3 F= -.16976231E+04 E0= -.16976231E+04  d E =-.169762E+04  mag=    -1.0000
   4 F= -.16977135E+04 E0= -.16977135E+04  d E =-.169771E+04  mag=    -1.0000
   5 F= -.16977617E+04 E0= -.16977617E+04  d E =-.169776E+04  mag=    -1.0000
   6 F= -.16977844E+04 E0= -.16977844E+04  d E =-.169778E+04  mag=    -1.0000
   7 F= -.16977730E+04 E0= -.16977730E+04  d E =-.169777E+04  mag=    -1.0000
   8 F= -.16977962E+04 E0= -.16977962E+04  d E =-.169780E+04  mag=    -1.0000
   9 F= -.16977937E+04 E0= -.16977937E+04  d E =-.169779E+04  mag=    -1.0000
  10 F= -.16977991E+04 E0= -.16977991E+04  d E =-.169780E+04  mag=    -1.0000
  11 F= -.16977685E+04 E0= -.16977685E+04  d E =-.169777E+04  mag=    -1.0000
  12 F= -.16978025E+04 E0= -.16978025E+04  d E =-.169780E+04  mag=    -1.0000
  13 F= -.16978006E+04 E0= -.16978006E+04  d E =-.169780E+04  mag=    -1.0000
  14 F= -.16978051E+04 E0= -.16978051E+04  d E =-.169781E+04  mag=    -1.0000
  15 F= -.16977974E+04 E0= -.16977974E+04  d E =-.169780E+04  mag=    -1.0000
  16 F= -.16978046E+04 E0= -.16978046E+04  d E =-.169780E+04  mag=    -1.0000
  17 F= -.16977818E+04 E0= -.16977818E+04  d E =-.169778E+04  mag=    -1.0000
  18 F= -.16978054E+04 E0= -.16978054E+04  d E =-.169781E+04  mag=    -1.0000
  19 F= -.16978051E+04 E0= -.16978051E+04  d E =-.169781E+04  mag=    -1.0000
   1 F= -.16978034E+04 E0= -.16978034E+04  d E =-.269397E-17  mag=    -1.0000

  free  energy   TOTEN  =     -1697.80338820 eV
  energy  without entropy=    -1697.80338820  energy(sigma->0) =    -1697.80338820
```

Its potentials at the atoms were these. Its atoms are O 1 to 27, Ti 28 to 41, Mn 42 to 69 and Se 70 to 126.

```
       1 -75.3405       2 -75.4738       3 -75.4424       4 -75.2630       5 -75.2696
       6 -75.3958       7 -75.4408       8 -75.2662       9 -75.3177      10 -75.4288
      11 -75.5208      12 -75.1325      13 -75.2529      14 -75.4176      15 -75.4087
      16 -75.2933      17 -75.2519      18 -75.4277      19 -75.4369      20 -75.2810
      21 -75.2760      22 -75.4313      23 -75.4281      24 -75.2559      25 -75.2116
      26 -75.4533      27 -75.3782      28 -58.8753      29 -58.7561      30 -58.9169
      31 -58.9000      32 -58.8876      33 -58.9055      34 -58.9115      35 -58.8248
      36 -58.8726      37 -58.8611      38 -58.9700      39 -58.9142      40 -58.8681
      41 -58.9354      42 -75.6954      43 -75.8753      44 -75.9046      45 -75.7642
      46 -75.8608      47 -75.8777      48 -75.8652      49 -75.8806      50 -75.7787
      51 -75.8477      52 -75.7045      53 -75.8458      54 -75.8134      55 -75.8851
      56 -75.8383      57 -75.7718      58 -75.8577      59 -75.7337      60 -75.8693
      61 -75.8808      62 -75.8126      63 -75.8319      64 -75.8732      65 -75.7905
      66 -75.7018      67 -75.7499      68 -75.9075      69 -75.8862      70 -57.6648
      71 -58.7654      72 -58.8407      73 -58.7827      74 -58.7067      75 -58.6047
      76 -58.8228      77 -58.5361      78 -58.7644      79 -58.7169      80 -58.8364
      81 -58.7749      82 -58.8039      83 -58.5689      84 -58.8085      85 -58.5586
      86 -58.8122      87 -58.7873      88 -58.7403      89 -58.8198      90 -58.8225
      91 -58.6104      92 -58.8538      93 -58.6948      94 -58.8255      95 -58.7630
      96 -58.7764      97 -58.7651      98 -58.7836      99 -58.5734     100 -58.8106
     101 -58.5517     102 -58.7621     103 -58.8049     104 -58.7904     105 -58.8159
     106 -58.7968     107 -58.5445     108 -58.8443     109 -58.4990     110 -58.8006
     111 -58.8103     112 -58.7853     113 -58.7005     114 -58.7529     115 -58.5833
     116 -58.7851     117 -58.5103     118 -58.6841     119 -58.7961     120 -58.8031
     121 -58.7051     122 -57.9546     123 -58.5121     124 -58.8510     125 -58.0292
     126 -58.7906
```

The difference from the perfect cell is −1697.8034 − (−1697.0038) = −0.800 eV, and E_corr = 0.106 − (−1)(−0.087) = +0.019 eV. So the formation energy changes by (−0.780) − (−0.769) = −0.01 eV. The relaxation took 158 min of wall time on 16 CPU cores.

The tables and diagrams keep the smaller cell's energies, so that all the defects are treated alike.

### Equilibrium

A charge state's concentration is its sites per cm³ times exp(−E_f/kT), held below the number of sites, which a defect's charges share, and the Fermi level is where all charges cancel. Different defects don't compete for a site. Only the chosen site and its equivalents are counted. The entropy of vibrations and of spins is left out, as are clusters of defects. Free carriers follow Boltzmann's statistics in one parabolic valley, whose mass comes from the curvatures along x, y and z at the band's very edge. Those are taken from the calculation that relaxed the crystal with no Hubbard term and parallel spins. In a band this undercounts the states, and so the carriers, if there are several valleys, other bands near the edge, or a heavy direction between the axes. For holes the inverse masses along x, y and z are 1.596, 0.604 and 0.147, so the mass is (1² × 0.63 × 1.66 × 6.80)^(1/3) = 1.92, where the first factor is the edge's degeneracy. For electrons the inverse masses along x, y and z are 0.934, 1.648 and 0.367, so the mass is (1² × 1.07 × 0.61 × 2.72)^(1/3) = 1.21, where the first factor is the edge's degeneracy. A band then offers 2(2πmkT/h²)^(3/2) states, which at 600 K is 1.9×10²⁰ cm⁻³ for holes and 9.4×10¹⁹ cm⁻³ for electrons. The temperatures are chosen to show the trend, and aren't a recipe for growth. The crystal may not survive the higher ones.

#### O-rich

|  | 450 K | 600 K | 750 K | 900 K | E_f at 600 K (eV) |
|---|---|---|---|---|---|
| Fermi level (eV) | 0.36 | 0.35 | 0.33 | 0.32 |  |
| Se-on-O antisite at 0 (cm⁻³) | 4.2×10¹⁸ | 2.6×10¹⁹ | 7.5×10¹⁹ | 1.5×10²⁰ | 0.28 |
| Mn-on-Ti antisite at −1 (cm⁻³) | 1.1×10¹⁶ | 2.3×10¹⁷ | 1.5×10¹⁸ | 5.2×10¹⁸ | 0.52 |
| Se vacancy at 0 (cm⁻³) | 2.9×10¹³ | 3.4×10¹⁵ | 6.0×10¹⁶ | 4.1×10¹⁷ | 0.74 |
| Se-on-O antisite at −1 (cm⁻³) | 1.7×10¹² | 3.1×10¹⁴ | 7.4×10¹⁵ | 6.1×10¹⁶ | 0.87 |
| Mn vacancy at −2 (cm⁻³) | 2.3×10¹¹ | 5.4×10¹³ | 1.5×10¹⁵ | 1.5×10¹⁶ | 0.96 |
| O-on-Se antisite at −1 (cm⁻³) | 2.3×10⁹ | 2.2×10¹² | 1.4×10¹⁴ | 2.3×10¹⁵ | 1.12 |
| O vacancy at 0 (cm⁻³) | 1.1×10⁹ | 1.6×10¹² | 1.3×10¹⁴ | 2.5×10¹⁵ | 1.14 |
| O-on-Se antisite at 0 (cm⁻³) | 6.8×10³ | 2.1×10⁸ | 1.0×10¹¹ | 6.3×10¹² | 1.60 |
| O interstitial at 0 (cm⁻³) | 7.4×10² | 3.9×10⁷ | 2.7×10¹⁰ | 2.1×10¹² | 1.69 |
| Se interstitial at 0 (cm⁻³) | 5.9×10¹ | 5.9×10⁶ | 5.9×10⁹ | 5.9×10¹¹ | 1.79 |
| Ti-on-Mn antisite at +1 (cm⁻³) | 2.7×10¹ | 4.3×10⁶ | 5.4×10⁹ | 6.3×10¹¹ | 1.80 |
| Mn vacancy at −3 (cm⁻³) | 3.3×10¹ | 1.7×10⁶ | 1.3×10⁹ | 1.1×10¹¹ | 1.85 |
| O interstitial at −2 (cm⁻³) | 8.8×10⁰ | 8.2×10⁵ | 8.5×10⁸ | 9.1×10¹⁰ | 1.89 |
| O vacancy at −1 (cm⁻³) | under 1 | 5.0×10³ | 1.7×10⁷ | 4.0×10⁹ | 2.15 |
| Free holes (cm⁻³) | 1.1×10¹⁶ | 2.3×10¹⁷ | 1.5×10¹⁸ | 5.3×10¹⁸ |  |
| Free electrons (cm⁻³) | 4.7×10¹² | 3.4×10¹⁴ | 4.8×10¹⁵ | 3.1×10¹⁶ |  |
| Fermi level after cooling to 300 K (eV) | 0.22 | 0.15 | 0.10 | 0.07 |  |
| Free holes after cooling (cm⁻³) | 1.1×10¹⁶ | 2.3×10¹⁷ | 1.5×10¹⁸ | 5.2×10¹⁸ |  |
| Free electrons after cooling (cm⁻³) | 3.8×10⁶ | 1.8×10⁵ | 2.9×10⁴ | 8.3×10³ |  |

For example, the Se-on-O antisite at 0 has 5.8×10²¹ sites per cm³, and at 600 K it costs 0.280 eV, where kT is 0.0517 eV. That gives 2.6×10¹⁹ cm⁻³.

The neutrality was solved again 300 times, with each formation energy drawn independently from its error bar. The middle 68% of those put the Fermi level at 600 K at 0.31 to 0.37 eV and the Se-on-O antisite at 0 at 1.3×10¹⁹ to 5.9×10¹⁹ cm⁻³, and after cooling gave 1.4×10¹⁷ to 4.1×10¹⁷ free holes and 1.0×10⁵ to 3.1×10⁵ free electrons per cm³.

#### O-poor

|  | 450 K | 600 K | 750 K | 900 K | E_f at 600 K (eV) |
|---|---|---|---|---|---|
| Fermi level (eV) | 0.39 | 0.38 | 0.37 | 0.36 |  |
| Se-on-O antisite at 0 (cm⁻³) | 5.8×10²¹ | 5.8×10²¹ | 5.7×10²¹ | 5.6×10²¹ | −0.25 |
| Se-on-O antisite at −1 (cm⁻³) | 5.2×10¹⁵ | 1.3×10¹⁷ | 9.3×10¹⁷ | 3.6×10¹⁸ | 0.31 |
| O vacancy at 0 (cm⁻³) | 8.8×10¹⁴ | 4.5×10¹⁶ | 4.7×10¹⁷ | 2.3×10¹⁸ | 0.61 |
| Se vacancy at 0 (cm⁻³) | 2.9×10¹³ | 3.4×10¹⁵ | 6.0×10¹⁶ | 4.1×10¹⁷ | 0.74 |
| Ti-on-Mn antisite at +1 (cm⁻³) | 8.4×10¹² | 1.8×10¹⁵ | 4.2×10¹⁶ | 3.3×10¹⁷ | 0.78 |
| Mn vacancy at −2 (cm⁻³) | 1.1×10¹² | 1.8×10¹⁴ | 4.2×10¹⁵ | 3.7×10¹⁶ | 0.89 |
| Ti-on-Mn antisite at 0 (cm⁻³) | 1.2×10⁹ | 1.8×10¹² | 1.5×10¹⁴ | 2.7×10¹⁵ | 1.13 |
| Mn-on-Ti antisite at −1 (cm⁻³) | 3.7×10⁴ | 5.6×10⁸ | 1.9×10¹¹ | 9.8×10¹² | 1.55 |
| O vacancy at −1 (cm⁻³) | 1.2×10⁴ | 2.5×10⁸ | 1.0×10¹¹ | 5.7×10¹² | 1.59 |
| O-on-Se antisite at −1 (cm⁻³) | 6.1×10³ | 1.5×10⁸ | 6.6×10¹⁰ | 4.0×10¹² | 1.62 |
| Ti-on-Mn antisite at −1 (cm⁻³) | 2.2×10² | 1.2×10⁷ | 9.0×10⁹ | 7.7×10¹¹ | 1.75 |
| Mn vacancy at −3 (cm⁻³) | 3.5×10² | 1.0×10⁷ | 5.7×10⁹ | 4.4×10¹¹ | 1.76 |
| Se interstitial at 0 (cm⁻³) | 5.9×10¹ | 5.9×10⁶ | 5.9×10⁹ | 5.9×10¹¹ | 1.79 |
| O vacancy at +1 (cm⁻³) | under 1 | 9.8×10⁴ | 2.6×10⁸ | 4.8×10¹⁰ | 2.00 |
| Free holes (cm⁻³) | 5.2×10¹⁵ | 1.3×10¹⁷ | 9.0×10¹⁷ | 3.3×10¹⁸ |  |
| Free electrons (cm⁻³) | 1.0×10¹³ | 6.1×10¹⁴ | 8.0×10¹⁵ | 4.8×10¹⁶ |  |
| Fermi level after cooling to 300 K (eV) | 0.42 | 0.54 | 0.62 | 0.67 |  |
| Free holes after cooling (cm⁻³) | 6.9×10¹² | 6.3×10¹⁰ | 2.7×10⁹ | 3.7×10⁸ |  |
| Free electrons after cooling (cm⁻³) | 6.3×10⁹ | 6.8×10¹¹ | 1.6×10¹³ | 1.2×10¹⁴ |  |

The neutrality was solved again 300 times, with each formation energy drawn independently from its error bar. The middle 68% of those put the Fermi level at 600 K at 0.30 to 0.43 eV and the Se-on-O antisite at 0 at 5.7×10²¹ to 5.8×10²¹ cm⁻³, and after cooling gave 5.3×10¹⁰ to 7.3×10¹⁵ free holes and 5.9×10⁶ to 8.2×10¹¹ free electrons per cm³.

When O-poor, the Se-on-O antisite at 0 fills 99% of the sites equivalent to its own at 600 K, which is beyond the dilute limit, so the figures only show that such disorder is easy.

In cooling, each kind of defect keeps the number that it had when hot, and only its charge changes.

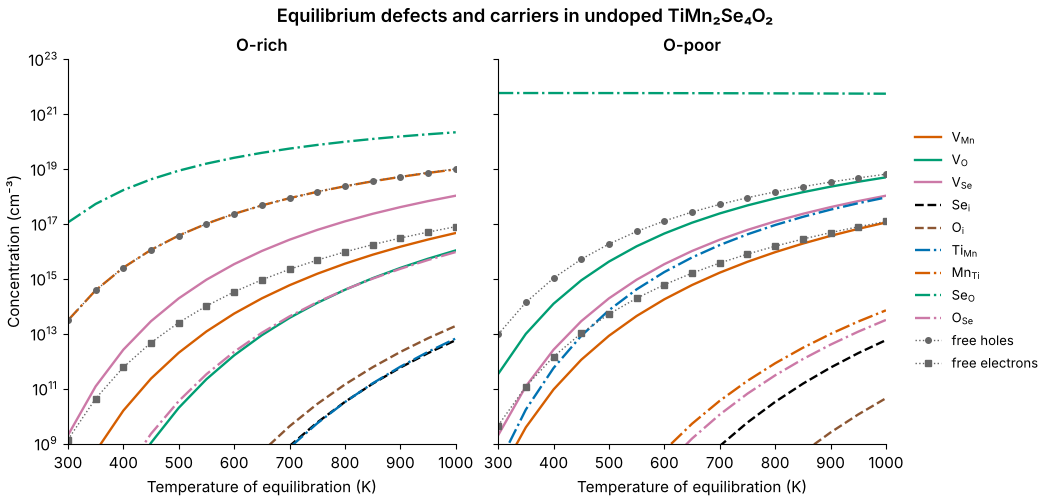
The concentrations of defects, summed over their charge states, and of carriers, if the crystal reaches equilibrium at each temperature. The formation energies and chemical potentials are those at 0 K. Two defects that compensate each other have nearly the same curve, so one can hide the other. What stays below the axis is left out.

#### With the masses of the whole bands

The calculation of the carriers' transport fitted the whole of its own r²SCAN+U bands, and gave density-of-states masses at 300 K of 2.43 for holes and 2.57 for electrons. Such masses change with the temperature, but held at those values they make 2(2πmkT/h²)^(3/2) at 600 K 2.7×10²⁰ and 2.9×10²⁰ cm⁻³. Solving the neutrality again with them shows how much the masses matter.

| Condition | Fermi level at 600 K (eV) | Free holes (cm⁻³) | Free electrons (cm⁻³) | Holes after cooling (cm⁻³) | Electrons after cooling (cm⁻³) |
|---|---|---|---|---|---|
| O-rich | 0.36 | 2.8×10¹⁷ | 1.2×10¹⁵ | 2.8×10¹⁷ | 6.8×10⁵ |
| O-poor | 0.39 | 1.5×10¹⁷ | 2.2×10¹⁵ | 1.3×10¹¹ | 1.5×10¹² |

Everything else here keeps the masses at the edges.

### Limits on doping

Doping moves the Fermi level towards a band, which makes the defects of opposite sign cheaper, and it stops where one of them costs nothing. Each limit is taken at the point of the chemical potentials' region that favours it most, which a linear programme finds, and which can lie between corners. For p-type doping that is Δμ = −4.84 eV for Ti, −2.70 eV for Mn, 0.12 eV for Se and −2.49 eV for O. For n-type doping that is Δμ = −4.84 eV for Ti, −2.70 eV for Mn, 0.12 eV for Se and −2.49 eV for O. No native donor forbids p-type doping under the best conditions: the first, the O vacancy at +2, would cost nothing only with the Fermi level 0.96 eV inside the band. Even under the best conditions for n-type doping, the Mn vacancy at −2 costs nothing once the Fermi level rises to 0.82 eV, which is 0.17 eV short of the conduction band. This says nothing of whether a suitable dopant exists.

### Limits

The supercell has 72 atoms. In 126 atoms the energy changed by +0.04 eV for the Mn-on-Ti antisite at −1, −0.03 eV for the Se-on-O antisite at 0 and −0.01 eV for the Se-on-O antisite at −1. Each kind was calculated on one site, from one start for each charge, except for the few that were started again, where the lowest corrected formation energy counts. Clusters and impurities are left out, so the commonest defect is only that among defects of single atoms. The crystal has covalent Se–Se bonds, so a defect of a whole bonded group, which wasn't tried, could be cheaper. In 4 of the states that count the energy had nearly stopped falling, but a force of over 0.1 eV/Å was left. The error bars cover the k-points, the charge correction and the unfinished relaxation, and leave out the cell's size, the functional and any lower minimum that no start found. The gap of 1.00 eV is that of r²SCAN+rVV10+U, against 1.56 eV in HSE06, and the free carriers and doping limits depend on it. Charges beyond those listed weren't tried. Semilocal DFT tends to bind holes on anions too weakly. Self-trapping wasn't tried. The filling of the shells with U wasn't controlled, so part of an energy's change with k may be a change of filling. Spin–orbit coupling is left out. The balance between an ion's charges, and so the levels and chemical potentials, depends on U. The ions' moments start with 2 Mn up and 2 Mn down in the cell of 18 atoms, an order taken from the study of its magnetism. A Hubbard term is added, with U − J = 1.9 eV on the d shell of Mn (fitted so that the shell has HSE06's moment in polymorph S24), in the crystal and in every phase that holds that element.

## Dopants and hydrogen in polymorph F1 of TiMn₂Se₄O₂

### The set-up

A dopant is useful if it takes a site as an ion of another charge, and leaves its spare electron or hole in a band. For each of the crystal's ions, the ion of one charge more or less that is nearest to it in tabulated radius, from a list of common dopants, was tried where one was near enough. Hydrogen, which gets into most crystals, was put between the sites.

The supercell of 72 atoms, the settings of VASP's r²SCAN+rVV10+U, the formation energy and the crystal's chemical potentials are those of the native point defects. There the perfect cell's energy was −969.4426 eV, and the band edges gave E_v = 3.887 eV and a gap of 1.00 eV.

### The dopants' chemical potentials

Each dopant is as rich as it can be without forming its pure element, or one of a few of its binaries with the crystal's elements. Unlike the crystal's own competing phases, these keep their calculated energies. Its other compounds weren't calculated, and any that form first would raise its formation energy, so these values favour dissolving it. The transition levels don't depend on that. A substitute was tried ionised and neutral, and with one more carrier if the neutral one kept its first, since two carriers together can be cheaper than one.

VASP's last line for each pure dopant is this, with the cell that it's for.

```
Al1     1 F= -.66687393E+01 E0= -.66677537E+01  d E =-.197128E-02
Ga4     1 F= -.44131874E+02 E0= -.44129737E+02  d E =-.427402E-02
Br4     1 F= -.52251281E+02 E0= -.52251281E+02  d E =-.799729E-36
Nb1     1 F= -.24539908E+02 E0= -.24535747E+02  d E =-.832239E-02
N8      1 F= -.71353963E+02 E0= -.71353963E+02  d E =-.110970E-37
F4      1 F= -.11426469E+02 E0= -.11426469E+02  d E =-.148604E-58
H2      1 F= -.68199768E+01 E0= -.68199768E+01  d E =-.303716E-40
```

So for each atom they have −6.6678 eV for Al, −11.0324 eV for Ga, −13.0628 eV for Br, −24.5357 eV for Nb, −8.9192 eV for N, −2.8566 eV for F and −3.4100 eV for H.

For the binaries it printed these.

```
Al4Se6      1 F= -.12156176E+03 E0= -.12156176E+03  d E =-.213166E-15
O6Al4       1 F= -.95180504E+02 E0= -.95180504E+02  d E =-.672310E-20
Ga4Se6      1 F= -.13598813E+03 E0= -.13598813E+03  d E =-.281521E-11
Ga2Se2      1 F= -.53071227E+02 E0= -.53071227E+02  d E =-.118671E-32
Ga4O6       1 F= -.99992751E+02 E0= -.99992751E+02  d E =-.271816E-30
Ti4Br16     1 F= -.28642662E+03 E0= -.28642662E+03  d E =-.492165E-31
Ti2Br6      1 F= -.11506394E+03 E0= -.11505015E+03  d E =-.275868E-01  mag=     2.0000
Mn1Br2      1 F= -.43844893E+02 E0= -.43844893E+02  d E =-.520523E-86  mag=     5.0000
Nb1Se2      1 F= -.55765661E+02 E0= -.55758874E+02  d E =-.135736E-01
Nb6Se8      1 F= -.27452469E+03 E0= -.27450923E+03  d E =-.309139E-01
Nb4O10      1 F= -.19434357E+03 E0= -.19434357E+03  d E =-.700068E-46
N1Ti1       1 F= -.25661883E+02 E0= -.25659439E+02  d E =-.488714E-02
Ti4N2       1 F= -.77687989E+02 E0= -.77682599E+02  d E =-.107790E-01
Mn1N1       1 F= -.23658469E+02 E0= -.23657174E+02  d E =-.258951E-02  mag=     3.9469
Mn3N2       1 F= -.60541776E+02 E0= -.60541528E+02  d E =-.495193E-03  mag=    11.3858
F8Ti2       1 F= -.83957070E+02 E0= -.83957070E+02  d E =-.260260E-13
Ti1F3       1 F= -.35606036E+02 E0= -.35599141E+02  d E =-.137911E-01  mag=     1.0000
Mn4F16      1 F= -.14850018E+03 E0= -.14850018E+03  d E =-.616708E-24  mag=    11.9998
Mn2F6       1 F= -.66984762E+02 E0= -.66984762E+02  d E =-.453568E-11  mag=     8.0000
F4Mn2       1 F= -.56963212E+02 E0= -.56963212E+02  d E =-.861466E-13  mag=    10.0000
Ti1H2       1 F= -.21200422E+02 E0= -.21198103E+02  d E =-.463830E-02
Ti2H2       1 F= -.33947410E+02 E0= -.33943378E+02  d E =-.806403E-02
H8Se4       1 F= -.84028982E+02 E0= -.84028982E+02  d E =-.129663E-17
H8O4        1 F= -.62948290E+02 E0= -.62948290E+02  d E =-.252771E-42
```

A binary D_m X_n with a formation energy ΔH from the pure elements allows at most Δμ(D) = (ΔH − n Δμ(X))/m.

| Binary | ΔH (eV for its formula) | Most Δμ of the dopant, O-rich (eV) | Most Δμ of the dopant, O-poor (eV) |
|---|---|---|---|
| Al₂Se₃ | −4.97 | −2.67 | −2.67 |
| Al₂O₃ | −17.23 | −4.87 | −4.08 |
| Ga₂Se₃ | −3.45 | −1.91 | −1.91 |
| GaSe | −1.34 | −1.47 | −1.47 |
| Ga₂O₃ | −10.90 | −1.71 | −0.92 |
| TiBr₄ | −6.66 | −0.45 | −0.72 |
| TiBr₃ | −5.64 | −0.27 | −0.62 |
| MnBr₂ | −4.82 | −1.06 | −1.06 |
| NbSe₂ | −2.91 | −3.15 | −3.15 |
| Nb₃Se₄ | −7.01 | −2.50 | −2.50 |
| Nb₂O₅ | −19.72 | −3.63 | −2.31 |
| TiN | −4.04 | 0.80 | −0.26 |
| Ti₂N | −4.53 | 5.16 | 3.04 |
| MnN | −1.83 | 0.86 | 0.86 |
| Mn₃N₂ | −3.99 | 2.05 | 2.05 |
| TiF₄ | −17.86 | −3.25 | −3.52 |
| TiF₃ | −14.33 | −3.16 | −3.52 |
| MnF₄ | −12.80 | −2.52 | −2.52 |
| MnF₃ | −12.02 | −3.11 | −3.11 |
| MnF₂ | −9.87 | −3.58 | −3.58 |
| TiH₂ | −1.68 | 1.58 | 1.05 |
| TiH | −0.87 | 3.98 | 2.92 |
| H₂Se | −0.03 | −0.08 | −0.08 |
| H₂O | −3.24 | −0.37 | −0.11 |

The lowest limit counts, and the pure element's is 0.

| Dopant | Δμ, O-rich (eV) | Δμ, O-poor (eV) |
|---|---|---|
| Al | −4.87, by Al₂O₃ | −4.08, by Al₂O₃ |
| Ga | −1.91, by Ga₂Se₃ | −1.91, by Ga₂Se₃ |
| Br | −1.06, by MnBr₂ | −1.06, by MnBr₂ |
| Nb | −3.63, by Nb₂O₅ | −3.15, by NbSe₂ |
| N | 0.00, by N | −0.26, by TiN |
| F | −3.58, by MnF₂ | −3.58, by MnF₂ |
| H | −0.37, by H₂O | −0.11, by H₂O |

### Choosing each dopant's site

Each was first relaxed on every distinct site, neutral, in the potential PET-MAD, which returned these energies in eV. A star marks a relaxation that hadn't ended. An element's distinct sites are numbered, and so are the voids between the atoms, the widest first.

| Dopant | Sites |
|---|---|
| Al-on-Mn substitute | Mn1 −498.353; Mn2 −496.892 |
| Ga-on-Ti substitute | Ti1 −494.274 |
| Br-on-Se substitute | Se1 −499.860; Se2 −498.986; Se3 −499.263; Se4 −499.118 |
| Nb-on-Ti substitute | Ti1 −503.394 |
| N-on-O substitute | O1 −502.027; O2 −501.224 |
| F-on-O substitute | O1 −498.360; O2 −498.440 |
| H interstitial | void 1 −504.504; void 2 −504.931; void 3 −504.508; void 4 −504.512; void 5 −504.515; void 6 −504.550; void 7 −504.640; void 8 −504.951 |

Together these 20 relaxations took 2 min of wall time on 60 CPU cores.

### The dopants, one by one

Each cell's orbitals, correction and error bar are found as for the native defects.

#### The Al-on-Mn substitute, on site Mn1

##### Charge +1

VASP printed this energy after each step of the relaxation, in eV, and then these last iterations.

```
   1 F= -.96698178E+03 E0= -.96698178E+03  d E =-.142033E-22  mag=    -4.9996
   2 F= -.96751062E+03 E0= -.96751062E+03  d E =-.967511E+03  mag=    -5.0000
   3 F= -.96757316E+03 E0= -.96757316E+03  d E =-.967573E+03  mag=    -5.0000
   4 F= -.96759019E+03 E0= -.96759019E+03  d E =-.967590E+03  mag=    -5.0000
   5 F= -.96759541E+03 E0= -.96759541E+03  d E =-.967595E+03  mag=    -5.0000
   6 F= -.96759239E+03 E0= -.96759239E+03  d E =-.967592E+03  mag=    -5.0000
   7 F= -.96760077E+03 E0= -.96760077E+03  d E =-.967601E+03  mag=    -5.0000
   8 F= -.96759833E+03 E0= -.96759833E+03  d E =-.967598E+03  mag=    -5.0000
   9 F= -.96760120E+03 E0= -.96760120E+03  d E =-.967601E+03  mag=    -5.0000
  10 F= -.96759628E+03 E0= -.96759628E+03  d E =-.967596E+03  mag=    -5.0000
  11 F= -.96760509E+03 E0= -.96760509E+03  d E =-.967605E+03  mag=    -5.0000
  12 F= -.96760294E+03 E0= -.96760294E+03  d E =-.967603E+03  mag=    -5.0000
  13 F= -.96760482E+03 E0= -.96760482E+03  d E =-.967605E+03  mag=    -5.0000
  14 F= -.96759193E+03 E0= -.96759193E+03  d E =-.967592E+03  mag=    -5.0000
   1 F= -.96759195E+03 E0= -.96759195E+03  d E =-.335021E-65  mag=    -5.0000

       N       E                     dE             d eps       ncg     rms          rms(c)
DAV:   1    -0.967591945837E+03   -0.96759E+03   -0.49213E-05   744   0.396E-02    0.146E-02
DAV:   2    -0.967591949538E+03   -0.37007E-05   -0.74369E-05   720   0.174E-02    0.187E-02
DAV:   3    -0.967591948854E+03    0.68446E-06   -0.12754E-05   720   0.774E-03    0.156E-02
DAV:   4    -0.967591948542E+03    0.31205E-06   -0.23554E-06   720   0.348E-03
   1 F= -.96759195E+03 E0= -.96759195E+03  d E =-.335021E-65  mag=    -5.0000

  free  energy   TOTEN  =      -967.59194854 eV
  energy  without entropy=     -967.59194854  energy(sigma->0) =     -967.59194854
```

It has 2 holes more than the nominal charges would give. It started from the neutral state's atoms. In 15 steps F fell by 0.61 eV, E0 ended at −967.5919 eV, and the largest force ended at 0.122 eV/Å. The cell's moment is −5.00 μB, against 0.00 without the defect. The relaxation and the second sampling of k took 39 min of wall time on 16 CPU cores.

Its atoms are O 1 to 16, Al 17, Ti 18 to 25, Mn 26 to 40 and Se 41 to 72. These are the relaxed atoms nearest to the defect, and any others that moved far, with the moments that VASP found in their spheres.

| Atom | From the defect (Å) | Offset x, y, z (Å) | Moved (Å) | Moment (μB) |
|---|---|---|---|---|
| Al17 (the defect's) | 0.00 | 0.00 0.00 0.00 | 0.23 | −0.01 |
| O14 | 1.77 | 0.82 0.97 1.23 | 0.38 | −0.02 |
| O1 | 1.77 | −1.08 −1.27 0.59 | 0.12 | −0.01 |
| Se67 | 2.44 | −1.34 1.49 −1.40 | 0.08 | −0.01 |
| Se44 | 2.49 | 1.08 −0.96 −2.03 | 0.19 | 0.01 |
| O4 | 3.24 | 3.09 −0.67 0.72 | 0.07 | 0.00 |
| Mn40 | 3.29 | −0.39 2.57 2.02 | 0.08 | −4.53 |
| Ti24 | 3.30 | 2.66 0.66 1.84 | 0.13 | −0.03 |
| Mn28 | 3.34 | −0.42 −2.57 2.09 | 0.05 | −4.53 |
| Se41 | 3.37 | −2.56 −0.42 −2.14 | 0.03 | 0.00 |
| Ti19 | 3.43 | −2.89 −1.85 0.15 | 0.02 | 0.03 |
| Se71 | 3.69 | 2.37 2.38 −1.54 | 0.08 | 0.02 |
| Se48 | 3.86 | 1.19 −1.07 3.52 | 0.03 | 0.00 |
| O15 | 3.98 | −3.17 1.99 1.36 | 0.04 | −0.01 |

VASP's levels round the last filled one were these, in eV.

```
 spin component 1
 k-point     1 :       0.2300    0.2280    0.2500
  band No.  band energies     occupation
    275       3.3530      1.00000
    276       3.3711      1.00000
    277       3.5813      1.00000
    278       3.6775      1.00000
    279       3.7857      1.00000
    280       3.8289      1.00000
    281       4.9384      0.00000
    282       5.0181      0.00000
    283       5.0691      0.00000
    284       5.0991      0.00000
    285       5.1253      0.00000
    286       5.1567      0.00000
 spin component 2
 k-point     1 :       0.2300    0.2280    0.2500
  band No.  band energies     occupation
    280       3.3623      1.00000
    281       3.5245      1.00000
    282       3.6091      1.00000
    283       3.6835      1.00000
    284       3.7308      1.00000
    285       3.7729      1.00000
    286       4.9083      0.00000
    287       5.0202      0.00000
    288       5.0465      0.00000
    289       5.1403      0.00000
    290       5.1654      0.00000
    291       5.1758      0.00000
```

The mean potential at the atoms differs from the perfect cell's so that +0.018 eV is added to each, and the perfect cell's highest filled level, 3.838 eV, is taken away. The shares are from VASP's projections on the atoms.

| Spin | Band | Level (eV) | Filling | Atoms spanned | Largest shares |
|---|---|---|---|---|---|
| up | 280 | 0.01 | 1.00 | 22.8 | Se63 10%, Se71 7%, Se60 7% |
| up | 281 | 1.12 | 0.00 | 10.2 | Ti19 14%, Ti20 13%, Ti25 13% |
| down | 285 | −0.05 | 1.00 | 19.5 | Se53 12%, Se42 10%, Mn27 9% |
| down | 286 | 1.09 | 0.00 | 13.2 | Ti19 13%, Ti25 11%, Ti20 11% |

VASP's potentials at the atoms were these, in eV.

```
       1 -75.6076       2 -75.2453       3 -75.5501       4 -75.5388       5 -75.2599
       6 -75.2836       7 -75.4542       8 -75.4769       9 -75.2774      10 -75.2671
      11 -75.4196      12 -75.5614      13 -75.2540      14 -75.5573      15 -75.4496
      16 -75.4556      17 -79.6775      18 -58.9515      19 -59.1350      20 -58.9805
      21 -58.9223      22 -58.9774      23 -58.9200      24 -59.1059      25 -58.9617
      26 -75.8951      27 -75.8429      28 -75.9537      29 -75.8818      30 -75.8848
      31 -75.8792      32 -75.8599      33 -75.8663      34 -75.8996      35 -75.9571
      36 -75.8232      37 -75.8774      38 -75.9514      39 -75.9534      40 -76.0099
      41 -58.9452      42 -58.7406      43 -58.7998      44 -59.1117      45 -58.5302
      46 -58.8228      47 -58.5918      48 -58.7775      49 -58.8304      50 -58.7727
      51 -58.7621      52 -58.7797      53 -58.5018      54 -58.8247      55 -58.5773
      56 -58.7931      57 -58.7685      58 -58.7416      59 -58.8310      60 -58.7515
      61 -58.5780      62 -58.8077      63 -58.6427      64 -58.8076      65 -58.8389
      66 -58.7878      67 -59.1114      68 -58.7804      69 -58.4834      70 -58.7969
      71 -58.5187      72 -58.8112
```

The point-charge model gives +0.128 eV for the images. Beyond 5.37 Å the 36 far atoms' potentials differ from the model's by +0.023 V, with a scatter of 0.027 V. So E_corr = 0.128 − (+1)(0.023) = +0.105 eV.

E_defect − E_perfect = −967.5919 − (−969.4426) = 1.851 eV.

With the second sampling of k the same atoms gave this.

```
   1 F= -.96781436E+03 E0= -.96781436E+03  d E =-.124806E-38  mag=    -5.0000
```

There the difference is −967.8144 − (−969.6592) = 1.845 eV. The error bar is √(0.006² + 0.027² + 0.019²), which is rounded to 0.04 eV.

Against the pure elements, with E_F = 0, E_f = 1.851 + (0.105) + (−12.903) − (−6.668) + (+1)(3.887) = −0.39 ± 0.04 eV. It becomes −0.39 + (−2.70) − (−4.87) = 1.78 eV when O-rich and −0.39 + (−2.70) − (−4.08) = 0.99 eV when O-poor.

##### Charge 0

VASP printed this energy after each step of the relaxation, in eV, and then these last iterations.

```
   1 F= -.96015636E+03 E0= -.96015604E+03  d E =-.633995E-03  mag=    -4.0000
   1 F= -.96187374E+03 E0= -.96187374E+03  d E =-.961874E+03  mag=    -4.0001
   2 F= -.96243178E+03 E0= -.96243178E+03  d E =-.962432E+03  mag=    -3.9997
   3 F= -.96261664E+03 E0= -.96261664E+03  d E =-.962617E+03  mag=    -4.0000
   4 F= -.96275238E+03 E0= -.96275238E+03  d E =-.962752E+03  mag=    -4.0000
   5 F= -.96277512E+03 E0= -.96277512E+03  d E =-.962775E+03  mag=    -3.9998
   6 F= -.96279406E+03 E0= -.96279406E+03  d E =-.962794E+03  mag=    -4.0001
   7 F= -.96279978E+03 E0= -.96279978E+03  d E =-.962800E+03  mag=    -3.9998
   8 F= -.96280809E+03 E0= -.96280809E+03  d E =-.962808E+03  mag=    -4.0001
   9 F= -.96280537E+03 E0= -.96280537E+03  d E =-.962805E+03  mag=    -4.0000
  10 F= -.96281221E+03 E0= -.96281221E+03  d E =-.962812E+03  mag=    -4.0000
  11 F= -.96281123E+03 E0= -.96281123E+03  d E =-.962811E+03  mag=    -4.0000
  12 F= -.96281332E+03 E0= -.96281332E+03  d E =-.962813E+03  mag=    -3.9999
  13 F= -.96281148E+03 E0= -.96281148E+03  d E =-.962811E+03  mag=    -3.9999
  14 F= -.96281367E+03 E0= -.96281367E+03  d E =-.962814E+03  mag=    -3.9999
  15 F= -.96281095E+03 E0= -.96281095E+03  d E =-.962811E+03  mag=    -4.0000
   1 F= -.96281414E+03 E0= -.96281414E+03  d E =-.804092E-20  mag=    -4.0000

       N       E                     dE             d eps       ncg     rms          rms(c)
...
DAV:   4    -0.962806110368E+03    0.11699E+00   -0.45060E-01  1648   0.277E+00    0.890E-01
DAV:   5    -0.962817949443E+03   -0.11839E-01   -0.15603E-01  1312   0.945E-01    0.858E-01
DAV:   6    -0.962815949898E+03    0.19995E-02   -0.10394E-02  1608   0.262E-01    0.664E-01
DAV:   7    -0.962814218377E+03    0.17315E-02   -0.13307E-02  1504   0.287E-01    0.378E-01
DAV:   8    -0.962814231413E+03   -0.13036E-04   -0.39984E-03  1320   0.164E-01    0.236E-01
DAV:   9    -0.962814138712E+03    0.92701E-04   -0.28544E-04   728   0.790E-02
   1 F= -.96281414E+03 E0= -.96281414E+03  d E =-.804092E-20  mag=    -4.0000

  free  energy   TOTEN  =      -962.81413871 eV
  energy  without entropy=     -962.81413871  energy(sigma->0) =     -962.81413871
```

It has 1 hole more than the nominal charges would give. It started from PET-MAD's structure, with the bonds round one or two ions bent to hold the extra charge, slightly shaken. In 17 steps F fell by 2.66 eV, E0 ended at −962.8141 eV, and the largest force ended at 0.069 eV/Å. The cell's moment is −4.00 μB, against 0.00 without the defect. The relaxation and the second sampling of k took 41 min of wall time on 16 CPU cores.

Its atoms are O 1 to 16, Al 17, Ti 18 to 25, Mn 26 to 40 and Se 41 to 72. These are the relaxed atoms nearest to the defect, and any others that moved far, with the moments that VASP found in their spheres.

| Atom | From the defect (Å) | Offset x, y, z (Å) | Moved (Å) | Moment (μB) |
|---|---|---|---|---|
| Al17 (the defect's) | 0.00 | 0.00 0.00 0.00 | 0.26 | −0.01 |
| O1 | 1.77 | −1.04 −1.31 0.59 | 0.15 | −0.01 |
| O14 | 1.78 | 0.86 0.90 1.27 | 0.38 | −0.01 |
| Se67 | 2.40 | −1.26 1.61 −1.26 | 0.21 | 0.23 |
| Se44 | 2.50 | 1.09 −1.01 −2.01 | 0.19 | 0.01 |
| Mn40 | 3.22 | −0.35 2.51 1.99 | 0.12 | −4.53 |
| O4 | 3.30 | 3.13 −0.72 0.76 | 0.07 | 0.00 |
| Ti24 | 3.34 | 2.69 0.59 1.88 | 0.12 | −0.03 |
| Mn28 | 3.36 | −0.41 −2.61 2.08 | 0.06 | −4.53 |
| Ti19 | 3.40 | −2.85 −1.86 0.08 | 0.12 | 0.06 |
| Se41 | 3.43 | −2.55 −0.64 −2.20 | 0.21 | 0.24 |
| Se71 | 3.68 | 2.43 2.32 −1.52 | 0.08 | 0.02 |
| Se48 | 3.93 | 1.21 −1.14 3.56 | 0.04 | 0.00 |
| O15 | 3.95 | −3.12 1.98 1.42 | 0.10 | −0.01 |

VASP's levels round the last filled one were these, in eV.

```
 spin component 1
 k-point     1 :       0.2300    0.2280    0.2500
  band No.  band energies     occupation
    276       3.3735      1.00000
    277       3.5706      1.00000
    278       3.6634      1.00000
    279       3.7526      1.00000
    280       3.8080      1.00000
    281       4.2904      1.00000
    282       4.9325      0.00000
    283       5.0278      0.00000
    284       5.0617      0.00000
    285       5.0871      0.00000
    286       5.1396      0.00000
    287       5.1728      0.00000
 spin component 2
 k-point     1 :       0.2300    0.2280    0.2500
  band No.  band energies     occupation
    280       3.3662      1.00000
    281       3.5169      1.00000
    282       3.6157      1.00000
    283       3.6955      1.00000
    284       3.7307      1.00000
    285       3.7841      1.00000
    286       4.8931      0.00000
    287       4.9915      0.00000
    288       5.0499      0.00000
    289       5.0710      0.00000
    290       5.1271      0.00000
    291       5.1710      0.00000
```

The mean potential at the atoms differs from the perfect cell's so that +0.002 eV is added to each, and the perfect cell's highest filled level, 3.838 eV, is taken away. The shares are from VASP's projections on the atoms.

| Spin | Band | Level (eV) | Filling | Atoms spanned | Largest shares |
|---|---|---|---|---|---|
| up | 281 | 0.45 | 1.00 | 5.8 | Se41 29%, Se67 28%, Ti19 6% |
| up | 282 | 1.10 | 0.00 | 10.2 | Ti25 14%, Ti20 13%, Ti19 12% |
| down | 285 | −0.05 | 1.00 | 16.8 | Mn39 15%, Se41 10%, Se69 9% |
| down | 286 | 1.06 | 0.00 | 14.4 | Ti19 13%, Ti20 10%, Ti23 10% |

E_defect − E_perfect = −962.8141 − (−969.4426) = 6.628 eV.

With the second sampling of k the same atoms gave this.

```
   1 F= -.96304094E+03 E0= -.96304094E+03  d E =-.116935E-12  mag=    -3.9995
```

There the difference is −963.0409 − (−969.6592) = 6.618 eV. The error bar is √(0.010² + 0.003²), which is rounded to 0.01 eV.

Against the pure elements, with E_F = 0, E_f = 6.628 + (−12.903) − (−6.668) = 0.39 ± 0.01 eV. It becomes 0.39 + (−2.70) − (−4.87) = 2.57 eV when O-rich and 0.39 + (−2.70) − (−4.08) = 1.78 eV when O-poor.

##### Charge −1

VASP printed this energy after each step of the relaxation, in eV, and then these last iterations.

```
   1 F= -.95631322E+03 E0= -.95631321E+03  d E =-.265576E-05  mag=    -5.0009
   1 F= -.95725030E+03 E0= -.95725030E+03  d E =-.957250E+03  mag=    -5.0001
   2 F= -.95768213E+03 E0= -.95768212E+03  d E =-.957682E+03  mag=    -4.9998
   3 F= -.95783354E+03 E0= -.95783354E+03  d E =-.957834E+03  mag=    -5.0001
   4 F= -.95789384E+03 E0= -.95789384E+03  d E =-.957894E+03  mag=    -4.9999
   5 F= -.95792377E+03 E0= -.95792375E+03  d E =-.957924E+03  mag=    -4.9999
   6 F= -.95794170E+03 E0= -.95794168E+03  d E =-.957942E+03  mag=    -4.9999
   7 F= -.95795173E+03 E0= -.95795171E+03  d E =-.957952E+03  mag=    -5.0000
   8 F= -.95797242E+03 E0= -.95797242E+03  d E =-.957972E+03  mag=    -5.0000
   9 F= -.95775832E+03 E0= -.95775832E+03  d E =-.957758E+03  mag=    -5.0001
  10 F= -.95803955E+03 E0= -.95803955E+03  d E =-.958040E+03  mag=    -5.0000
  11 F= -.95801126E+03 E0= -.95801126E+03  d E =-.958011E+03  mag=    -5.0001
  12 F= -.95807360E+03 E0= -.95807360E+03  d E =-.958074E+03  mag=    -5.0000
  13 F= -.95809305E+03 E0= -.95809305E+03  d E =-.958093E+03  mag=    -5.0000
  14 F= -.95810640E+03 E0= -.95810640E+03  d E =-.958106E+03  mag=    -5.0000
  15 F= -.95811473E+03 E0= -.95811473E+03  d E =-.958115E+03  mag=    -5.0000
  16 F= -.95812560E+03 E0= -.95812560E+03  d E =-.958126E+03  mag=    -5.0000
  17 F= -.95814068E+03 E0= -.95814068E+03  d E =-.958141E+03  mag=    -5.0000
  18 F= -.95815906E+03 E0= -.95815906E+03  d E =-.958159E+03  mag=    -5.0000
  19 F= -.95818319E+03 E0= -.95818319E+03  d E =-.958183E+03  mag=    -5.0000
  20 F= -.95820880E+03 E0= -.95820880E+03  d E =-.958209E+03  mag=    -5.0000
  21 F= -.95818390E+03 E0= -.95818390E+03  d E =-.958184E+03  mag=    -5.0000
  22 F= -.95822948E+03 E0= -.95822948E+03  d E =-.958229E+03  mag=    -5.0000
  23 F= -.95823504E+03 E0= -.95823504E+03  d E =-.958235E+03  mag=    -5.0000
  24 F= -.95823874E+03 E0= -.95823874E+03  d E =-.958239E+03  mag=    -5.0000
   1 F= -.95824090E+03 E0= -.95824090E+03  d E =-.155266E-19  mag=    -5.0000

       N       E                     dE             d eps       ncg     rms          rms(c)
...
DAV:   5    -0.958246332924E+03   -0.22036E-02   -0.98512E-02  1376   0.803E-01    0.893E-01
DAV:   6    -0.958242120905E+03    0.42120E-02   -0.25470E-02  1640   0.396E-01    0.548E-01
DAV:   7    -0.958241223405E+03    0.89750E-03   -0.12783E-02  1616   0.319E-01    0.351E-01
DAV:   8    -0.958240993323E+03    0.23008E-03   -0.25186E-03  1360   0.149E-01    0.241E-01
DAV:   9    -0.958240777170E+03    0.21615E-03   -0.24025E-03  1672   0.136E-01    0.114E-01
DAV:  10    -0.958240895247E+03   -0.11808E-03   -0.13566E-03  1096   0.800E-02
   1 F= -.95824090E+03 E0= -.95824090E+03  d E =-.155266E-19  mag=    -5.0000

  free  energy   TOTEN  =      -958.24089525 eV
  energy  without entropy=     -958.24089525  energy(sigma->0) =     -958.24089525
```

At this charge every ion could keep its nominal one. It started from the perfect crystal's positions, slightly shaken. In 26 steps F fell by 1.93 eV, E0 ended at −958.2409 eV, and the largest force ended at 0.068 eV/Å. The cell's moment is −5.00 μB, against 0.00 without the defect. The relaxation and the second sampling of k took 56 min of wall time on 16 CPU cores.

Its atoms are O 1 to 16, Al 17, Ti 18 to 25, Mn 26 to 40 and Se 41 to 72. These are the relaxed atoms nearest to the defect, and any others that moved far, with the moments that VASP found in their spheres.

| Atom | From the defect (Å) | Offset x, y, z (Å) | Moved (Å) | Moment (μB) |
|---|---|---|---|---|
| Al17 (the defect's) | 0.00 | 0.00 0.00 0.00 | 0.25 | −0.01 |
| O14 | 1.78 | 0.79 0.93 1.30 | 0.46 | −0.02 |
| O1 | 1.79 | −1.11 −1.22 0.70 | 0.14 | −0.01 |
| Se44 | 2.38 | 0.95 −0.89 −1.99 | 0.20 | 0.01 |
| Se67 | 2.47 | −1.42 1.56 −1.29 | 0.05 | −0.01 |
| Mn40 | 3.32 | −0.41 2.46 2.18 | 0.19 | −4.53 |
| Ti24 | 3.34 | 2.61 0.64 1.98 | 0.16 | −0.03 |
| O4 | 3.35 | 3.16 −0.64 0.90 | 0.14 | 0.00 |
| Se41 | 3.35 | −2.66 −0.34 −2.02 | 0.09 | 0.00 |
| Mn28 | 3.36 | −0.39 −2.50 2.21 | 0.05 | −4.52 |
| Ti19 | 3.43 | −2.90 −1.81 0.26 | 0.04 | 0.02 |
| Se71 | 3.68 | 2.40 2.40 −1.43 | 0.08 | 0.01 |
| O13 | 3.97 | −1.07 3.75 0.75 | 0.13 | 0.00 |
| O15 | 4.00 | −3.14 1.96 1.52 | 0.10 | −0.01 |
| Se47 | 4.14 | 2.45 −3.26 −0.72 | 0.78 | 0.02 |
| Ti18 | 5.37 | 2.78 −4.25 1.75 | 0.35 | −0.03 |
| O11 | 5.58 | 4.33 −3.10 1.67 | 0.45 | −0.02 |
| Mn26 | 5.99 | 2.55 −4.44 −3.11 | 0.37 | 4.48 |

VASP's levels round the last filled one were these, in eV.

```
 spin component 1
 k-point     1 :       0.2300    0.2280    0.2500
  band No.  band energies     occupation
    276       3.3681      1.00000
    277       3.5647      1.00000
    278       3.6233      1.00000
    279       3.7502      1.00000
    280       3.8242      1.00000
    281       4.0880      1.00000
    282       4.9367      0.00000
    283       4.9930      0.00000
    284       5.0690      0.00000
    285       5.0957      0.00000
    286       5.1369      0.00000
    287       5.1972      0.00000
 spin component 2
 k-point     1 :       0.2300    0.2280    0.2500
  band No.  band energies     occupation
    281       3.5593      1.00000
    282       3.6401      1.00000
    283       3.6945      1.00000
    284       3.7328      1.00000
    285       3.7905      1.00000
    286       4.0535      1.00000
    287       4.9253      0.00000
    288       4.9895      0.00000
    289       5.0785      0.00000
    290       5.1503      0.00000
    291       5.1826      0.00000
    292       5.2344      0.00000
```

The mean potential at the atoms differs from the perfect cell's so that −0.018 eV is added to each, and the perfect cell's highest filled level, 3.838 eV, is taken away. The shares are from VASP's projections on the atoms.

| Spin | Band | Level (eV) | Filling | Atoms spanned | Largest shares |
|---|---|---|---|---|---|
| up | 281 | 0.23 | 1.00 | 6.7 | Se44 26%, Se47 26%, Ti18 7% |
| up | 282 | 1.08 | 0.00 | 5.9 | Ti19 28%, Ti22 26%, Ti21 12% |
| down | 286 | 0.20 | 1.00 | 7.1 | Se44 27%, Se47 22%, Ti18 8% |
| down | 287 | 1.07 | 0.00 | 6.9 | Ti19 25%, Ti22 19%, Ti20 16% |

VASP's potentials at the atoms were these, in eV.

```
       1 -75.6269       2 -75.0225       3 -75.6237       4 -75.5391       5 -75.3005
       6 -75.3372       7 -75.4637       8 -75.4710       9 -74.9527      10 -75.2898
      11 -75.4029      12 -75.5960      13 -75.3137      14 -75.5254      15 -75.4704
      16 -75.5198      17 -79.5036      18 -58.8408      19 -59.1898      20 -59.0210
      21 -58.9592      22 -59.0296      23 -58.7247      24 -59.0569      25 -58.8082
      26 -76.0605      27 -75.9175      28 -76.0063      29 -75.8651      30 -75.9462
      31 -75.9571      32 -75.8969      33 -75.8351      34 -75.9604      35 -75.9301
      36 -75.6336      37 -75.9222      38 -75.7670      39 -75.7512      40 -76.0858
      41 -58.9432      42 -58.8541      43 -58.7984      44 -57.5525      45 -58.5985
      46 -58.7996      47 -57.5358      48 -58.7354      49 -58.8466      50 -58.8383
      51 -58.8797      52 -58.7820      53 -58.5993      54 -58.7675      55 -58.6148
      56 -58.6773      57 -58.7812      58 -58.6534      59 -58.7864      60 -58.8468
      61 -58.6008      62 -58.8490      63 -58.7231      64 -58.8005      65 -58.8570
      66 -58.8247      67 -59.0743      68 -58.8454      69 -58.3890      70 -58.9053
      71 -58.5624      72 -58.8641
```

The point-charge model gives +0.128 eV for the images. Beyond 5.37 Å the 36 far atoms' potentials differ from the model's by −0.043 V, with a scatter of 0.100 V. So E_corr = 0.128 − (−1)(−0.043) = +0.085 eV.

E_defect − E_perfect = −958.2409 − (−969.4426) = 11.202 eV.

With the second sampling of k the same atoms gave this.

```
   1 F= -.95839268E+03 E0= -.95839268E+03  d E =-.237636E-16  mag=    -5.0000
```

There the difference is −958.3927 − (−969.6592) = 11.266 eV. The error bar is √(0.065² + 0.100² + 0.003²), which is rounded to 0.12 eV.

Against the pure elements, with E_F = 0, E_f = 11.202 + (0.085) + (−12.903) − (−6.668) + (−1)(3.887) = 1.16 ± 0.12 eV. It becomes 1.16 + (−2.70) − (−4.87) = 3.34 eV when O-rich and 1.16 + (−2.70) − (−4.08) = 2.55 eV when O-poor.

##### Its transition levels

Its lowest states cross where E_F = (1.16 − (−0.39))/2 = 0.78 eV, from +1 to −1.

#### The Ga-on-Ti substitute, on site Ti1

##### Charge 0

VASP printed this energy after each step of the relaxation, in eV, and then these last iterations.

```
   1 F= -.96262214E+03 E0= -.96261768E+03  d E =-.893722E-02  mag=    -0.5087
   1 F= -.96334418E+03 E0= -.96333990E+03  d E =-.963344E+03  mag=    -0.5354
   2 F= -.96359511E+03 E0= -.96359414E+03  d E =-.963595E+03  mag=    -0.9386
   3 F= -.96369924E+03 E0= -.96369923E+03  d E =-.963699E+03  mag=    -0.9983
   4 F= -.96374237E+03 E0= -.96374237E+03  d E =-.963742E+03  mag=    -0.9996
   5 F= -.96376847E+03 E0= -.96376847E+03  d E =-.963768E+03  mag=    -1.0021
   6 F= -.96378473E+03 E0= -.96378473E+03  d E =-.963785E+03  mag=    -1.0026
   7 F= -.96379239E+03 E0= -.96379239E+03  d E =-.963792E+03  mag=    -0.9995
   8 F= -.96379554E+03 E0= -.96379554E+03  d E =-.963796E+03  mag=    -1.0019
   9 F= -.96379758E+03 E0= -.96379758E+03  d E =-.963798E+03  mag=    -0.9985
  10 F= -.96379980E+03 E0= -.96379979E+03  d E =-.963800E+03  mag=    -0.9997
  11 F= -.96380324E+03 E0= -.96380324E+03  d E =-.963803E+03  mag=    -1.0008
  12 F= -.96380267E+03 E0= -.96380267E+03  d E =-.963803E+03  mag=    -1.0010
  13 F= -.96380417E+03 E0= -.96380417E+03  d E =-.963804E+03  mag=    -0.9998
  14 F= -.96378738E+03 E0= -.96378738E+03  d E =-.963787E+03  mag=    -0.9978
  15 F= -.96380533E+03 E0= -.96380533E+03  d E =-.963805E+03  mag=    -1.0001
  16 F= -.96380456E+03 E0= -.96380456E+03  d E =-.963805E+03  mag=    -1.0002
  17 F= -.96380720E+03 E0= -.96380720E+03  d E =-.963807E+03  mag=    -0.9997
  18 F= -.96380504E+03 E0= -.96380504E+03  d E =-.963805E+03  mag=    -0.9999
   1 F= -.96380665E+03 E0= -.96380665E+03  d E =-.921778E-06  mag=    -1.0000

       N       E                     dE             d eps       ncg     rms          rms(c)
...
DAV:   4    -0.963803408694E+03    0.59045E-01   -0.20470E-01  1568   0.190E+00    0.691E-01
DAV:   5    -0.963807574908E+03   -0.41662E-02   -0.73008E-02  1352   0.705E-01    0.596E-01
DAV:   6    -0.963806717860E+03    0.85705E-03   -0.77277E-03  1656   0.241E-01    0.420E-01
DAV:   7    -0.963806423709E+03    0.29415E-03   -0.44329E-03  1448   0.162E-01    0.278E-01
DAV:   8    -0.963806611066E+03   -0.18736E-03   -0.13766E-03  1232   0.101E-01    0.157E-01
DAV:   9    -0.963806651771E+03   -0.40706E-04   -0.22715E-04   720   0.591E-02
   1 F= -.96380665E+03 E0= -.96380665E+03  d E =-.921778E-06  mag=    -1.0000

  free  energy   TOTEN  =      -963.80665177 eV
  energy  without entropy=     -963.80665085  energy(sigma->0) =     -963.80665131
```

It started from PET-MAD's structure, with the bonds round one or two ions bent to hold the extra charge, slightly shaken. In 20 steps F fell by 1.18 eV, E0 ended at −963.8066 eV, and the largest force ended at 0.092 eV/Å. The cell's moment is −1.00 μB, against 0.00 without the defect. The relaxation and the second sampling of k took 48 min of wall time on 16 CPU cores.

Its atoms are O 1 to 16, Ti 17 to 23, Mn 24 to 39, Ga 40 and Se 41 to 72. These are the relaxed atoms nearest to the defect, and any others that moved far, with the moments that VASP found in their spheres.

| Atom | From the defect (Å) | Offset x, y, z (Å) | Moved (Å) | Moment (μB) |
|---|---|---|---|---|
| Ga40 (the defect's) | 0.00 | 0.00 0.00 0.00 | 0.19 | −0.01 |
| O2 | 1.88 | −1.79 0.35 −0.47 | 0.10 | −0.01 |
| O11 | 1.90 | 1.31 1.22 −0.62 | 0.24 | −0.03 |
| O8 | 1.91 | 0.17 −1.36 −1.32 | 0.12 | 0.00 |
| Se69 | 2.61 | 1.75 −1.17 1.55 | 0.04 | −0.02 |
| Se46 | 2.69 | −0.47 1.41 2.25 | 0.06 | −0.02 |
| Se56 | 3.03 | −1.68 −1.96 1.59 | 0.10 | −0.06 |
| Mn28 | 3.20 | −2.41 −0.83 −1.94 | 0.22 | 4.51 |
| Ti21 | 3.45 | 1.48 2.51 −1.86 | 0.07 | 0.04 |
| Ti23 | 3.45 | 1.34 −2.61 −1.83 | 0.13 | 0.03 |
| Mn27 | 3.59 | −3.14 1.74 0.04 | 0.11 | −4.50 |
| Se47 | 3.75 | −0.49 1.41 −3.44 | 0.08 | 0.00 |
| Se58 | 3.85 | 3.02 0.67 2.30 | 0.07 | 0.00 |
| O4 | 3.98 | 0.22 3.77 −1.28 | 0.06 | 0.01 |

VASP's levels round the last filled one were these, in eV.

```
 spin component 1
 k-point     1 :       0.2300    0.2280    0.2500
  band No.  band energies     occupation
    284       3.3350      1.00000
    285       3.3539      1.00000
    286       3.4100      1.00000
    287       3.5994      1.00000
    288       3.7194      1.00000
    289       3.7906      1.00000
    290       3.9156      0.00001
    291       5.0302      0.00000
    292       5.1050      0.00000
    293       5.1351      0.00000
    294       5.1779      0.00000
    295       5.2212      0.00000
 spin component 2
 k-point     1 :       0.2300    0.2280    0.2500
  band No.  band energies     occupation
    285       3.3725      1.00000
    286       3.5209      1.00000
    287       3.6017      1.00000
    288       3.7028      1.00000
    289       3.7353      1.00000
    290       3.7908      1.00000
    291       4.9916      0.00000
    292       5.0811      0.00000
    293       5.1616      0.00000
    294       5.2086      0.00000
    295       5.2491      0.00000
    296       5.2676      0.00000
```

The mean potential at the atoms differs from the perfect cell's so that −0.003 eV is added to each, and the perfect cell's highest filled level, 3.838 eV, is taken away. The shares are from VASP's projections on the atoms.

| Spin | Band | Level (eV) | Filling | Atoms spanned | Largest shares |
|---|---|---|---|---|---|
| up | 289 | −0.05 | 1.00 | 27.4 | Se47 10%, Se44 7%, Mn37 6% |
| up | 290 | 0.08 | 0.00 | 24.1 | Se63 9%, Se56 7%, Mn33 7% |
| down | 290 | −0.05 | 1.00 | 28.8 | Se69 7%, Se61 7%, Se58 5% |
| down | 291 | 1.15 | 0.00 | 13.9 | Ti19 16%, Ti17 13%, Ti20 13% |

The orbital that holds the hole, or part of it, spans 24.1 atoms and lies near the valence band's edge, so the hole has gone to the band. From this start the defect doesn't localise that carrier, so this isn't counted as a charge state of its own. The carrier is taken as free, which leaves out any weaker binding.

##### Charge −1

VASP printed this energy after each step of the relaxation, in eV, and then these last iterations.

```
   1 F= -.95954053E+03 E0= -.95954053E+03  d E =-.407194E-54  mag=    -0.0000
   1 F= -.95979494E+03 E0= -.95979494E+03  d E =-.959795E+03  mag=    -0.0000
   2 F= -.95986065E+03 E0= -.95986065E+03  d E =-.959861E+03  mag=    -0.0000
   3 F= -.95988899E+03 E0= -.95988899E+03  d E =-.959889E+03  mag=     0.0000
   4 F= -.95990232E+03 E0= -.95990232E+03  d E =-.959902E+03  mag=     0.0000
   5 F= -.95990766E+03 E0= -.95990766E+03  d E =-.959908E+03  mag=     0.0000
   6 F= -.95991104E+03 E0= -.95991104E+03  d E =-.959911E+03  mag=     0.0000
   7 F= -.95991359E+03 E0= -.95991359E+03  d E =-.959914E+03  mag=     0.0000
   8 F= -.95990240E+03 E0= -.95990240E+03  d E =-.959902E+03  mag=    -0.0000
   9 F= -.95991590E+03 E0= -.95991590E+03  d E =-.959916E+03  mag=     0.0000
  10 F= -.95991659E+03 E0= -.95991659E+03  d E =-.959917E+03  mag=     0.0000
  11 F= -.95991677E+03 E0= -.95991677E+03  d E =-.959917E+03  mag=     0.0000
  12 F= -.95991739E+03 E0= -.95991739E+03  d E =-.959917E+03  mag=     0.0000
  13 F= -.95991236E+03 E0= -.95991236E+03  d E =-.959912E+03  mag=     0.0000
  14 F= -.95991732E+03 E0= -.95991732E+03  d E =-.959917E+03  mag=     0.0000
   1 F= -.95991756E+03 E0= -.95991756E+03  d E =-.224957E-47  mag=     0.0000

       N       E                     dE             d eps       ncg     rms          rms(c)
...
DAV:   3    -0.959955936518E+03    0.82975E-01   -0.96870E-02  1760   0.156E+00    0.122E+00
DAV:   4    -0.959915303952E+03    0.40633E-01   -0.14612E-01  1536   0.157E+00    0.579E-01
DAV:   5    -0.959918067991E+03   -0.27640E-02   -0.47961E-02  1328   0.582E-01    0.462E-01
DAV:   6    -0.959917795016E+03    0.27298E-03   -0.56619E-03  1608   0.195E-01    0.333E-01
DAV:   7    -0.959917600902E+03    0.19411E-03   -0.15904E-03  1368   0.105E-01    0.233E-01
DAV:   8    -0.959917556660E+03    0.44242E-04   -0.75180E-04  1168   0.715E-02
   1 F= -.95991756E+03 E0= -.95991756E+03  d E =-.224957E-47  mag=     0.0000

  free  energy   TOTEN  =      -959.91755666 eV
  energy  without entropy=     -959.91755666  energy(sigma->0) =     -959.91755666
```

At this charge every ion could keep its nominal one. It started from the perfect crystal's positions, slightly shaken. In 16 steps F fell by 0.38 eV, E0 ended at −959.9176 eV, and the largest force ended at 0.037 eV/Å. The cell's moment is 0.00 μB, against 0.00 without the defect. The relaxation and the second sampling of k took 43 min of wall time on 16 CPU cores.

Its atoms are O 1 to 16, Ti 17 to 23, Mn 24 to 39, Ga 40 and Se 41 to 72. These are the relaxed atoms nearest to the defect, and any others that moved far, with the moments that VASP found in their spheres.

| Atom | From the defect (Å) | Offset x, y, z (Å) | Moved (Å) | Moment (μB) |
|---|---|---|---|---|
| Ga40 (the defect's) | 0.00 | 0.00 0.00 0.00 | 0.17 | −0.01 |
| O2 | 1.89 | −1.78 0.38 −0.52 | 0.07 | −0.01 |
| O11 | 1.90 | 1.30 1.23 −0.66 | 0.17 | −0.03 |
| O8 | 1.91 | 0.22 −1.35 −1.33 | 0.10 | 0.00 |
| Se69 | 2.64 | 1.82 −1.15 1.53 | 0.03 | −0.03 |
| Se46 | 2.65 | −0.40 1.43 2.20 | 0.04 | −0.01 |
| Se56 | 2.93 | −1.62 −1.93 1.50 | 0.07 | 0.00 |
| Mn28 | 3.21 | −2.40 −0.81 −1.97 | 0.18 | 4.51 |
| Ti21 | 3.47 | 1.49 2.51 −1.88 | 0.03 | 0.04 |
| Ti23 | 3.47 | 1.38 −2.57 −1.87 | 0.14 | 0.03 |
| Mn27 | 3.58 | −3.11 1.77 0.00 | 0.09 | −4.49 |
| Se47 | 3.81 | −0.44 1.46 −3.49 | 0.06 | 0.03 |
| Se58 | 3.88 | 3.08 0.71 2.25 | 0.04 | −0.01 |
| Se48 | 3.99 | −1.60 3.34 1.47 | 0.02 | 0.00 |

VASP's levels round the last filled one were these, in eV.

```
 spin component 1
 k-point     1 :       0.2300    0.2280    0.2500
  band No.  band energies     occupation
    285       3.3481      1.00000
    286       3.3873      1.00000
    287       3.5883      1.00000
    288       3.7237      1.00000
    289       3.7718      1.00000
    290       3.8638      1.00000
    291       5.0260      0.00000
    292       5.0851      0.00000
    293       5.1252      0.00000
    294       5.1644      0.00000
    295       5.2129      0.00000
    296       5.2626      0.00000
 spin component 2
 k-point     1 :       0.2300    0.2280    0.2500
  band No.  band energies     occupation
    285       3.3932      1.00000
    286       3.5194      1.00000
    287       3.6219      1.00000
    288       3.6943      1.00000
    289       3.7194      1.00000
    290       3.7706      1.00000
    291       4.9878      0.00000
    292       5.0820      0.00000
    293       5.1677      0.00000
    294       5.2184      0.00000
    295       5.2445      0.00000
    296       5.2706      0.00000
```

The mean potential at the atoms differs from the perfect cell's so that −0.027 eV is added to each, and the perfect cell's highest filled level, 3.838 eV, is taken away. The shares are from VASP's projections on the atoms.

| Spin | Band | Level (eV) | Filling | Atoms spanned | Largest shares |
|---|---|---|---|---|---|
| up | 290 | 0.00 | 1.00 | 25.8 | Se63 9%, Mn33 6%, Se56 6% |
| up | 291 | 1.16 | 0.00 | 8 | Ti20 22%, Ti19 18%, Ti17 17% |
| down | 290 | −0.09 | 1.00 | 29.6 | Se69 7%, Mn38 6%, Se45 6% |
| down | 291 | 1.12 | 0.00 | 14 | Ti19 16%, Ti20 13%, Ti17 12% |

VASP's potentials at the atoms were these, in eV.

```
       1 -75.2747       2 -74.5604       3 -75.4483       4 -75.3897       5 -75.2434
       6 -75.2684       7 -75.4345       8 -75.0326       9 -75.1699      10 -75.2761
      11 -75.1821      12 -75.4113      13 -75.1354      14 -75.2830      15 -75.3334
      16 -75.4411      17 -58.9342      18 -58.8950      19 -58.9406      20 -58.9449
      21 -58.7632      22 -58.9426      23 -58.7139      24 -75.9043      25 -75.9342
      26 -75.9113      27 -75.6974      28 -75.7030      29 -75.9406      30 -75.9256
      31 -75.8524      32 -75.8569      33 -75.9198      34 -75.9137      35 -75.8357
      36 -75.8972      37 -75.9361      38 -75.9116      39 -75.9363      40 -70.8404
      41 -58.8565      42 -58.8084      43 -58.7828      44 -58.8584      45 -58.5939
      46 -58.9311      47 -58.5996      48 -58.8713      49 -58.8601      50 -58.8324
      51 -58.8757      52 -58.8264      53 -58.5896      54 -58.8168      55 -58.6175
      56 -58.6468      57 -58.8240      58 -58.8566      59 -58.8763      60 -58.8535
      61 -58.5876      62 -58.8673      63 -58.6007      64 -58.7873      65 -58.8903
      66 -58.8576      67 -58.7529      68 -58.8992      69 -58.6197      70 -58.8841
      71 -58.6159      72 -58.8726
```

The point-charge model gives +0.128 eV for the images. Beyond 5.37 Å the 33 far atoms' potentials differ from the model's by −0.030 V, with a scatter of 0.032 V. So E_corr = 0.128 − (−1)(−0.030) = +0.097 eV.

E_defect − E_perfect = −959.9176 − (−969.4426) = 9.525 eV.

With the second sampling of k the same atoms gave this.

```
   1 F= -.96014320E+03 E0= -.96014320E+03  d E =-.256362E-17  mag=    -0.0000
```

There the difference is −960.1432 − (−969.6592) = 9.516 eV. The error bar is √(0.009² + 0.032² + 0.001²), which is rounded to 0.04 eV.

Against the pure elements, with E_F = 0, E_f = 9.525 + (0.097) + (−12.696) − (−11.032) + (−1)(3.887) = 4.07 ± 0.04 eV. It becomes 4.07 + (−4.84) − (−1.91) = 1.14 eV when O-rich and 4.07 + (−3.79) − (−1.91) = 2.20 eV when O-poor.

##### Its transition levels

Only charge −1 counts as a state of its own, so no level is found.

#### The Br-on-Se substitute, on site Se1

##### Charge +1

VASP printed this energy after each step of the relaxation, in eV, and then these last iterations.

```
   1 F= -.97150614E+03 E0= -.97150614E+03  d E =-.569573E-11  mag=     0.0000
   1 F= -.97179710E+03 E0= -.97179710E+03  d E =-.971797E+03  mag=    -0.0000
   2 F= -.97184495E+03 E0= -.97184495E+03  d E =-.971845E+03  mag=    -0.0000
   3 F= -.97185461E+03 E0= -.97185461E+03  d E =-.971855E+03  mag=    -0.0000
   4 F= -.97185940E+03 E0= -.97185940E+03  d E =-.971859E+03  mag=    -0.0000
   5 F= -.97185843E+03 E0= -.97185843E+03  d E =-.971858E+03  mag=    -0.0000
   6 F= -.97186411E+03 E0= -.97186411E+03  d E =-.971864E+03  mag=    -0.0000
   7 F= -.97186126E+03 E0= -.97186126E+03  d E =-.971861E+03  mag=     0.0000
   8 F= -.97186567E+03 E0= -.97186567E+03  d E =-.971866E+03  mag=     0.0000
   9 F= -.97185886E+03 E0= -.97185886E+03  d E =-.971859E+03  mag=     0.0000
  10 F= -.97186643E+03 E0= -.97186643E+03  d E =-.971866E+03  mag=     0.0000
  11 F= -.97186471E+03 E0= -.97186471E+03  d E =-.971865E+03  mag=    -0.0000
  12 F= -.97186670E+03 E0= -.97186670E+03  d E =-.971867E+03  mag=    -0.0000
  13 F= -.97186420E+03 E0= -.97186420E+03  d E =-.971864E+03  mag=     0.0000
   1 F= -.97186698E+03 E0= -.97186698E+03  d E =-.660157E-18  mag=    -0.0000

       N       E                     dE             d eps       ncg     rms          rms(c)
...
DAV:   4    -0.971860145589E+03    0.10118E+00   -0.33879E-01  1552   0.252E+00    0.903E-01
DAV:   5    -0.971868350931E+03   -0.82053E-02   -0.12110E-01  1288   0.882E-01    0.757E-01
DAV:   6    -0.971867824045E+03    0.52689E-03   -0.77653E-03  1600   0.235E-01    0.594E-01
DAV:   7    -0.971866860248E+03    0.96380E-03   -0.92710E-03  1464   0.249E-01    0.349E-01
DAV:   8    -0.971867060307E+03   -0.20006E-03   -0.29211E-03  1240   0.137E-01    0.211E-01
DAV:   9    -0.971866984115E+03    0.76192E-04   -0.16524E-04   672   0.674E-02
   1 F= -.97186698E+03 E0= -.97186698E+03  d E =-.660157E-18  mag=    -0.0000

  free  energy   TOTEN  =      -971.86698412 eV
  energy  without entropy=     -971.86698412  energy(sigma->0) =     -971.86698412
```

At this charge every ion could keep its nominal one. It started from the perfect crystal's positions, slightly shaken. In 15 steps F fell by 0.36 eV, E0 ended at −971.8670 eV, and the largest force ended at 0.081 eV/Å. The cell's moment is 0.00 μB, against 0.00 without the defect. The relaxation and the second sampling of k took 38 min of wall time on 16 CPU cores.

Its atoms are O 1 to 16, Ti 17 to 24, Mn 25 to 40, Se 41 to 71 and Br 72. These are the relaxed atoms nearest to the defect, and any others that moved far, with the moments that VASP found in their spheres.

| Atom | From the defect (Å) | Offset x, y, z (Å) | Moved (Å) | Moment (μB) |
|---|---|---|---|---|
| Br72 (the defect's) | 0.00 | 0.00 0.00 0.00 | 0.06 | 0.01 |
| Se66 | 2.48 | 1.24 2.03 0.69 | 0.17 | 0.02 |
| Mn30 | 2.77 | −2.09 1.04 −1.49 | 0.14 | 4.47 |
| Mn39 | 2.83 | 1.67 −1.73 −1.50 | 0.15 | −4.47 |
| Ti18 | 2.85 | −0.35 −1.59 2.34 | 0.09 | 0.03 |
| O1 | 3.21 | 1.38 −1.03 2.71 | 0.03 | 0.00 |
| O12 | 3.24 | −1.57 −0.29 2.83 | 0.05 | 0.01 |
| Se62 | 3.38 | −2.17 −2.52 0.59 | 0.08 | 0.02 |
| Mn25 | 3.51 | 2.76 0.38 2.13 | 0.01 | 4.51 |
| Se54 | 3.54 | −2.26 2.64 0.65 | 0.03 | 0.02 |
| Se42 | 3.57 | 1.16 −3.30 0.70 | 0.02 | 0.00 |
| Se59 | 3.58 | −3.51 −0.69 −0.06 | 0.03 | 0.00 |
| Se43 | 3.67 | 3.60 −0.70 −0.09 | 0.02 | 0.01 |
| Se45 | 3.85 | −0.36 2.55 −2.86 | 0.02 | −0.01 |

VASP's levels round the last filled one were these, in eV.

```
 spin component 1
 k-point     1 :       0.2300    0.2280    0.2500
  band No.  band energies     occupation
    283       3.3631      1.00000
    284       3.3783      1.00000
    285       3.5571      1.00000
    286       3.7185      1.00000
    287       3.7731      1.00000
    288       3.8290      1.00000
    289       4.3267      0.00000
    290       4.9944      0.00000
    291       5.0943      0.00000
    292       5.1221      0.00000
    293       5.1522      0.00000
    294       5.1808      0.00000
 spin component 2
 k-point     1 :       0.2300    0.2280    0.2500
  band No.  band energies     occupation
    283       3.3537      1.00000
    284       3.4832      1.00000
    285       3.5818      1.00000
    286       3.6428      1.00000
    287       3.7144      1.00000
    288       3.7667      1.00000
    289       4.3776      0.00000
    290       4.9670      0.00000
    291       5.0714      0.00000
    292       5.1093      0.00000
    293       5.1933      0.00000
    294       5.2182      0.00000
```

The mean potential at the atoms differs from the perfect cell's so that 0.000 eV is added to each, and the perfect cell's highest filled level, 3.838 eV, is taken away. The shares are from VASP's projections on the atoms.

| Spin | Band | Level (eV) | Filling | Atoms spanned | Largest shares |
|---|---|---|---|---|---|
| up | 288 | −0.01 | 1.00 | 27.7 | Se46 9%, Se70 6%, Se54 6% |
| up | 289 | 0.49 | 0.00 | 4.4 | Se66 40%, Br72 24%, Se62 4% |
| down | 288 | −0.07 | 1.00 | 22.7 | Se52 9%, Mn31 9%, Se60 8% |
| down | 289 | 0.54 | 0.00 | 3.7 | Se66 44%, Br72 27%, Se62 4% |

VASP's potentials at the atoms were these, in eV.

```
       1 -75.2950       2 -75.2562       3 -75.5760       4 -75.4194       5 -75.2356
       6 -75.2349       7 -75.4174       8 -75.4557       9 -75.2267      10 -75.2860
      11 -75.4058      12 -75.4166      13 -75.3147      14 -75.2635      15 -75.4267
      16 -75.4338      17 -58.9309      18 -58.9527      19 -58.9330      20 -58.9130
      21 -58.9539      22 -58.9077      23 -58.9185      24 -58.9464      25 -75.9634
      26 -75.8774      27 -75.8650      28 -75.8561      29 -75.8640      30 -76.0657
      31 -75.8531      32 -75.8500      33 -75.8377      34 -75.9591      35 -75.9036
      36 -75.8403      37 -75.8896      38 -75.8555      39 -76.0580      40 -75.8635
      41 -58.7706      42 -58.8870      43 -58.8284      44 -58.5467      45 -58.8305
      46 -58.5413      47 -58.7875      48 -58.8537      49 -58.7726      50 -58.7921
      51 -58.7877      52 -58.5055      53 -58.8335      54 -58.5736      55 -58.8069
      56 -58.7838      57 -58.7435      58 -58.8071      59 -58.8234      60 -58.5404
      61 -58.7697      62 -58.6810      63 -58.7971      64 -58.8534      65 -58.8196
      66 -59.2986      67 -58.9053      68 -58.5339      69 -58.7949      70 -58.5605
      71 -58.8350      72 -68.1971
```

The point-charge model gives +0.128 eV for the images. Beyond 5.37 Å the 39 far atoms' potentials differ from the model's by +0.018 V, with a scatter of 0.025 V. So E_corr = 0.128 − (+1)(0.018) = +0.110 eV.

E_defect − E_perfect = −971.8670 − (−969.4426) = −2.424 eV.

With the second sampling of k the same atoms gave this.

```
   1 F= -.97207724E+03 E0= -.97207724E+03  d E =-.555904E-20  mag=    -0.0000
```

There the difference is −972.0772 − (−969.6592) = −2.418 eV. The error bar is √(0.006² + 0.025² + 0.006²), which is rounded to 0.03 eV.

Against the pure elements, with E_F = 0, E_f = −2.424 + (0.110) + (−14.159) − (−13.063) + (+1)(3.887) = 0.48 ± 0.03 eV. It becomes 0.48 + (0.12) − (−1.06) = 1.66 eV when O-rich and 0.48 + (0.12) − (−1.06) = 1.66 eV when O-poor.

##### Charge 0

VASP printed this energy after each step of the relaxation, in eV, and then these last iterations.

```
   1 F= -.96707225E+03 E0= -.96707225E+03  d E =-.831783E-40  mag=     1.0004
   1 F= -.96601892E+03 E0= -.96601892E+03  d E =-.132175E-43  mag=     3.0000
   1 F= -.96598319E+03 E0= -.96598319E+03  d E =-.189283E-34  mag=     3.0000
   1 F= -.96743310E+03 E0= -.96743310E+03  d E =-.511068E-28  mag=     1.0000
   1 F= -.96798541E+03 E0= -.96798541E+03  d E =-.617711E-11  mag=     0.9997
   1 F= -.96803498E+03 E0= -.96803498E+03  d E =-.219569E-11  mag=     0.9996
   1 F= -.96806180E+03 E0= -.96806180E+03  d E =-.818039E-56  mag=     1.0000
   1 F= -.96807371E+03 E0= -.96807371E+03  d E =-.168849E-55  mag=     1.0000
   1 F= -.96807836E+03 E0= -.96807836E+03  d E =-.113972E-54  mag=     1.0000
   1 F= -.96808476E+03 E0= -.96808476E+03  d E =-.105838E-54  mag=     1.0000
   1 F= -.96808480E+03 E0= -.96808480E+03  d E =-.312767E-55  mag=     1.0000
   1 F= -.96808774E+03 E0= -.96808774E+03  d E =-.205172E-53  mag=     1.0000

       N       E                     dE             d eps       ncg     rms          rms(c)
...
DAV:   4    -0.968083577932E+03    0.71456E-01   -0.26740E-01  1592   0.202E+00    0.657E-01
DAV:   5    -0.968090851677E+03   -0.72737E-02   -0.10582E-01  1352   0.774E-01    0.738E-01
DAV:   6    -0.968089885266E+03    0.96641E-03   -0.51948E-03  1496   0.186E-01    0.610E-01
DAV:   7    -0.968087861043E+03    0.20242E-02   -0.10236E-02  1488   0.243E-01    0.384E-01
DAV:   8    -0.968087746237E+03    0.11481E-03   -0.53552E-03  1408   0.191E-01    0.259E-01
DAV:   9    -0.968087735422E+03    0.10816E-04   -0.66451E-04   992   0.909E-02
   1 F= -.96808774E+03 E0= -.96808774E+03  d E =-.205172E-53  mag=     1.0000

  free  energy   TOTEN  =      -968.08773542 eV
  energy  without entropy=     -968.08773542  energy(sigma->0) =     -968.08773542
```

It has 1 electron more than the nominal charges would give. It started from PET-MAD's structure, with the bonds round one or two ions bent to hold the extra charge, slightly shaken. In 12 steps F fell by 1.02 eV, E0 ended at −968.0877 eV, and the largest force ended at 0.048 eV/Å. The cell's moment is 1.00 μB, against 0.00 without the defect. The relaxation and the second sampling of k took 100 min of wall time on 16 CPU cores.

Its atoms are O 1 to 16, Ti 17 to 24, Mn 25 to 40, Se 41 to 71 and Br 72. These are the relaxed atoms nearest to the defect, and any others that moved far, with the moments that VASP found in their spheres.

| Atom | From the defect (Å) | Offset x, y, z (Å) | Moved (Å) | Moment (μB) |
|---|---|---|---|---|
| Br72 (the defect's) | 0.00 | 0.00 0.00 0.00 | 0.24 | 0.13 |
| Mn39 | 2.62 | 1.67 −1.52 −1.34 | 0.15 | −4.46 |
| Mn30 | 2.65 | −1.94 1.22 −1.33 | 0.03 | 4.47 |
| Ti18 | 2.78 | −0.31 −1.35 2.41 | 0.08 | 0.03 |
| Se66 | 2.91 | 1.31 2.39 0.99 | 0.32 | 0.41 |
| O1 | 3.26 | 1.42 −0.83 2.82 | 0.08 | 0.00 |
| O12 | 3.26 | −1.47 0.00 2.92 | 0.13 | 0.01 |
| Se62 | 3.43 | −2.29 −2.40 0.85 | 0.17 | 0.04 |
| Se42 | 3.46 | 1.23 −3.12 0.86 | 0.06 | 0.01 |
| Se59 | 3.49 | −3.46 −0.49 0.08 | 0.04 | 0.00 |
| Mn25 | 3.64 | 2.78 0.62 2.26 | 0.03 | 4.50 |
| Se54 | 3.64 | −2.09 2.89 0.75 | 0.09 | 0.03 |
| Se43 | 3.67 | 3.64 −0.46 0.05 | 0.04 | 0.00 |
| Se53 | 3.70 | −0.31 −2.44 −2.77 | 0.05 | 0.00 |

VASP's levels round the last filled one were these, in eV.

```
 spin component 1
 k-point     1 :       0.2300    0.2280    0.2500
  band No.  band energies     occupation
    284       3.3802      1.00000
    285       3.4527      1.00000
    286       3.5693      1.00000
    287       3.7244      1.00000
    288       3.7649      1.00000
    289       3.8460      1.00000
    290       4.9730      0.00000
    291       5.0767      0.00000
    292       5.1069      0.00000
    293       5.1260      0.00000
    294       5.1766      0.00000
    295       5.2132      0.00000
 spin component 2
 k-point     1 :       0.2300    0.2280    0.2500
  band No.  band energies     occupation
    283       3.3737      1.00000
    284       3.5010      1.00000
    285       3.5710      1.00000
    286       3.6434      1.00000
    287       3.7055      1.00000
    288       3.7551      1.00000
    289       4.3599      0.00000
    290       4.9527      0.00000
    291       5.0631      0.00000
    292       5.0970      0.00000
    293       5.1627      0.00000
    294       5.2105      0.00000
```

The mean potential at the atoms differs from the perfect cell's so that −0.002 eV is added to each, and the perfect cell's highest filled level, 3.838 eV, is taken away. The shares are from VASP's projections on the atoms.

| Spin | Band | Level (eV) | Filling | Atoms spanned | Largest shares |
|---|---|---|---|---|---|
| up | 289 | 0.01 | 1.00 | 28.9 | Se62 7%, Se70 7%, Se67 6% |
| up | 290 | 1.13 | 0.00 | 10.1 | Ti21 15%, Ti20 13%, Ti18 12% |
| down | 288 | −0.08 | 1.00 | 23.3 | Se60 10%, Se49 8%, Mn31 8% |
| down | 289 | 0.52 | 0.00 | 3.5 | Se66 50%, Br72 17%, O13 4% |

E_defect − E_perfect = −968.0877 − (−969.4426) = 1.355 eV.

With the second sampling of k the same atoms gave this.

```
   1 F= -.96831727E+03 E0= -.96831727E+03  d E =-.170191E-11  mag=     1.0000
```

There the difference is −968.3173 − (−969.6592) = 1.342 eV. The error bar is √(0.013² + 0.002²), which is rounded to 0.02 eV.

Against the pure elements, with E_F = 0, E_f = 1.355 + (−14.159) − (−13.063) = 0.26 ± 0.02 eV. It becomes 0.26 + (0.12) − (−1.06) = 1.44 eV when O-rich and 0.26 + (0.12) − (−1.06) = 1.44 eV when O-poor.

##### Charge −1

VASP printed this energy after each step of the relaxation, in eV, and then these last iterations.

```
   1 F= -.96364743E+03 E0= -.96364743E+03  d E =-.172048E-33  mag=     0.0000
   2 F= -.96395743E+03 E0= -.96395743E+03  d E =-.963957E+03  mag=     0.0000
   3 F= -.96402320E+03 E0= -.96402320E+03  d E =-.964023E+03  mag=     0.0000
   4 F= -.96404423E+03 E0= -.96404423E+03  d E =-.964044E+03  mag=     0.0000
   5 F= -.96405364E+03 E0= -.96405364E+03  d E =-.964054E+03  mag=     0.0000
   6 F= -.96406911E+03 E0= -.96406911E+03  d E =-.964069E+03  mag=     0.0000
   7 F= -.96405571E+03 E0= -.96405571E+03  d E =-.964056E+03  mag=     0.0000
   8 F= -.96407769E+03 E0= -.96407769E+03  d E =-.964078E+03  mag=     0.0000
   9 F= -.96407139E+03 E0= -.96407139E+03  d E =-.964071E+03  mag=    -0.0000
  10 F= -.96408096E+03 E0= -.96408096E+03  d E =-.964081E+03  mag=    -0.0000
  11 F= -.96407414E+03 E0= -.96407414E+03  d E =-.964074E+03  mag=     0.0000
  12 F= -.96408520E+03 E0= -.96408520E+03  d E =-.964085E+03  mag=    -0.0000
  13 F= -.96408292E+03 E0= -.96408292E+03  d E =-.964083E+03  mag=    -0.0000
  14 F= -.96408698E+03 E0= -.96408698E+03  d E =-.964087E+03  mag=     0.0000
  15 F= -.96407849E+03 E0= -.96407849E+03  d E =-.964078E+03  mag=    -0.0000
  16 F= -.96408902E+03 E0= -.96408902E+03  d E =-.964089E+03  mag=    -0.0000
  17 F= -.96408316E+03 E0= -.96408316E+03  d E =-.964083E+03  mag=    -0.0000
  18 F= -.96409047E+03 E0= -.96409047E+03  d E =-.964090E+03  mag=     0.0000
  19 F= -.96408025E+03 E0= -.96408025E+03  d E =-.964080E+03  mag=     0.0000
   1 F= -.96408030E+03 E0= -.96408030E+03  d E =-.102664E-50  mag=     0.0000

       N       E                     dE             d eps       ncg     rms          rms(c)
DAV:   1    -0.964080299875E+03   -0.96408E+03   -0.59698E-05   736   0.431E-02    0.172E-02
DAV:   2    -0.964080299572E+03    0.30293E-06   -0.72713E-05   736   0.183E-02    0.191E-02
DAV:   3    -0.964080300311E+03   -0.73953E-06   -0.11398E-05   736   0.741E-03    0.152E-02
DAV:   4    -0.964080296256E+03    0.40551E-05   -0.20169E-06   736   0.685E-03
   1 F= -.96408030E+03 E0= -.96408030E+03  d E =-.102664E-50  mag=     0.0000

  free  energy   TOTEN  =      -964.08029626 eV
  energy  without entropy=     -964.08029626  energy(sigma->0) =     -964.08029626
```

It has 2 electrons more than the nominal charges would give. It started from the neutral state's atoms. In 20 steps F fell by 0.43 eV, E0 ended at −964.0803 eV, and the largest force ended at 0.198 eV/Å. The cell's moment is 0.00 μB, against 0.00 without the defect. The relaxation and the second sampling of k took 41 min of wall time on 16 CPU cores.

Its atoms are O 1 to 16, Ti 17 to 24, Mn 25 to 40, Se 41 to 71 and Br 72. These are the relaxed atoms nearest to the defect, and any others that moved far, with the moments that VASP found in their spheres.

| Atom | From the defect (Å) | Offset x, y, z (Å) | Moved (Å) | Moment (μB) |
|---|---|---|---|---|
| Br72 (the defect's) | 0.00 | 0.00 0.00 0.00 | 0.42 | 0.00 |
| Mn30 | 2.60 | −1.86 1.33 −1.24 | 0.07 | 4.47 |
| Mn39 | 2.60 | 1.75 −1.44 −1.27 | 0.25 | −4.46 |
| Ti18 | 2.74 | −0.30 −1.17 2.46 | 0.07 | 0.03 |
| Se66 | 3.21 | 1.31 2.59 1.36 | 0.54 | −0.02 |
| O12 | 3.31 | −1.40 0.20 2.99 | 0.17 | 0.01 |
| O1 | 3.32 | 1.43 −0.72 2.91 | 0.10 | 0.00 |
| Se62 | 3.39 | −2.35 −2.26 0.96 | 0.24 | 0.03 |
| Se42 | 3.40 | 1.30 −3.00 0.95 | 0.12 | 0.00 |
| Se59 | 3.48 | −3.46 −0.33 0.15 | 0.04 | 0.00 |
| Se53 | 3.57 | −0.30 −2.32 −2.69 | 0.09 | −0.01 |
| Se43 | 3.66 | 3.65 −0.30 0.15 | 0.04 | 0.00 |
| Se68 | 3.68 | 1.80 0.47 −3.18 | 0.19 | −0.02 |
| Mn25 | 3.68 | 2.73 0.77 2.35 | 0.09 | 4.48 |
| Se54 | 3.72 | −1.89 3.12 0.75 | 0.30 | 0.01 |
| Mn35 | 4.30 | 1.62 3.87 −0.95 | 0.31 | −4.47 |
| Mn40 | 5.76 | 2.30 3.36 4.07 | 0.36 | −4.51 |
| O13 | 6.09 | 1.34 4.99 3.23 | 0.51 | 0.00 |

VASP's levels round the last filled one were these, in eV.

```
 spin component 1
 k-point     1 :       0.2300    0.2280    0.2500
  band No.  band energies     occupation
    284       3.4232      1.00000
    285       3.5260      1.00000
    286       3.6261      1.00000
    287       3.7283      1.00000
    288       3.7814      1.00000
    289       3.8501      1.00000
    290       4.9540      0.00000
    291       5.0602      0.00000
    292       5.0845      0.00000
    293       5.1081      0.00000
    294       5.1786      0.00000
    295       5.2107      0.00000
 spin component 2
 k-point     1 :       0.2300    0.2280    0.2500
  band No.  band energies     occupation
    284       3.4852      1.00000
    285       3.5320      1.00000
    286       3.5999      1.00000
    287       3.6507      1.00000
    288       3.7315      1.00000
    289       3.8424      1.00000
    290       4.9315      0.00000
    291       5.0572      0.00000
    292       5.0896      0.00000
    293       5.1304      0.00000
    294       5.1976      0.00000
    295       5.2122      0.00000
```

The mean potential at the atoms differs from the perfect cell's so that −0.009 eV is added to each, and the perfect cell's highest filled level, 3.838 eV, is taken away. The shares are from VASP's projections on the atoms.

| Spin | Band | Level (eV) | Filling | Atoms spanned | Largest shares |
|---|---|---|---|---|---|
| up | 289 | 0.00 | 1.00 | 18.4 | Se66 14%, Se67 11%, Mn34 9% |
| up | 290 | 1.11 | 0.00 | 10 | Ti21 17%, Ti20 14%, Ti18 12% |
| down | 289 | −0.01 | 1.00 | 9.1 | Se66 30%, Br72 8%, Mn27 4% |
| down | 290 | 1.08 | 0.00 | 11.6 | Ti20 16%, Ti21 15%, Ti18 11% |

VASP's potentials at the atoms were these, in eV.

```
       1 -75.3124       2 -75.2395       3 -75.5403       4 -75.4418       5 -75.2802
       6 -75.3177       7 -75.4535       8 -75.3741       9 -75.3384      10 -75.3254
      11 -75.4847      12 -75.4400      13 -75.1214      14 -75.2655      15 -75.3829
      16 -75.4808      17 -58.9363      18 -59.0321      19 -58.9374      20 -58.9676
      21 -59.0016      22 -58.9347      23 -58.9183      24 -58.8011      25 -75.7508
      26 -75.9413      27 -75.9525      28 -75.9000      29 -75.8564      30 -76.0479
      31 -75.8889      32 -75.9260      33 -75.9276      34 -75.9131      35 -75.8592
      36 -75.9691      37 -75.8868      38 -75.9885      39 -75.9394      40 -76.0025
      41 -58.9034      42 -58.7793      43 -58.8408      44 -58.6552      45 -58.8362
      46 -58.5901      47 -58.8152      48 -58.8793      49 -58.7866      50 -58.8576
      51 -58.7360      52 -58.6494      53 -58.9109      54 -58.5533      55 -58.8937
      56 -58.8609      57 -58.8831      58 -58.7418      59 -58.8422      60 -58.5030
      61 -58.9405      62 -58.5726      63 -58.8642      64 -58.8068      65 -58.8420
      66 -57.3221      67 -58.7956      68 -58.5346      69 -58.8398      70 -58.5590
      71 -58.8305      72 -66.5839
```

The point-charge model gives +0.128 eV for the images. Beyond 5.37 Å the 42 far atoms' potentials differ from the model's by −0.031 V, with a scatter of 0.052 V. So E_corr = 0.128 − (−1)(−0.031) = +0.096 eV.

E_defect − E_perfect = −964.0803 − (−969.4426) = 5.362 eV.

With the second sampling of k the same atoms gave this.

```
   1 F= -.96429914E+03 E0= -.96429914E+03  d E =-.146626E-59  mag=    -0.0000
```

There the difference is −964.2991 − (−969.6592) = 5.360 eV. The error bar is √(0.002² + 0.052² + 0.016²), which is rounded to 0.06 eV.

Against the pure elements, with E_F = 0, E_f = 5.362 + (0.096) + (−14.159) − (−13.063) + (−1)(3.887) = 0.48 ± 0.06 eV. It becomes 0.48 + (0.12) − (−1.06) = 1.66 eV when O-rich and 0.48 + (0.12) − (−1.06) = 1.66 eV when O-poor.

##### Its transition levels

Its lowest states cross where E_F = (0.48 − (0.26))/1 = 0.22 eV, from 0 to −1.

#### The Nb-on-Ti substitute, on site Ti1

##### Charge +1

VASP printed this energy after each step of the relaxation, in eV, and then these last iterations.

```
   1 F= -.98358386E+03 E0= -.98358386E+03  d E =-.760717E-75  mag=    -0.0000
   1 F= -.98389968E+03 E0= -.98389968E+03  d E =-.983900E+03  mag=    -0.0000
   2 F= -.98394064E+03 E0= -.98394064E+03  d E =-.983941E+03  mag=     0.0000
   3 F= -.98395706E+03 E0= -.98395706E+03  d E =-.983957E+03  mag=     0.0000
   4 F= -.98396727E+03 E0= -.98396727E+03  d E =-.983967E+03  mag=     0.0000
   5 F= -.98397171E+03 E0= -.98397171E+03  d E =-.983972E+03  mag=     0.0000
   6 F= -.98397450E+03 E0= -.98397450E+03  d E =-.983974E+03  mag=     0.0000
   7 F= -.98397590E+03 E0= -.98397590E+03  d E =-.983976E+03  mag=     0.0000
   8 F= -.98397541E+03 E0= -.98397541E+03  d E =-.983975E+03  mag=    -0.0000
   9 F= -.98397628E+03 E0= -.98397628E+03  d E =-.983976E+03  mag=    -0.0000
  10 F= -.98397196E+03 E0= -.98397196E+03  d E =-.983972E+03  mag=     0.0000
  11 F= -.98397678E+03 E0= -.98397678E+03  d E =-.983977E+03  mag=    -0.0000
  12 F= -.98397606E+03 E0= -.98397606E+03  d E =-.983976E+03  mag=    -0.0000
   1 F= -.98397450E+03 E0= -.98397450E+03  d E =-.253126E-58  mag=     0.0000

       N       E                     dE             d eps       ncg     rms          rms(c)
...
DAV:   3    -0.984051531683E+03    0.17561E+00   -0.20987E-01  1784   0.237E+00    0.177E+00
DAV:   4    -0.983971942154E+03    0.79590E-01   -0.27212E-01  1512   0.207E+00    0.892E-01
DAV:   5    -0.983975336428E+03   -0.33943E-02   -0.92218E-02  1464   0.815E-01    0.667E-01
DAV:   6    -0.983974858712E+03    0.47772E-03   -0.10303E-02  1680   0.283E-01    0.487E-01
DAV:   7    -0.983974487264E+03    0.37145E-03   -0.53622E-03  1480   0.178E-01    0.297E-01
DAV:   8    -0.983974501012E+03   -0.13748E-04   -0.78043E-04  1128   0.824E-02
   1 F= -.98397450E+03 E0= -.98397450E+03  d E =-.253126E-58  mag=     0.0000

  free  energy   TOTEN  =      -983.97450101 eV
  energy  without entropy=     -983.97450101  energy(sigma->0) =     -983.97450101
```

At this charge every ion could keep its nominal one. It started from the perfect crystal's positions, slightly shaken. In 14 steps F fell by 0.39 eV, E0 ended at −983.9745 eV, and the largest force ended at 0.058 eV/Å. The cell's moment is 0.00 μB, against 0.00 without the defect. The relaxation and the second sampling of k took 34 min of wall time on 16 CPU cores.

Its atoms are O 1 to 16, Ti 17 to 23, Mn 24 to 39, Se 40 to 71 and Nb 72. These are the relaxed atoms nearest to the defect, and any others that moved far, with the moments that VASP found in their spheres.

| Atom | From the defect (Å) | Offset x, y, z (Å) | Moved (Å) | Moment (μB) |
|---|---|---|---|---|
| Nb72 (the defect's) | 0.00 | 0.00 0.00 0.00 | 0.01 | −0.03 |
| O8 | 1.87 | 0.36 −1.39 −1.20 | 0.05 | 0.01 |
| O11 | 1.89 | 1.25 1.30 −0.55 | 0.08 | −0.01 |
| O2 | 1.92 | −1.80 0.49 −0.46 | 0.08 | 0.00 |
| Se68 | 2.74 | 1.95 −1.05 1.62 | 0.03 | −0.02 |
| Se45 | 2.78 | −0.35 1.47 2.34 | 0.07 | −0.01 |
| Se55 | 2.85 | −1.53 −1.81 1.59 | 0.02 | 0.00 |
| Mn28 | 3.30 | −2.57 −0.70 −1.95 | 0.10 | 4.50 |
| Ti21 | 3.60 | 1.60 2.66 −1.83 | 0.10 | 0.03 |
| Ti23 | 3.63 | 1.62 −2.69 −1.81 | 0.11 | 0.03 |
| Mn27 | 3.77 | −3.24 1.93 0.17 | 0.15 | −4.52 |
| Se46 | 3.78 | −0.31 1.56 −3.43 | 0.02 | 0.02 |
| Se47 | 4.02 | −1.51 3.39 1.55 | 0.04 | 0.00 |
| Se57 | 4.03 | 3.18 0.83 2.33 | 0.02 | 0.00 |

VASP's levels round the last filled one were these, in eV.

```
 spin component 1
 k-point     1 :       0.2300    0.2280    0.2500
  band No.  band energies     occupation
    283       3.3782      1.00000
    284       3.3923      1.00000
    285       3.6103      1.00000
    286       3.7771      1.00000
    287       3.7862      1.00000
    288       3.8642      1.00000
    289       4.8532      0.00000
    290       4.9530      0.00000
    291       5.0478      0.00000
    292       5.0840      0.00000
    293       5.1379      0.00000
    294       5.1619      0.00000
 spin component 2
 k-point     1 :       0.2300    0.2280    0.2500
  band No.  band energies     occupation
    283       3.3717      1.00000
    284       3.5163      1.00000
    285       3.6304      1.00000
    286       3.7136      1.00000
    287       3.7406      1.00000
    288       3.7844      1.00000
    289       4.8427      0.00000
    290       4.9526      0.00000
    291       5.0623      0.00000
    292       5.1029      0.00000
    293       5.1479      0.00000
    294       5.1988      0.00000
```

The mean potential at the atoms differs from the perfect cell's so that +0.012 eV is added to each, and the perfect cell's highest filled level, 3.838 eV, is taken away. The shares are from VASP's projections on the atoms.

| Spin | Band | Level (eV) | Filling | Atoms spanned | Largest shares |
|---|---|---|---|---|---|
| up | 288 | 0.04 | 1.00 | 28.4 | Se70 8%, Se62 7%, Se46 6% |
| up | 289 | 1.03 | 0.00 | 6 | Nb72 26%, Ti21 26%, Ti23 15% |
| down | 288 | −0.04 | 1.00 | 24.3 | Se52 10%, Se41 7%, Mn26 7% |
| down | 289 | 1.02 | 0.00 | 7.3 | Nb72 24%, Ti23 20%, Ti21 16% |

VASP's potentials at the atoms were these, in eV.

```
       1 -75.2425       2 -75.7728       3 -75.4294       4 -75.4821       5 -75.2553
       6 -75.2580       7 -75.4467       8 -75.9546       9 -75.3186      10 -75.2243
      11 -75.8874      12 -75.4596      13 -75.3617      14 -75.2604      15 -75.4887
      16 -75.4311      17 -58.9220      18 -58.9496      19 -58.9155      20 -58.9263
      21 -59.0492      22 -58.9385      23 -59.0163      24 -75.8509      25 -75.8723
      26 -75.8274      27 -75.9474      28 -75.9554      29 -75.8735      30 -75.8292
      31 -75.8746      32 -75.8440      33 -75.8501      34 -75.8750      35 -75.8791
      36 -75.8517      37 -75.8817      38 -75.8881      39 -75.8447      40 -58.8245
      41 -58.7692      42 -58.8241      43 -58.7749      44 -58.5361      45 -58.9805
      46 -58.5540      47 -58.8520      48 -58.7966      49 -58.7533      50 -58.7762
      51 -58.7871      52 -58.5065      53 -58.8328      54 -58.5479      55 -58.9506
      56 -58.8551      57 -58.8133      58 -58.7811      59 -58.7605      60 -58.5280
      61 -58.7836      62 -58.5296      63 -58.8052      64 -58.7948      65 -58.7564
      66 -58.8781      67 -58.7407      68 -58.7728      69 -58.7946      70 -58.5220
      71 -58.7836      72 -43.2339
```

The point-charge model gives +0.128 eV for the images. Beyond 5.37 Å the 34 far atoms' potentials differ from the model's by +0.010 V, with a scatter of 0.025 V. So E_corr = 0.128 − (+1)(0.010) = +0.118 eV.

E_defect − E_perfect = −983.9745 − (−969.4426) = −14.532 eV.

With the second sampling of k the same atoms gave this.

```
   1 F= -.98418620E+03 E0= -.98418620E+03  d E =-.157621E-13  mag=    -0.0000
```

There the difference is −984.1862 − (−969.6592) = −14.527 eV. The error bar is √(0.005² + 0.025² + 0.004²), which is rounded to 0.03 eV.

Against the pure elements, with E_F = 0, E_f = −14.532 + (0.118) + (−12.696) − (−24.536) + (+1)(3.887) = 1.31 ± 0.03 eV. It becomes 1.31 + (−4.84) − (−3.63) = 0.10 eV when O-rich and 1.31 + (−3.79) − (−3.15) = 0.68 eV when O-poor.

##### Charge 0

VASP printed this energy after each step of the relaxation, in eV, and then these last iterations.

```
   1 F= -.97763827E+03 E0= -.97763827E+03  d E =-.616904E-11  mag=     1.0002
   1 F= -.97877894E+03 E0= -.97877894E+03  d E =-.978779E+03  mag=     1.0001
   2 F= -.97907034E+03 E0= -.97907034E+03  d E =-.979070E+03  mag=     1.0000
   3 F= -.97917721E+03 E0= -.97917721E+03  d E =-.979177E+03  mag=     1.0000
   4 F= -.97920902E+03 E0= -.97920902E+03  d E =-.979209E+03  mag=     1.0000
   5 F= -.97922616E+03 E0= -.97922616E+03  d E =-.979226E+03  mag=     1.0000
   6 F= -.97923658E+03 E0= -.97923658E+03  d E =-.979237E+03  mag=     1.0000
   7 F= -.97924199E+03 E0= -.97924199E+03  d E =-.979242E+03  mag=     1.0001
   8 F= -.97924430E+03 E0= -.97924430E+03  d E =-.979244E+03  mag=     1.0001
   9 F= -.97924459E+03 E0= -.97924459E+03  d E =-.979245E+03  mag=     0.9999
  10 F= -.97924570E+03 E0= -.97924570E+03  d E =-.979246E+03  mag=     1.0001
  11 F= -.97924646E+03 E0= -.97924646E+03  d E =-.979246E+03  mag=     1.0000
  12 F= -.97924743E+03 E0= -.97924743E+03  d E =-.979247E+03  mag=     1.0001
  13 F= -.97924615E+03 E0= -.97924615E+03  d E =-.979246E+03  mag=     1.0000
  14 F= -.97924789E+03 E0= -.97924789E+03  d E =-.979248E+03  mag=     1.0000
   1 F= -.97924414E+03 E0= -.97924414E+03  d E =-.365805E-49  mag=     1.0000

       N       E                     dE             d eps       ncg     rms          rms(c)
...
DAV:   6    -0.979244372389E+03   -0.63382E-03   -0.24973E-02  1704   0.455E-01    0.914E-01
DAV:   7    -0.979243570135E+03    0.80225E-03   -0.21030E-02  1448   0.354E-01    0.525E-01
DAV:   8    -0.979244231914E+03   -0.66178E-03   -0.50949E-03  1616   0.185E-01    0.322E-01
DAV:   9    -0.979244059134E+03    0.17278E-03   -0.78096E-04  1112   0.100E-01    0.160E-01
DAV:  10    -0.979244254259E+03   -0.19512E-03   -0.45225E-03  1392   0.149E-01    0.929E-02
DAV:  11    -0.979244137761E+03    0.11650E-03   -0.37130E-04   784   0.674E-02
   1 F= -.97924414E+03 E0= -.97924414E+03  d E =-.365805E-49  mag=     1.0000

  free  energy   TOTEN  =      -979.24413776 eV
  energy  without entropy=     -979.24413776  energy(sigma->0) =     -979.24413776
```

It has 1 electron more than the nominal charges would give. It started from PET-MAD's structure, with the bonds round one or two ions bent to hold the extra charge, slightly shaken. In 16 steps F fell by 1.61 eV, E0 ended at −979.2441 eV, and the largest force ended at 0.060 eV/Å. The cell's moment is 1.00 μB, against 0.00 without the defect. The relaxation and the second sampling of k took 57 min of wall time on 16 CPU cores.

Its atoms are O 1 to 16, Ti 17 to 23, Mn 24 to 39, Se 40 to 71 and Nb 72. These are the relaxed atoms nearest to the defect, and any others that moved far, with the moments that VASP found in their spheres.

| Atom | From the defect (Å) | Offset x, y, z (Å) | Moved (Å) | Moment (μB) |
|---|---|---|---|---|
| Nb72 (the defect's) | 0.00 | 0.00 0.00 0.00 | 0.12 | 0.59 |
| O11 | 1.95 | 1.38 1.23 −0.62 | 0.20 | −0.03 |
| O2 | 1.95 | −1.85 0.37 −0.49 | 0.13 | −0.01 |
| O8 | 1.97 | 0.34 −1.37 −1.38 | 0.12 | 0.00 |
| Se45 | 2.68 | −0.37 1.48 2.20 | 0.07 | 0.00 |
| Se68 | 2.72 | 1.93 −1.16 1.53 | 0.08 | −0.02 |
| Se55 | 2.85 | −1.54 −1.88 1.49 | 0.03 | 0.00 |
| Mn28 | 3.33 | −2.54 −0.79 −2.01 | 0.03 | 4.51 |
| Ti21 | 3.56 | 1.60 2.56 −1.89 | 0.08 | 0.09 |
| Ti23 | 3.60 | 1.53 −2.62 −1.93 | 0.06 | 0.15 |
| Mn27 | 3.72 | −3.22 1.85 0.07 | 0.10 | −4.51 |
| Se46 | 3.77 | −0.36 1.48 −3.45 | 0.09 | 0.02 |
| Se57 | 3.95 | 3.15 0.73 2.27 | 0.05 | 0.00 |
| O4 | 4.00 | 0.34 3.77 −1.27 | 0.05 | 0.01 |

VASP's levels round the last filled one were these, in eV.

```
 spin component 1
 k-point     1 :       0.2300    0.2280    0.2500
  band No.  band energies     occupation
    284       3.3739      1.00000
    285       3.5939      1.00000
    286       3.7370      1.00000
    287       3.7711      1.00000
    288       3.8486      1.00000
    289       4.4813      1.00000
    290       4.9480      0.00000
    291       5.0805      0.00000
    292       5.0949      0.00000
    293       5.1401      0.00000
    294       5.1620      0.00000
    295       5.1950      0.00000
 spin component 2
 k-point     1 :       0.2300    0.2280    0.2500
  band No.  band energies     occupation
    283       3.3581      1.00000
    284       3.5169      1.00000
    285       3.6087      1.00000
    286       3.7059      1.00000
    287       3.7224      1.00000
    288       3.7786      1.00000
    289       4.9905      0.00000
    290       5.0825      0.00000
    291       5.1663      0.00000
    292       5.2014      0.00000
    293       5.2241      0.00000
    294       5.2373      0.00000
```

The mean potential at the atoms differs from the perfect cell's so that −0.016 eV is added to each, and the perfect cell's highest filled level, 3.838 eV, is taken away. The shares are from VASP's projections on the atoms.

| Spin | Band | Level (eV) | Filling | Atoms spanned | Largest shares |
|---|---|---|---|---|---|
| up | 289 | 0.63 | 1.00 | 3.1 | Nb72 55%, Ti23 11%, Ti21 5% |
| up | 290 | 1.09 | 0.00 | 8.9 | Ti21 23%, Nb72 19%, Ti22 11% |
| down | 288 | −0.08 | 1.00 | 29.8 | Se60 8%, Se52 7%, Mn30 5% |
| down | 289 | 1.14 | 0.00 | 18.9 | Ti19 11%, Ti17 9%, Ti20 9% |

E_defect − E_perfect = −979.2441 − (−969.4426) = −9.802 eV.

With the second sampling of k the same atoms gave this.

```
   1 F= -.97945420E+03 E0= -.97945420E+03  d E =-.460307E-11  mag=     1.0000
```

There the difference is −979.4542 − (−969.6592) = −9.795 eV. The error bar is √(0.006² + 0.006²), which is rounded to 0.01 eV.

Against the pure elements, with E_F = 0, E_f = −9.802 + (−12.696) − (−24.536) = 2.04 ± 0.01 eV. It becomes 2.04 + (−4.84) − (−3.63) = 0.82 eV when O-rich and 2.04 + (−3.79) − (−3.15) = 1.40 eV when O-poor.

##### Charge −1

VASP printed this energy after each step of the relaxation, in eV, and then these last iterations.

```
   1 F= -.97426705E+03 E0= -.97426619E+03  d E =-.171571E-02  mag=    -0.0559
   2 F= -.97429886E+03 E0= -.97429873E+03  d E =-.974299E+03  mag=    -0.0086
   3 F= -.97431053E+03 E0= -.97431052E+03  d E =-.974311E+03  mag=    -0.0017
   4 F= -.97431789E+03 E0= -.97431789E+03  d E =-.974318E+03  mag=    -0.0025
   5 F= -.97430631E+03 E0= -.97430631E+03  d E =-.974306E+03  mag=    -0.0040
   6 F= -.97432881E+03 E0= -.97432881E+03  d E =-.974329E+03  mag=    -0.0030
   7 F= -.97433317E+03 E0= -.97433317E+03  d E =-.974333E+03  mag=     0.0009
   8 F= -.97434576E+03 E0= -.97434576E+03  d E =-.974346E+03  mag=     0.0015
   9 F= -.97434384E+03 E0= -.97434384E+03  d E =-.974344E+03  mag=     0.0015
  10 F= -.97435875E+03 E0= -.97435875E+03  d E =-.974359E+03  mag=     0.0003
  11 F= -.97436034E+03 E0= -.97436034E+03  d E =-.974360E+03  mag=     0.0003
  12 F= -.97436470E+03 E0= -.97436470E+03  d E =-.974365E+03  mag=    -0.0010
  13 F= -.97434030E+03 E0= -.97434030E+03  d E =-.974340E+03  mag=    -0.0011
  14 F= -.97436556E+03 E0= -.97436556E+03  d E =-.974366E+03  mag=     0.0004
  15 F= -.97436601E+03 E0= -.97436601E+03  d E =-.974366E+03  mag=    -0.0008
  16 F= -.97436238E+03 E0= -.97436238E+03  d E =-.974362E+03  mag=     0.0003
  17 F= -.97436694E+03 E0= -.97436694E+03  d E =-.974367E+03  mag=     0.0007
  18 F= -.97436553E+03 E0= -.97436553E+03  d E =-.974366E+03  mag=    -0.0001
  19 F= -.97436744E+03 E0= -.97436744E+03  d E =-.974367E+03  mag=    -0.0002
   1 F= -.97436602E+03 E0= -.97436602E+03  d E =-.548670E-16  mag=    -0.0000

       N       E                     dE             d eps       ncg     rms          rms(c)
DAV:   1    -0.974366165445E+03   -0.97437E+03   -0.12872E-03  1888   0.108E-01    0.732E-02
DAV:   2    -0.974366057448E+03    0.10800E-03   -0.38760E-04  1072   0.529E-02    0.608E-02
DAV:   3    -0.974366005912E+03    0.51536E-04   -0.53342E-04  1160   0.454E-02    0.198E-02
DAV:   4    -0.974366021191E+03   -0.15279E-04   -0.13127E-04   784   0.233E-02
   1 F= -.97436602E+03 E0= -.97436602E+03  d E =-.548670E-16  mag=    -0.0000

  free  energy   TOTEN  =      -974.36602119 eV
  energy  without entropy=     -974.36602119  energy(sigma->0) =     -974.36602119
```

It has 2 electrons more than the nominal charges would give. It started from the neutral state's atoms. In 20 steps F fell by 0.10 eV, E0 ended at −974.3660 eV, and the largest force ended at 0.061 eV/Å. The cell's moment is 0.00 μB, against 0.00 without the defect. The relaxation and the second sampling of k took 50 min of wall time on 16 CPU cores.

Its atoms are O 1 to 16, Ti 17 to 23, Mn 24 to 39, Se 40 to 71 and Nb 72. These are the relaxed atoms nearest to the defect, and any others that moved far, with the moments that VASP found in their spheres.

| Atom | From the defect (Å) | Offset x, y, z (Å) | Moved (Å) | Moment (μB) |
|---|---|---|---|---|
| Nb72 (the defect's) | 0.00 | 0.00 0.00 0.00 | 0.17 | −0.31 |
| O11 | 1.87 | 1.29 1.20 −0.63 | 0.16 | −0.03 |
| O2 | 1.97 | −1.86 0.39 −0.53 | 0.08 | −0.01 |
| O8 | 1.98 | 0.31 −1.45 −1.31 | 0.07 | 0.01 |
| Se45 | 2.62 | −0.40 1.37 2.20 | 0.03 | −0.06 |
| Se68 | 2.73 | 1.94 −1.22 1.49 | 0.13 | −0.04 |
| Se55 | 2.92 | −1.62 −1.93 1.47 | 0.05 | 0.00 |
| Mn28 | 3.36 | −2.57 −0.76 −2.03 | 0.04 | 4.50 |
| Ti21 | 3.61 | 1.54 2.58 −2.01 | 0.15 | 0.58 |
| Ti23 | 3.62 | 1.48 −2.68 −1.93 | 0.04 | −0.05 |
| Mn27 | 3.69 | −3.18 1.86 0.08 | 0.09 | −4.50 |
| Se46 | 3.78 | −0.44 1.41 −3.48 | 0.10 | 0.03 |
| Se57 | 3.92 | 3.12 0.68 2.27 | 0.07 | 0.00 |
| O4 | 3.99 | 0.21 3.76 −1.31 | 0.04 | −0.01 |

VASP's levels round the last filled one were these, in eV.

```
 spin component 1
 k-point     1 :       0.2300    0.2280    0.2500
  band No.  band energies     occupation
    284       3.4057      1.00000
    285       3.5919      1.00000
    286       3.7438      1.00000
    287       3.7616      1.00000
    288       3.8554      1.00000
    289       4.7366      1.00000
    290       5.0001      0.00000
    291       5.0727      0.00000
    292       5.1243      0.00000
    293       5.1778      0.00000
    294       5.1804      0.00000
    295       5.2308      0.00000
 spin component 2
 k-point     1 :       0.2300    0.2280    0.2500
  band No.  band energies     occupation
    284       3.5049      1.00000
    285       3.5999      1.00000
    286       3.6863      1.00000
    287       3.7054      1.00000
    288       3.7606      1.00000
    289       4.4679      1.00000
    290       5.0131      0.00000
    291       5.1125      0.00000
    292       5.1801      0.00000
    293       5.1969      0.00000
    294       5.2481      0.00000
    295       5.3196      0.00000
```

The mean potential at the atoms differs from the perfect cell's so that −0.047 eV is added to each, and the perfect cell's highest filled level, 3.838 eV, is taken away. The shares are from VASP's projections on the atoms.

| Spin | Band | Level (eV) | Filling | Atoms spanned | Largest shares |
|---|---|---|---|---|---|
| up | 289 | 0.85 | 1.00 | 3.1 | Ti21 55%, Nb72 10%, Se50 6% |
| up | 290 | 1.12 | 0.00 | 18.9 | Ti17 10%, Nb72 9%, Ti20 9% |
| down | 289 | 0.58 | 1.00 | 5.4 | Nb72 38%, Se47 15%, Se45 9% |
| down | 290 | 1.13 | 0.00 | 17.4 | Ti17 15%, Ti18 9%, Ti20 8% |

VASP's potentials at the atoms were these, in eV.

```
       1 -75.2907       2 -75.3421       3 -75.4444       4 -75.2444       5 -75.2527
       6 -75.2582       7 -75.3496       8 -75.3857       9 -74.9945      10 -75.2467
      11 -75.5329      12 -75.4357      13 -75.1880      14 -75.1955      15 -75.3552
      16 -75.4213      17 -58.9327      18 -58.8964      19 -58.8821      20 -58.9209
      21 -58.0309      22 -58.7642      23 -58.7166      24 -75.8709      25 -75.8295
      26 -75.8585      27 -75.8856      28 -75.8843      29 -75.8840      30 -75.8638
      31 -75.9006      32 -75.8008      33 -75.9108      34 -75.8894      35 -75.7905
      36 -75.8530      37 -75.9190      38 -75.9048      39 -75.8652      40 -58.8700
      41 -58.8222      42 -58.8568      43 -58.8080      44 -58.6078      45 -58.6816
      46 -58.5067      47 -58.5005      48 -58.8396      49 -58.8159      50 -58.6665
      51 -58.8254      52 -58.5600      53 -58.8788      54 -58.5867      55 -58.8393
      56 -58.7113      57 -58.8283      58 -58.7611      59 -58.8284      60 -58.5352
      61 -58.8318      62 -58.6006      63 -58.7842      64 -58.8102      65 -58.8282
      66 -58.7887      67 -58.8333      68 -58.7088      69 -58.8064      70 -58.5787
      71 -58.8511      72 -42.4176
```

The point-charge model gives +0.128 eV for the images. Beyond 5.37 Å the 33 far atoms' potentials differ from the model's by −0.067 V, with a scatter of 0.046 V. So E_corr = 0.128 − (−1)(−0.067) = +0.061 eV.

E_defect − E_perfect = −974.3660 − (−969.4426) = −4.923 eV.

With the second sampling of k the same atoms gave this.

```
   1 F= -.97456916E+03 E0= -.97456916E+03  d E =-.770238E-15  mag=     0.0000
```

There the difference is −974.5692 − (−969.6592) = −4.910 eV. The error bar is √(0.013² + 0.046² + 0.004²), which is rounded to 0.05 eV.

Against the pure elements, with E_F = 0, E_f = −4.923 + (0.061) + (−12.696) − (−24.536) + (−1)(3.887) = 3.09 ± 0.05 eV. It becomes 3.09 + (−4.84) − (−3.63) = 1.88 eV when O-rich and 3.09 + (−3.79) − (−3.15) = 2.45 eV when O-poor.

##### Its transition levels

Its lowest states cross where E_F = (2.04 − (1.31))/1 = 0.73 eV, from +1 to 0.

#### The N-on-O substitute, on site O1

##### Charge 0

VASP printed this energy after each step of the relaxation, in eV, and then these last iterations.

```
   1 F= -.96769360E+03 E0= -.96769360E+03  d E =-.657656E-21  mag=     0.9991
   1 F= -.96819345E+03 E0= -.96819345E+03  d E =-.968193E+03  mag=     0.9996
   2 F= -.96840153E+03 E0= -.96839611E+03  d E =-.968402E+03  mag=     0.2116
   3 F= -.96836498E+03 E0= -.96836356E+03  d E =-.968365E+03  mag=    -0.9048
   4 F= -.96854111E+03 E0= -.96853843E+03  d E =-.968541E+03  mag=    -0.7824
   5 F= -.96858842E+03 E0= -.96858842E+03  d E =-.968588E+03  mag=    -0.9882
   6 F= -.96865738E+03 E0= -.96865738E+03  d E =-.968657E+03  mag=    -0.9986
   7 F= -.96867192E+03 E0= -.96867192E+03  d E =-.968672E+03  mag=    -1.0005
   8 F= -.96867893E+03 E0= -.96867893E+03  d E =-.968679E+03  mag=    -1.0001
   9 F= -.96868393E+03 E0= -.96868393E+03  d E =-.968684E+03  mag=    -0.9993
  10 F= -.96868500E+03 E0= -.96868500E+03  d E =-.968685E+03  mag=    -0.9977
  11 F= -.96866713E+03 E0= -.96866713E+03  d E =-.968667E+03  mag=    -1.0004
  12 F= -.96868531E+03 E0= -.96868531E+03  d E =-.968685E+03  mag=    -1.0018
  13 F= -.96868609E+03 E0= -.96868608E+03  d E =-.968686E+03  mag=    -0.9986
  14 F= -.96868541E+03 E0= -.96868541E+03  d E =-.968685E+03  mag=    -1.0033
  15 F= -.96868220E+03 E0= -.96868220E+03  d E =-.968682E+03  mag=    -0.9997
  16 F= -.96868596E+03 E0= -.96868596E+03  d E =-.968686E+03  mag=    -0.9987
   1 F= -.96868598E+03 E0= -.96868598E+03  d E =-.275703E-05  mag=    -1.0000

       N       E                     dE             d eps       ncg     rms          rms(c)
DAV:   1    -0.968686004673E+03   -0.96869E+03   -0.43241E-04   840   0.817E-02    0.421E-02
DAV:   2    -0.968686001140E+03    0.35326E-05   -0.20323E-04   672   0.473E-02    0.310E-02
DAV:   3    -0.968685993449E+03    0.76910E-05   -0.38337E-05   624   0.162E-02    0.224E-02
DAV:   4    -0.968685983118E+03    0.10332E-04   -0.44088E-05   624   0.210E-02
   1 F= -.96868598E+03 E0= -.96868598E+03  d E =-.275703E-05  mag=    -1.0000

  free  energy   TOTEN  =      -968.68598312 eV
  energy  without entropy=     -968.68598036  energy(sigma->0) =     -968.68598174
```

It started from PET-MAD's structure, with the bonds round one or two ions bent to hold the extra charge, slightly shaken. In 18 steps F fell by 0.99 eV, E0 ended at −968.6860 eV, and the largest force ended at 0.045 eV/Å. The cell's moment is −1.00 μB, against 0.00 without the defect. The relaxation and the second sampling of k took 40 min of wall time on 16 CPU cores.

Its atoms are N 1, O 2 to 16, Ti 17 to 24, Mn 25 to 40 and Se 41 to 72. These are the relaxed atoms nearest to the defect, and any others that moved far, with the moments that VASP found in their spheres.

| Atom | From the defect (Å) | Offset x, y, z (Å) | Moved (Å) | Moment (μB) |
|---|---|---|---|---|
| N1 (the defect's) | 0.00 | 0.00 0.00 0.00 | 0.06 | −0.02 |
| Ti18 | 1.80 | −1.68 −0.48 −0.42 | 0.06 | 0.03 |
| Mn28 | 2.00 | 0.76 −1.15 1.45 | 0.06 | −4.46 |
| Mn25 | 2.01 | 1.34 1.40 −0.55 | 0.03 | 4.42 |
| O3 | 2.93 | −2.15 −1.81 0.82 | 0.10 | −0.01 |
| Se43 | 2.96 | −0.26 −2.25 −1.91 | 0.09 | 0.00 |
| O12 | 3.13 | −3.02 0.80 0.16 | 0.08 | 0.01 |
| Se41 | 3.24 | −1.45 1.02 −2.71 | 0.05 | 0.00 |
| O14 | 3.48 | 2.12 2.60 0.91 | 0.00 | 0.00 |
| Se45 | 3.48 | −1.38 1.07 3.01 | 0.01 | −0.02 |
| O2 | 3.50 | 2.15 −2.61 0.92 | 0.03 | 0.00 |
| Se67 | 3.57 | −0.24 2.94 −2.01 | 0.02 | −0.01 |
| Se44 | 3.59 | 2.25 0.35 −2.77 | 0.03 | −0.04 |
| Se48 | 3.79 | 2.34 0.33 2.96 | 0.02 | −0.01 |

VASP's levels round the last filled one were these, in eV.

```
 spin component 1
 k-point     1 :       0.2300    0.2280    0.2500
  band No.  band energies     occupation
    282       3.3561      1.00000
    283       3.3791      1.00000
    284       3.4443      1.00000
    285       3.6213      1.00000
    286       3.7426      1.00000
    287       3.8072      0.99998
    288       3.9226      0.00002
    289       5.0183      0.00000
    290       5.0978      0.00000
    291       5.1458      0.00000
    292       5.1663      0.00000
    293       5.1873      0.00000
 spin component 2
 k-point     1 :       0.2300    0.2280    0.2500
  band No.  band energies     occupation
    283       3.3672      1.00000
    284       3.5275      1.00000
    285       3.6159      1.00000
    286       3.7029      1.00000
    287       3.7219      1.00000
    288       3.7878      1.00000
    289       4.9788      0.00000
    290       5.0699      0.00000
    291       5.1513      0.00000
    292       5.1980      0.00000
    293       5.2172      0.00000
    294       5.2403      0.00000
```

The mean potential at the atoms differs from the perfect cell's so that −0.002 eV is added to each, and the perfect cell's highest filled level, 3.838 eV, is taken away. The shares are from VASP's projections on the atoms.

| Spin | Band | Level (eV) | Filling | Atoms spanned | Largest shares |
|---|---|---|---|---|---|
| up | 287 | −0.03 | 1.00 | 28.2 | Se63 9%, Se60 7%, Mn30 6% |
| up | 288 | 0.08 | 0.00 | 27.8 | Se63 8%, Se71 7%, Se47 6% |
| down | 288 | −0.05 | 1.00 | 23.7 | Se45 12%, Se66 7%, Mn39 6% |
| down | 289 | 1.14 | 0.00 | 14.2 | Ti22 16%, Ti23 11%, Ti17 10% |

The orbital that holds the hole, or part of it, spans 27.8 atoms and lies near the valence band's edge, so the hole has gone to the band. From this start the defect doesn't localise that carrier, so this isn't counted as a charge state of its own. The carrier is taken as free, which leaves out any weaker binding.

##### Charge −1

VASP printed this energy after each step of the relaxation, in eV, and then these last iterations.

```
   1 F= -.96449656E+03 E0= -.96449656E+03  d E =-.497228E-16  mag=    -0.0000
   1 F= -.96470210E+03 E0= -.96470210E+03  d E =-.964702E+03  mag=    -0.0000
   2 F= -.96474794E+03 E0= -.96474794E+03  d E =-.964748E+03  mag=    -0.0000
   3 F= -.96476439E+03 E0= -.96476439E+03  d E =-.964764E+03  mag=    -0.0000
   4 F= -.96477184E+03 E0= -.96477184E+03  d E =-.964772E+03  mag=    -0.0000
   5 F= -.96477566E+03 E0= -.96477566E+03  d E =-.964776E+03  mag=    -0.0000
   6 F= -.96477688E+03 E0= -.96477688E+03  d E =-.964777E+03  mag=    -0.0000
   7 F= -.96477487E+03 E0= -.96477487E+03  d E =-.964775E+03  mag=     0.0000
   8 F= -.96477894E+03 E0= -.96477894E+03  d E =-.964779E+03  mag=    -0.0000
   9 F= -.96477674E+03 E0= -.96477674E+03  d E =-.964777E+03  mag=    -0.0000
  10 F= -.96477877E+03 E0= -.96477877E+03  d E =-.964779E+03  mag=    -0.0000
  11 F= -.96477130E+03 E0= -.96477130E+03  d E =-.964771E+03  mag=     0.0000
  12 F= -.96477969E+03 E0= -.96477969E+03  d E =-.964780E+03  mag=     0.0000
   1 F= -.96477818E+03 E0= -.96477818E+03  d E =-.189415E-13  mag=    -0.0000

       N       E                     dE             d eps       ncg     rms          rms(c)
...
DAV:   4    -0.964771311625E+03    0.14909E+00   -0.54622E-01  1552   0.307E+00    0.114E+00
DAV:   5    -0.964780571373E+03   -0.92597E-02   -0.16210E-01  1320   0.105E+00    0.970E-01
DAV:   6    -0.964779151396E+03    0.14200E-02   -0.14430E-02  1600   0.314E-01    0.706E-01
DAV:   7    -0.964778167149E+03    0.98425E-03   -0.10243E-02  1528   0.268E-01    0.421E-01
DAV:   8    -0.964778192271E+03   -0.25122E-04   -0.23702E-03  1296   0.131E-01    0.249E-01
DAV:   9    -0.964778179082E+03    0.13189E-04   -0.70678E-04  1016   0.718E-02
   1 F= -.96477818E+03 E0= -.96477818E+03  d E =-.189415E-13  mag=    -0.0000

  free  energy   TOTEN  =      -964.77817908 eV
  energy  without entropy=     -964.77817908  energy(sigma->0) =     -964.77817908
```

At this charge every ion could keep its nominal one. It started from the perfect crystal's positions, slightly shaken. In 14 steps F fell by 0.28 eV, E0 ended at −964.7782 eV, and the largest force ended at 0.043 eV/Å. The cell's moment is 0.00 μB, against 0.00 without the defect. The relaxation and the second sampling of k took 50 min of wall time on 16 CPU cores.

Its atoms are N 1, O 2 to 16, Ti 17 to 24, Mn 25 to 40 and Se 41 to 72. These are the relaxed atoms nearest to the defect, and any others that moved far, with the moments that VASP found in their spheres.

| Atom | From the defect (Å) | Offset x, y, z (Å) | Moved (Å) | Moment (μB) |
|---|---|---|---|---|
| N1 (the defect's) | 0.00 | 0.00 0.00 0.00 | 0.04 | 0.00 |
| Ti18 | 1.80 | −1.68 −0.47 −0.43 | 0.05 | 0.03 |
| Mn28 | 1.99 | 0.78 −1.14 1.44 | 0.06 | −4.45 |
| Mn25 | 2.00 | 1.34 1.39 −0.54 | 0.06 | 4.44 |
| O3 | 2.91 | −2.13 −1.82 0.80 | 0.09 | −0.01 |
| Se43 | 2.96 | −0.24 −2.23 −1.93 | 0.08 | 0.00 |
| O12 | 3.11 | −2.99 0.81 0.16 | 0.06 | 0.02 |
| Se41 | 3.24 | −1.44 1.03 −2.72 | 0.04 | 0.00 |
| Se45 | 3.48 | −1.37 1.09 3.01 | 0.02 | −0.02 |
| O2 | 3.50 | 2.16 −2.60 0.91 | 0.03 | 0.00 |
| O14 | 3.50 | 2.15 2.62 0.88 | 0.02 | 0.00 |
| Se67 | 3.59 | −0.22 2.96 −2.02 | 0.02 | 0.00 |
| Se44 | 3.59 | 2.24 0.37 −2.79 | 0.02 | 0.01 |
| Se48 | 3.78 | 2.36 0.34 2.94 | 0.01 | 0.00 |

VASP's levels round the last filled one were these, in eV.

```
 spin component 1
 k-point     1 :       0.2300    0.2280    0.2500
  band No.  band energies     occupation
    283       3.3739      1.00000
    284       3.4496      1.00000
    285       3.6191      1.00000
    286       3.7427      1.00000
    287       3.8032      1.00000
    288       3.8910      1.00000
    289       5.0094      0.00000
    290       5.0743      0.00000
    291       5.1328      0.00000
    292       5.1482      0.00000
    293       5.1755      0.00000
    294       5.2312      0.00000
 spin component 2
 k-point     1 :       0.2300    0.2280    0.2500
  band No.  band energies     occupation
    283       3.3820      1.00000
    284       3.5194      1.00000
    285       3.6380      1.00000
    286       3.7000      1.00000
    287       3.7089      1.00000
    288       3.7652      1.00000
    289       4.9762      0.00000
    290       5.0685      0.00000
    291       5.1506      0.00000
    292       5.2000      0.00000
    293       5.2168      0.00000
    294       5.2401      0.00000
```

The mean potential at the atoms differs from the perfect cell's so that −0.026 eV is added to each, and the perfect cell's highest filled level, 3.838 eV, is taken away. The shares are from VASP's projections on the atoms.

| Spin | Band | Level (eV) | Filling | Atoms spanned | Largest shares |
|---|---|---|---|---|---|
| up | 288 | 0.03 | 1.00 | 27.5 | Se63 9%, Se71 7%, Se47 6% |
| up | 289 | 1.14 | 0.00 | 7.9 | Ti22 23%, Ti17 18%, Ti23 16% |
| down | 288 | −0.10 | 1.00 | 23.7 | Se45 12%, Se66 7%, Mn39 6% |
| down | 289 | 1.11 | 0.00 | 13.7 | Ti22 16%, Ti23 12%, Ti17 11% |

VASP's potentials at the atoms were these, in eV.

```
       1 -66.2527       2 -75.2846       3 -75.1786       4 -75.4685       5 -75.2903
       6 -75.2044       7 -75.4400       8 -75.4450       9 -75.3093      10 -75.2032
      11 -75.4742      12 -75.1852      13 -75.3020      14 -75.2824      15 -75.4223
      16 -75.4082      17 -58.9349      18 -58.0211      19 -58.8028      20 -58.9452
      21 -58.7847      22 -58.9704      23 -58.9374      24 -58.9278      25 -75.5840
      26 -75.9428      27 -75.9069      28 -75.5964      29 -75.9164      30 -75.9092
      31 -75.9095      32 -75.8998      33 -75.8930      34 -75.8655      35 -75.9035
      36 -75.9029      37 -75.8957      38 -75.9218      39 -75.9086      40 -75.9213
      41 -58.8088      42 -58.8031      43 -58.8089      44 -58.7972      45 -58.5397
      46 -58.8728      47 -58.6091      48 -58.8450      49 -58.7518      50 -58.8472
      51 -58.8436      52 -58.8652      53 -58.5875      54 -58.8185      55 -58.6287
      56 -58.8583      57 -58.8873      58 -58.8394      59 -58.8742      60 -58.8051
      61 -58.6149      62 -58.8812      63 -58.3914      64 -58.8799      65 -58.8761
      66 -58.8406      67 -58.8106      68 -58.8506      69 -58.6014      70 -58.9071
      71 -58.5798      72 -58.8345
```

The point-charge model gives +0.128 eV for the images. Beyond 5.37 Å the 37 far atoms' potentials differ from the model's by −0.024 V, with a scatter of 0.029 V. So E_corr = 0.128 − (−1)(−0.024) = +0.104 eV.

E_defect − E_perfect = −964.7782 − (−969.4426) = 4.664 eV.

With the second sampling of k the same atoms gave this.

```
   1 F= -.96499901E+03 E0= -.96499901E+03  d E =-.173218E-23  mag=    -0.0000
```

There the difference is −964.9990 − (−969.6592) = 4.660 eV. The error bar is √(0.004² + 0.029² + 0.003²), which is rounded to 0.03 eV.

Against the pure elements, with E_F = 0, E_f = 4.664 + (0.104) + (−5.676) − (−8.919) + (−1)(3.887) = 4.12 ± 0.03 eV. It becomes 4.12 + (−2.49) − (0.00) = 1.63 eV when O-rich and 4.12 + (−3.02) − (−0.26) = 1.36 eV when O-poor.

##### Its transition levels

Only charge −1 counts as a state of its own, so no level is found.

#### The F-on-O substitute, on site O2

##### Charge +1

VASP printed this energy after each step of the relaxation, in eV, and then these last iterations.

```
   1 F= -.97037548E+03 E0= -.97037548E+03  d E =-.112721E-47  mag=    -0.0000
   1 F= -.97109339E+03 E0= -.97109339E+03  d E =-.971093E+03  mag=    -0.0000
   2 F= -.97120494E+03 E0= -.97120494E+03  d E =-.971205E+03  mag=     0.0000
   3 F= -.97122671E+03 E0= -.97122671E+03  d E =-.971227E+03  mag=     0.0000
   4 F= -.97123343E+03 E0= -.97123343E+03  d E =-.971233E+03  mag=     0.0000
   5 F= -.97123685E+03 E0= -.97123685E+03  d E =-.971237E+03  mag=     0.0000
   6 F= -.97123827E+03 E0= -.97123827E+03  d E =-.971238E+03  mag=    -0.0000
   7 F= -.97123855E+03 E0= -.97123855E+03  d E =-.971239E+03  mag=    -0.0000
   8 F= -.97123928E+03 E0= -.97123928E+03  d E =-.971239E+03  mag=    -0.0000
   9 F= -.97123914E+03 E0= -.97123914E+03  d E =-.971239E+03  mag=    -0.0000
  10 F= -.97123818E+03 E0= -.97123818E+03  d E =-.971238E+03  mag=    -0.0000
  11 F= -.97123960E+03 E0= -.97123960E+03  d E =-.971240E+03  mag=    -0.0000
  12 F= -.97123777E+03 E0= -.97123777E+03  d E =-.971238E+03  mag=    -0.0000
   1 F= -.97123970E+03 E0= -.97123970E+03  d E =-.639489E-12  mag=    -0.0000

       N       E                     dE             d eps       ncg     rms          rms(c)
...
DAV:   4    -0.971236753871E+03    0.60841E-01   -0.24373E-01  1544   0.202E+00    0.690E-01
DAV:   5    -0.971241671627E+03   -0.49178E-02   -0.75502E-02  1288   0.691E-01    0.649E-01
DAV:   6    -0.971240431843E+03    0.12398E-02   -0.72367E-03  1592   0.214E-01    0.489E-01
DAV:   7    -0.971239654623E+03    0.77722E-03   -0.66526E-03  1448   0.210E-01    0.284E-01
DAV:   8    -0.971239719728E+03   -0.65106E-04   -0.17885E-03  1184   0.109E-01    0.173E-01
DAV:   9    -0.971239698688E+03    0.21041E-04   -0.20352E-04   688   0.621E-02
   1 F= -.97123970E+03 E0= -.97123970E+03  d E =-.639489E-12  mag=    -0.0000

  free  energy   TOTEN  =      -971.23969869 eV
  energy  without entropy=     -971.23969869  energy(sigma->0) =     -971.23969869
```

At this charge every ion could keep its nominal one. It started from the perfect crystal's positions, slightly shaken. In 14 steps F fell by 0.86 eV, E0 ended at −971.2397 eV, and the largest force ended at 0.054 eV/Å. The cell's moment is 0.00 μB, against 0.00 without the defect. The relaxation and the second sampling of k took 32 min of wall time on 16 CPU cores.

Its atoms are O 1 to 15, F 16, Ti 17 to 24, Mn 25 to 40 and Se 41 to 72. These are the relaxed atoms nearest to the defect, and any others that moved far, with the moments that VASP found in their spheres.

| Atom | From the defect (Å) | Offset x, y, z (Å) | Moved (Å) | Moment (μB) |
|---|---|---|---|---|
| F16 (the defect's) | 0.00 | 0.00 0.00 0.00 | 0.04 | 0.00 |
| Ti21 | 2.00 | −1.31 −1.36 0.64 | 0.18 | −0.02 |
| Ti18 | 2.00 | 0.39 1.47 −1.30 | 0.16 | 0.03 |
| O11 | 2.76 | −0.82 2.58 −0.56 | 0.06 | 0.01 |
| O15 | 2.77 | −0.86 −2.56 −0.60 | 0.04 | 0.01 |
| O1 | 2.88 | 2.10 1.83 −0.75 | 0.03 | 0.01 |
| O9 | 3.08 | −2.97 −0.79 0.14 | 0.07 | 0.00 |
| Mn28 | 3.09 | 2.93 0.68 0.71 | 0.07 | −4.50 |
| Se62 | 3.23 | −1.50 0.25 2.85 | 0.03 | −0.01 |
| Se63 | 3.23 | −1.48 0.37 −2.85 | 0.06 | 0.02 |
| Se53 | 3.26 | 0.72 −2.28 2.21 | 0.02 | −0.02 |
| Se43 | 3.34 | 1.87 −0.45 −2.73 | 0.05 | 0.00 |
| Se42 | 3.52 | 1.97 −0.40 2.89 | 0.05 | 0.00 |
| Se45 | 3.74 | 0.73 2.92 2.22 | 0.01 | −0.02 |

VASP's levels round the last filled one were these, in eV.

```
 spin component 1
 k-point     1 :       0.2300    0.2280    0.2500
  band No.  band energies     occupation
    283       3.3516      1.00000
    284       3.3747      1.00000
    285       3.5915      1.00000
    286       3.7415      1.00000
    287       3.7710      1.00000
    288       3.8286      1.00000
    289       4.8234      0.00000
    290       4.9581      0.00000
    291       4.9837      0.00000
    292       5.0523      0.00000
    293       5.1143      0.00000
    294       5.1346      0.00000
 spin component 2
 k-point     1 :       0.2300    0.2280    0.2500
  band No.  band energies     occupation
    283       3.3600      1.00000
    284       3.5116      1.00000
    285       3.6230      1.00000
    286       3.6967      1.00000
    287       3.7240      1.00000
    288       3.7601      1.00000
    289       4.8336      0.00000
    290       4.9421      0.00000
    291       4.9793      0.00000
    292       5.0753      0.00000
    293       5.1140      0.00000
    294       5.1607      0.00000
```

The mean potential at the atoms differs from the perfect cell's so that +0.023 eV is added to each, and the perfect cell's highest filled level, 3.838 eV, is taken away. The shares are from VASP's projections on the atoms.

| Spin | Band | Level (eV) | Filling | Atoms spanned | Largest shares |
|---|---|---|---|---|---|
| up | 288 | 0.01 | 1.00 | 28.5 | Se55 8%, Se47 7%, Se71 6% |
| up | 289 | 1.01 | 0.00 | 3.9 | Ti18 47%, Ti19 13%, Ti21 13% |
| down | 288 | −0.05 | 1.00 | 27 | Se61 8%, Se53 7%, Mn31 6% |
| down | 289 | 1.02 | 0.00 | 4.5 | Ti18 42%, Ti19 19%, Ti21 10% |

VASP's potentials at the atoms were these, in eV.

```
       1 -75.5012       2 -75.2701       3 -75.4539       4 -75.3018       5 -75.3045
       6 -75.4685       7 -75.4556       8 -75.2616       9 -75.5636      10 -75.4376
      11 -75.6344      12 -75.2896      13 -75.2734      14 -75.4778      15 -75.6347
      16 -81.4328      17 -58.9459      18 -59.2643      19 -58.9995      20 -58.9827
      21 -59.2588      22 -58.9364      23 -58.9463      24 -58.9416      25 -75.9376
      26 -75.8734      27 -75.8557      28 -75.9542      29 -75.8605      30 -75.9450
      31 -75.8662      32 -75.8739      33 -75.8806      34 -75.8947      35 -75.8559
      36 -75.9120      37 -75.9067      38 -75.8924      39 -75.9073      40 -75.9007
      41 -59.0556      42 -58.7852      43 -58.8262      44 -58.7890      45 -58.5322
      46 -58.8163      47 -58.5386      48 -58.8258      49 -58.8226      50 -58.7576
      51 -58.8257      52 -58.7645      53 -58.5510      54 -58.8709      55 -58.5456
      56 -58.8152      57 -58.8071      58 -58.7614      59 -58.8002      60 -58.8215
      61 -58.5340      62 -58.8260      63 -58.6812      64 -58.7789      65 -58.8067
      66 -58.7757      67 -58.8361      68 -58.7921      69 -58.5284      70 -58.8539
      71 -58.5517      72 -59.0175
```

The point-charge model gives +0.128 eV for the images. Beyond 5.37 Å the 39 far atoms' potentials differ from the model's by +0.028 V, with a scatter of 0.019 V. So E_corr = 0.128 − (+1)(0.028) = +0.100 eV.

E_defect − E_perfect = −971.2397 − (−969.4426) = −1.797 eV.

With the second sampling of k the same atoms gave this.

```
   1 F= -.97144382E+03 E0= -.97144382E+03  d E =-.215899E-14  mag=    -0.0000
```

There the difference is −971.4438 − (−969.6592) = −1.785 eV. The error bar is √(0.012² + 0.019² + 0.004²), which is rounded to 0.03 eV.

Against the pure elements, with E_F = 0, E_f = −1.797 + (0.100) + (−5.676) − (−2.857) + (+1)(3.887) = −0.63 ± 0.03 eV. It becomes −0.63 + (−2.49) − (−3.58) = 0.46 eV when O-rich and −0.63 + (−3.02) − (−3.58) = −0.07 eV when O-poor.

##### Charge 0

VASP printed this energy after each step of the relaxation, in eV, and then these last iterations.

```
   1 F= -.96459998E+03 E0= -.96459998E+03  d E =-.234633E-09  mag=     1.0000
   1 F= -.96607954E+03 E0= -.96607954E+03  d E =-.966080E+03  mag=     0.9997
   2 F= -.96629366E+03 E0= -.96629366E+03  d E =-.966294E+03  mag=     0.9999
   3 F= -.96647393E+03 E0= -.96647393E+03  d E =-.966474E+03  mag=     0.9998
   4 F= -.96651938E+03 E0= -.96651938E+03  d E =-.966519E+03  mag=     0.9999
   5 F= -.96654190E+03 E0= -.96654190E+03  d E =-.966542E+03  mag=     0.9998
   6 F= -.96655569E+03 E0= -.96655569E+03  d E =-.966556E+03  mag=     0.9997
   7 F= -.96656247E+03 E0= -.96656247E+03  d E =-.966562E+03  mag=     1.0003
   8 F= -.96656553E+03 E0= -.96656553E+03  d E =-.966566E+03  mag=     1.0000
   9 F= -.96656668E+03 E0= -.96656668E+03  d E =-.966567E+03  mag=     1.0002
  10 F= -.96656717E+03 E0= -.96656717E+03  d E =-.966567E+03  mag=     1.0001
  11 F= -.96657026E+03 E0= -.96657026E+03  d E =-.966570E+03  mag=     0.9999
  12 F= -.96656614E+03 E0= -.96656614E+03  d E =-.966566E+03  mag=     0.9999
  13 F= -.96657106E+03 E0= -.96657106E+03  d E =-.966571E+03  mag=     1.0000
  14 F= -.96656582E+03 E0= -.96656582E+03  d E =-.966566E+03  mag=     1.0000
  15 F= -.96657132E+03 E0= -.96657132E+03  d E =-.966571E+03  mag=     1.0000
   1 F= -.96656963E+03 E0= -.96656963E+03  d E =-.264996E-20  mag=     1.0000

       N       E                     dE             d eps       ncg     rms          rms(c)
...
DAV:   4    -0.966561392756E+03    0.17599E+00   -0.59580E-01  1616   0.332E+00    0.128E+00
DAV:   5    -0.966571926872E+03   -0.10534E-01   -0.19295E-01  1352   0.110E+00    0.104E+00
DAV:   6    -0.966570764789E+03    0.11621E-02   -0.12236E-02  1528   0.300E-01    0.785E-01
DAV:   7    -0.966569632645E+03    0.11321E-02   -0.15697E-02  1544   0.314E-01    0.437E-01
DAV:   8    -0.966569705503E+03   -0.72858E-04   -0.29022E-03  1352   0.146E-01    0.275E-01
DAV:   9    -0.966569634716E+03    0.70786E-04   -0.71900E-04  1048   0.781E-02
   1 F= -.96656963E+03 E0= -.96656963E+03  d E =-.264996E-20  mag=     1.0000

  free  energy   TOTEN  =      -966.56963472 eV
  energy  without entropy=     -966.56963472  energy(sigma->0) =     -966.56963472
```

It has 1 electron more than the nominal charges would give. It started from PET-MAD's structure, with the bonds round one or two ions bent to hold the extra charge, slightly shaken. In 17 steps F fell by 1.97 eV, E0 ended at −966.5696 eV, and the largest force ended at 0.038 eV/Å. The cell's moment is 1.00 μB, against 0.00 without the defect. The relaxation and the second sampling of k took 41 min of wall time on 16 CPU cores.

Its atoms are O 1 to 15, F 16, Ti 17 to 24, Mn 25 to 40 and Se 41 to 72. These are the relaxed atoms nearest to the defect, and any others that moved far, with the moments that VASP found in their spheres.

| Atom | From the defect (Å) | Offset x, y, z (Å) | Moved (Å) | Moment (μB) |
|---|---|---|---|---|
| F16 (the defect's) | 0.00 | 0.00 0.00 0.00 | 0.13 | 0.00 |
| Ti21 | 1.95 | −1.26 −1.37 0.55 | 0.14 | 0.00 |
| Ti18 | 2.09 | 0.40 1.41 −1.49 | 0.23 | 0.67 |
| O15 | 2.79 | −0.81 −2.57 −0.71 | 0.09 | 0.01 |
| O11 | 2.80 | −0.90 2.55 −0.72 | 0.06 | −0.01 |
| O1 | 2.90 | 2.16 1.71 −0.89 | 0.12 | −0.01 |
| Mn28 | 3.04 | 2.92 0.62 0.61 | 0.04 | −4.50 |
| O9 | 3.06 | −2.94 −0.84 0.08 | 0.08 | 0.00 |
| Se62 | 3.17 | −1.49 0.18 2.80 | 0.02 | −0.01 |
| Se53 | 3.24 | 0.75 −2.35 2.11 | 0.03 | −0.02 |
| Se63 | 3.28 | −1.56 0.21 −2.87 | 0.11 | 0.03 |
| Se43 | 3.45 | 1.89 −0.52 −2.84 | 0.05 | 0.00 |
| Se42 | 3.49 | 2.01 −0.48 2.81 | 0.03 | 0.00 |
| Se45 | 3.60 | 0.78 2.83 2.09 | 0.06 | −0.02 |

VASP's levels round the last filled one were these, in eV.

```
 spin component 1
 k-point     1 :       0.2300    0.2280    0.2500
  band No.  band energies     occupation
    284       3.3806      1.00000
    285       3.5749      1.00000
    286       3.7319      1.00000
    287       3.7468      1.00000
    288       3.8382      1.00000
    289       4.5420      1.00000
    290       4.9371      0.00000
    291       5.0579      0.00000
    292       5.0694      0.00000
    293       5.1111      0.00000
    294       5.1547      0.00000
    295       5.1983      0.00000
 spin component 2
 k-point     1 :       0.2300    0.2280    0.2500
  band No.  band energies     occupation
    283       3.3587      1.00000
    284       3.5004      1.00000
    285       3.6132      1.00000
    286       3.7064      1.00000
    287       3.7202      1.00000
    288       3.7639      1.00000
    289       4.9500      0.00000
    290       5.0344      0.00000
    291       5.1051      0.00000
    292       5.1427      0.00000
    293       5.2097      0.00000
    294       5.2201      0.00000
```

The mean potential at the atoms differs from the perfect cell's so that −0.014 eV is added to each, and the perfect cell's highest filled level, 3.838 eV, is taken away. The shares are from VASP's projections on the atoms.

| Spin | Band | Level (eV) | Filling | Atoms spanned | Largest shares |
|---|---|---|---|---|---|
| up | 289 | 0.69 | 1.00 | 2.4 | Ti18 64%, Se67 7%, Ti19 4% |
| up | 290 | 1.09 | 0.00 | 5.2 | Ti21 30%, Ti20 27%, Ti23 15% |
| down | 288 | −0.09 | 1.00 | 28.3 | Se61 7%, Se69 7%, Mn35 6% |
| down | 289 | 1.10 | 0.00 | 7 | Ti20 24%, Ti21 23%, Ti23 14% |

E_defect − E_perfect = −966.5696 − (−969.4426) = 2.873 eV.

With the second sampling of k the same atoms gave this.

```
   1 F= -.96676580E+03 E0= -.96676580E+03  d E =-.160255E-24  mag=     1.0000
```

There the difference is −966.7658 − (−969.6592) = 2.893 eV. The error bar is √(0.020² + 0.003²), which is rounded to 0.02 eV.

Against the pure elements, with E_F = 0, E_f = 2.873 + (−5.676) − (−2.857) = 0.05 ± 0.02 eV. It becomes 0.05 + (−2.49) − (−3.58) = 1.14 eV when O-rich and 0.05 + (−3.02) − (−3.58) = 0.62 eV when O-poor.

##### Charge −1

VASP printed this energy after each step of the relaxation, in eV, and then these last iterations.

```
   1 F= -.96161979E+03 E0= -.96161978E+03  d E =-.892710E-05  mag=     0.0004
   2 F= -.96166109E+03 E0= -.96166109E+03  d E =-.961661E+03  mag=     0.0000
   3 F= -.96167504E+03 E0= -.96167504E+03  d E =-.961675E+03  mag=     0.0000
   4 F= -.96168205E+03 E0= -.96168205E+03  d E =-.961682E+03  mag=     0.0000
   5 F= -.96167815E+03 E0= -.96167815E+03  d E =-.961678E+03  mag=    -0.0000
   6 F= -.96169730E+03 E0= -.96169730E+03  d E =-.961697E+03  mag=     0.0000
   7 F= -.96170729E+03 E0= -.96170729E+03  d E =-.961707E+03  mag=     0.0000
   8 F= -.96171666E+03 E0= -.96171666E+03  d E =-.961717E+03  mag=     0.0000
   9 F= -.96172131E+03 E0= -.96172131E+03  d E =-.961721E+03  mag=    -0.0000
  10 F= -.96172358E+03 E0= -.96172358E+03  d E =-.961724E+03  mag=     0.0000
  11 F= -.96172653E+03 E0= -.96172653E+03  d E =-.961727E+03  mag=     0.0000
  12 F= -.96172812E+03 E0= -.96172812E+03  d E =-.961728E+03  mag=    -0.0000
  13 F= -.96172847E+03 E0= -.96172847E+03  d E =-.961728E+03  mag=    -0.0000
  14 F= -.96173073E+03 E0= -.96173073E+03  d E =-.961731E+03  mag=    -0.0000
  15 F= -.96172710E+03 E0= -.96172710E+03  d E =-.961727E+03  mag=     0.0000
  16 F= -.96173184E+03 E0= -.96173184E+03  d E =-.961732E+03  mag=     0.0000
  17 F= -.96173034E+03 E0= -.96173034E+03  d E =-.961730E+03  mag=     0.0000
  18 F= -.96173286E+03 E0= -.96173286E+03  d E =-.961733E+03  mag=     0.0000
  19 F= -.96173168E+03 E0= -.96173168E+03  d E =-.961732E+03  mag=     0.0000
   1 F= -.96173304E+03 E0= -.96173304E+03  d E =-.687795E-15  mag=    -0.0000

       N       E                     dE             d eps       ncg     rms          rms(c)
DAV:   1    -0.961733034196E+03   -0.96173E+03   -0.57008E-05   736   0.371E-02    0.152E-02
DAV:   2    -0.961733038135E+03   -0.39396E-05   -0.49100E-05   736   0.200E-02    0.159E-02
DAV:   3    -0.961733038006E+03    0.12964E-06   -0.63721E-06   712   0.619E-03    0.111E-02
DAV:   4    -0.961733037193E+03    0.81282E-06   -0.11209E-06   712   0.386E-03
   1 F= -.96173304E+03 E0= -.96173304E+03  d E =-.687795E-15  mag=    -0.0000

  free  energy   TOTEN  =      -961.73303719 eV
  energy  without entropy=     -961.73303719  energy(sigma->0) =     -961.73303719
```

It has 2 electrons more than the nominal charges would give. It started from the neutral state's atoms. In 20 steps F fell by 0.11 eV, E0 ended at −961.7330 eV, and the largest force ended at 0.039 eV/Å. The cell's moment is 0.00 μB, against 0.00 without the defect. The relaxation and the second sampling of k took 36 min of wall time on 16 CPU cores.

Its atoms are O 1 to 15, F 16, Ti 17 to 24, Mn 25 to 40 and Se 41 to 72. These are the relaxed atoms nearest to the defect, and any others that moved far, with the moments that VASP found in their spheres.

| Atom | From the defect (Å) | Offset x, y, z (Å) | Moved (Å) | Moment (μB) |
|---|---|---|---|---|
| F16 (the defect's) | 0.00 | 0.00 0.00 0.00 | 0.13 | 0.00 |
| Ti21 | 2.00 | −1.39 −1.30 0.61 | 0.17 | −0.62 |
| Ti18 | 2.06 | 0.30 1.40 −1.48 | 0.22 | 0.64 |
| O15 | 2.81 | −0.88 −2.57 −0.71 | 0.11 | 0.05 |
| O11 | 2.81 | −1.01 2.53 −0.71 | 0.07 | 0.00 |
| O1 | 2.83 | 2.06 1.71 −0.89 | 0.11 | −0.01 |
| Mn28 | 2.92 | 2.80 0.60 0.61 | 0.02 | −4.50 |
| Se62 | 3.21 | −1.60 0.19 2.78 | 0.03 | −0.02 |
| O9 | 3.24 | −3.12 −0.86 0.11 | 0.16 | 0.02 |
| Se53 | 3.24 | 0.67 −2.38 2.10 | 0.05 | −0.02 |
| Se63 | 3.30 | −1.67 0.18 −2.84 | 0.15 | 0.03 |
| Se43 | 3.43 | 1.80 −0.52 −2.87 | 0.03 | 0.00 |
| Se42 | 3.45 | 1.93 −0.51 2.81 | 0.03 | 0.00 |
| Se45 | 3.57 | 0.66 2.81 2.09 | 0.05 | −0.03 |

VASP's levels round the last filled one were these, in eV.

```
 spin component 1
 k-point     1 :       0.2300    0.2280    0.2500
  band No.  band energies     occupation
    284       3.3718      1.00000
    285       3.5728      1.00000
    286       3.7091      1.00000
    287       3.7421      1.00000
    288       3.8295      1.00000
    289       4.5172      1.00000
    290       5.0382      0.00000
    291       5.0919      0.00000
    292       5.1484      0.00000
    293       5.1777      0.00000
    294       5.2343      0.00000
    295       5.2886      0.00000
 spin component 2
 k-point     1 :       0.2300    0.2280    0.2500
  band No.  band energies     occupation
    284       3.4969      1.00000
    285       3.5971      1.00000
    286       3.6830      1.00000
    287       3.6978      1.00000
    288       3.7727      1.00000
    289       4.7370      1.00000
    290       5.0115      0.00000
    291       5.0953      0.00000
    292       5.1792      0.00000
    293       5.2248      0.00000
    294       5.2462      0.00000
    295       5.3018      0.00000
```

The mean potential at the atoms differs from the perfect cell's so that −0.054 eV is added to each, and the perfect cell's highest filled level, 3.838 eV, is taken away. The shares are from VASP's projections on the atoms.

| Spin | Band | Level (eV) | Filling | Atoms spanned | Largest shares |
|---|---|---|---|---|---|
| up | 289 | 0.62 | 1.00 | 2.5 | Ti18 63%, Se67 9%, Se41 5% |
| up | 290 | 1.15 | 0.00 | 8.8 | Ti17 20%, Ti24 18%, Ti22 15% |
| down | 289 | 0.84 | 1.00 | 2.7 | Ti21 59%, Ti20 16%, Se64 4% |
| down | 290 | 1.12 | 0.00 | 17.3 | Ti22 13%, Ti24 11%, Ti17 10% |

VASP's potentials at the atoms were these, in eV.

```
       1 -75.0370       2 -75.2864       3 -75.4002       4 -75.1018       5 -75.2376
       6 -75.2530       7 -75.4463       8 -75.2748       9 -75.2093      10 -75.4525
      11 -75.3305      12 -75.2935      13 -75.2365      14 -75.4092      15 -75.1120
      16 -80.8646      17 -58.9435      18 -58.0817      19 -58.8601      20 -58.4911
      21 -58.0895      22 -58.9209      23 -58.8265      24 -58.9128      25 -75.8568
      26 -75.9351      27 -75.8911      28 -75.8426      29 -75.8552      30 -75.9712
      31 -75.8681      32 -75.8654      33 -75.8581      34 -75.8742      35 -75.8708
      36 -75.8850      37 -75.8606      38 -75.9175      39 -75.9167      40 -75.9195
      41 -58.7939      42 -58.8317      43 -58.7956      44 -58.8477      45 -58.5584
      46 -58.8610      47 -58.6044      48 -58.8155      49 -58.8207      50 -58.8403
      51 -58.7164      52 -58.8487      53 -58.4994      54 -58.8590      55 -58.6148
      56 -58.8617      57 -58.8502      58 -58.8370      59 -58.8377      60 -58.7920
      61 -58.6319      62 -58.7792      63 -58.5344      64 -58.7559      65 -58.8688
      66 -58.8358      67 -58.6701      68 -58.8302      69 -58.5993      70 -58.8865
      71 -58.5577      72 -58.8889
```

The point-charge model gives +0.128 eV for the images. Beyond 5.37 Å the 38 far atoms' potentials differ from the model's by −0.039 V, with a scatter of 0.045 V. So E_corr = 0.128 − (−1)(−0.039) = +0.089 eV.

E_defect − E_perfect = −961.7330 − (−969.4426) = 7.710 eV.

With the second sampling of k the same atoms gave this.

```
   1 F= -.96192998E+03 E0= -.96192998E+03  d E =-.509401E-22  mag=    -0.0000
```

There the difference is −961.9300 − (−969.6592) = 7.729 eV. The error bar is √(0.020² + 0.045² + 0.002²), which is rounded to 0.05 eV.

Against the pure elements, with E_F = 0, E_f = 7.710 + (0.089) + (−5.676) − (−2.857) + (−1)(3.887) = 1.09 ± 0.05 eV. It becomes 1.09 + (−2.49) − (−3.58) = 2.18 eV when O-rich and 1.09 + (−3.02) − (−3.58) = 1.65 eV when O-poor.

##### Its transition levels

Its lowest states cross where E_F = (0.05 − (−0.63))/1 = 0.68 eV, from +1 to 0.

#### The H interstitial, from void 8

##### Charge +1, started as a proton on O

VASP printed this energy after each step of the relaxation, in eV, and then these last iterations.

```
   1 F= -.97589959E+03 E0= -.97589959E+03  d E =-.891063E-46  mag=    -0.0000
   2 F= -.97683299E+03 E0= -.97683299E+03  d E =-.976833E+03  mag=     0.0000
   3 F= -.97699844E+03 E0= -.97699844E+03  d E =-.976998E+03  mag=     0.0000
   4 F= -.97702748E+03 E0= -.97702748E+03  d E =-.977027E+03  mag=     0.0000
   5 F= -.97703969E+03 E0= -.97703969E+03  d E =-.977040E+03  mag=     0.0000
   6 F= -.97704020E+03 E0= -.97704020E+03  d E =-.977040E+03  mag=     0.0000
   7 F= -.97704771E+03 E0= -.97704771E+03  d E =-.977048E+03  mag=     0.0000
   8 F= -.97704548E+03 E0= -.97704548E+03  d E =-.977045E+03  mag=    -0.0000
   9 F= -.97705290E+03 E0= -.97705290E+03  d E =-.977053E+03  mag=    -0.0000
  10 F= -.97704573E+03 E0= -.97704573E+03  d E =-.977046E+03  mag=    -0.0000
  11 F= -.97705210E+03 E0= -.97705210E+03  d E =-.977052E+03  mag=    -0.0000
  12 F= -.97696791E+03 E0= -.97696791E+03  d E =-.976968E+03  mag=    -0.0000
  13 F= -.97705143E+03 E0= -.97705143E+03  d E =-.977051E+03  mag=    -0.0000
  14 F= -.97705364E+03 E0= -.97705364E+03  d E =-.977054E+03  mag=    -0.0000
   1 F= -.97705371E+03 E0= -.97705371E+03  d E =-.607195E-61  mag=    -0.0000
   1 F= -.97674733E+03 E0= -.97674733E+03  d E =-.805912E-50  mag=     0.0010
   1 F= -.97702594E+03 E0= -.97702594E+03  d E =-.226078E-59  mag=     0.0006

       N       E                     dE             d eps       ncg     rms          rms(c)
...
DAV:   8    -0.977035126593E+03    0.88471E-01   -0.18178E-01  2048   0.190E+00    0.215E+00
DAV:   9    -0.977023753125E+03    0.11373E-01   -0.11516E-01  1896   0.101E+00    0.816E-01
DAV:  10    -0.977025611916E+03   -0.18588E-02   -0.29167E-02  1760   0.424E-01    0.540E-01
DAV:  11    -0.977025777816E+03   -0.16590E-03   -0.56272E-03  1736   0.167E-01    0.326E-01
DAV:  12    -0.977025959125E+03   -0.18131E-03   -0.10878E-03  1512   0.991E-02    0.230E-01
DAV:  13    -0.977025942401E+03    0.16723E-04   -0.82065E-04  1536   0.678E-02
   1 F= -.97702594E+03 E0= -.97702594E+03  d E =-.226078E-59  mag=     0.0006

  free  energy   TOTEN  =      -977.02594240 eV
  energy  without entropy=     -977.02594240  energy(sigma->0) =     -977.02594240
```

At this charge every ion could keep its nominal one. It started from the perfect crystal's positions. In 17 steps F fell by 1.13 eV, E0 ended at −977.0259 eV, and the largest force ended at 0.238 eV/Å. The cell's moment is 0.00 μB, against 0.00 without the defect. The relaxation and the second sampling of k took 39 min of wall time on 16 CPU cores.

Its atoms are H 1, O 2 to 17, Ti 18 to 25, Mn 26 to 41 and Se 42 to 73. These are the relaxed atoms nearest to the defect, and any others that moved far, with the moments that VASP found in their spheres.

| Atom | From the defect (Å) | Offset x, y, z (Å) | Moved (Å) | Moment (μB) |
|---|---|---|---|---|
| H1 (the defect's) | 0.00 | 0.00 0.00 0.00 |  | 0.00 |
| O6 | 1.00 | 0.32 −0.55 −0.76 | 0.27 | 0.01 |
| Se54 | 2.31 | −1.04 0.32 2.03 | 0.04 | −0.02 |
| Mn33 | 2.41 | 1.18 −2.04 0.51 | 0.11 | −4.52 |
| Ti21 | 2.46 | −1.54 −1.27 −1.44 | 0.18 | 0.05 |
| Mn30 | 2.69 | 1.95 0.82 −1.66 | 0.31 | 4.53 |
| O17 | 2.76 | −2.64 0.00 −0.80 | 0.04 | 0.01 |
| O8 | 3.10 | −1.71 −2.58 −0.22 | 0.04 | −0.01 |
| O4 | 3.12 | −1.73 2.59 −0.19 | 0.04 | −0.01 |
| O3 | 3.13 | 2.52 1.85 −0.03 | 0.05 | 0.00 |
| Ti22 | 3.31 | −2.97 1.38 0.42 | 0.07 | −0.03 |
| Se57 | 3.39 | 2.73 −0.46 1.95 | 0.03 | 0.00 |
| Se43 | 3.49 | 0.26 2.16 2.72 | 0.02 | 0.00 |
| Mn29 | 3.50 | 1.13 3.26 0.54 | 0.03 | −4.50 |

VASP's levels round the last filled one were these, in eV.

```
 spin component 1
 k-point     1 :       0.2300    0.2280    0.2500
  band No.  band energies     occupation
    283       3.3742      1.00000
    284       3.4029      1.00000
    285       3.6225      1.00000
    286       3.7754      1.00000
    287       3.7883      1.00000
    288       3.8718      1.00000
    289       4.9153      0.00000
    290       4.9821      0.00000
    291       5.0563      0.00000
    292       5.1056      0.00000
    293       5.1345      0.00000
    294       5.1797      0.00000
 spin component 2
 k-point     1 :       0.2300    0.2280    0.2500
  band No.  band energies     occupation
    283       3.3848      1.00000
    284       3.5235      1.00000
    285       3.6331      1.00000
    286       3.7080      1.00000
    287       3.7469      1.00000
    288       3.7977      1.00000
    289       4.8794      0.00000
    290       4.9901      0.00000
    291       5.0650      0.00000
    292       5.1078      0.00000
    293       5.1587      0.00000
    294       5.1987      0.00000
```

The mean potential at the atoms differs from the perfect cell's so that +0.005 eV is added to each, and the perfect cell's highest filled level, 3.838 eV, is taken away. The shares are from VASP's projections on the atoms.

| Spin | Band | Level (eV) | Filling | Atoms spanned | Largest shares |
|---|---|---|---|---|---|
| up | 288 | 0.04 | 1.00 | 24.4 | Se64 10%, Se56 9%, Se61 6% |
| up | 289 | 1.08 | 0.00 | 4.8 | Ti21 43%, Ti22 12%, Ti24 5% |
| down | 288 | −0.04 | 1.00 | 21.9 | Se70 9%, Mn40 8%, Se46 8% |
| down | 289 | 1.05 | 0.00 | 6.2 | Ti21 37%, Ti22 13%, Ti24 5% |

VASP's potentials at the atoms were these, in eV.

```
       1 -38.3537       2 -75.2346       3 -75.2472       4 -75.4404       5 -75.4377
       6 -76.4109       7 -75.2983       8 -75.5597       9 -75.4113      10 -75.2345
      11 -75.3192      12 -75.4363      13 -75.4113      14 -75.2128      15 -75.2690
      16 -75.4117      17 -75.6841      18 -58.9283      19 -58.9017      20 -58.9064
      21 -59.1821      22 -59.0109      23 -58.9282      24 -58.9638      25 -58.9055
      26 -75.8439      27 -75.8610      28 -75.8354      29 -75.8407      30 -76.0261
      31 -75.8428      32 -75.8941      33 -76.0657      34 -75.8354      35 -75.8467
      36 -75.8315      37 -75.8287      38 -75.8849      39 -75.9262      40 -75.8116
      41 -75.8355      42 -58.7506      43 -58.7952      44 -58.7881      45 -58.8200
      46 -58.4954      47 -58.7670      48 -58.6500      49 -58.8083      50 -58.8111
      51 -58.7919      52 -58.8295      53 -58.7929      54 -58.6838      55 -58.7152
      56 -58.5137      57 -58.7410      58 -58.8380      59 -58.7558      60 -58.8125
      61 -58.7568      62 -58.5490      63 -58.8153      64 -58.4912      65 -58.7613
      66 -58.8058      67 -58.7021      68 -58.7312      69 -58.8500      70 -58.5216
      71 -58.8412      72 -58.7880      73 -58.8241
```

The point-charge model gives +0.128 eV for the images. Beyond 5.37 Å the 36 far atoms' potentials differ from the model's by +0.003 V, with a scatter of 0.038 V. So E_corr = 0.128 − (+1)(0.003) = +0.125 eV.

E_defect − E_perfect = −977.0259 − (−969.4426) = −7.583 eV.

With the second sampling of k the same atoms gave this.

```
   1 F= -.97723656E+03 E0= -.97723656E+03  d E =-.996668E-82  mag=    -0.0000
```

There the difference is −977.2366 − (−969.6592) = −7.577 eV. The error bar is √(0.006² + 0.038² + 0.034²), which is rounded to 0.05 eV.

Against the pure elements, with E_F = 0, E_f = −7.583 + (0.125) − (−3.410) + (+1)(3.887) = −0.16 ± 0.05 eV. It becomes −0.16 − (−0.37) = 0.21 eV when O-rich and −0.16 − (−0.11) = −0.05 eV when O-poor.

##### Charge +1, another start

VASP printed this energy after each step of the relaxation, in eV, and then these last iterations.

```
   1 F= -.97471047E+03 E0= -.97471041E+03  d E =-.115549E-03  mag=     0.0013
   1 F= -.97527343E+03 E0= -.97527342E+03  d E =-.975273E+03  mag=     0.0000
   2 F= -.97542088E+03 E0= -.97542088E+03  d E =-.975421E+03  mag=    -0.0002
   3 F= -.97548358E+03 E0= -.97548353E+03  d E =-.975484E+03  mag=    -0.0021
   4 F= -.97552004E+03 E0= -.97551833E+03  d E =-.975520E+03  mag=    -0.1175
   5 F= -.97554973E+03 E0= -.97554875E+03  d E =-.975550E+03  mag=    -0.0334
   6 F= -.97558261E+03 E0= -.97558201E+03  d E =-.975583E+03  mag=    -0.0109
   7 F= -.97560648E+03 E0= -.97560646E+03  d E =-.975606E+03  mag=    -0.0016
   8 F= -.97561264E+03 E0= -.97561264E+03  d E =-.975613E+03  mag=    -0.0016
   9 F= -.97562054E+03 E0= -.97562054E+03  d E =-.975621E+03  mag=    -0.0011
  10 F= -.97562353E+03 E0= -.97562353E+03  d E =-.975624E+03  mag=    -0.0021
  11 F= -.97561761E+03 E0= -.97561761E+03  d E =-.975618E+03  mag=    -0.0011
  12 F= -.97562493E+03 E0= -.97562493E+03  d E =-.975625E+03  mag=    -0.0002
  13 F= -.97562512E+03 E0= -.97562512E+03  d E =-.975625E+03  mag=    -0.0009
  14 F= -.97562603E+03 E0= -.97562603E+03  d E =-.975626E+03  mag=    -0.0003
  15 F= -.97562388E+03 E0= -.97562388E+03  d E =-.975624E+03  mag=     0.0025
  16 F= -.97562668E+03 E0= -.97562668E+03  d E =-.975627E+03  mag=    -0.0013
  17 F= -.97562470E+03 E0= -.97562470E+03  d E =-.975625E+03  mag=     0.0015
   1 F= -.97562655E+03 E0= -.97562655E+03  d E =-.101988E-07  mag=     0.0000

       N       E                     dE             d eps       ncg     rms          rms(c)
...
DAV:   4    -0.975625152939E+03    0.59186E-01   -0.20166E-01  1560   0.182E+00    0.704E-01
DAV:   5    -0.975628531074E+03   -0.33781E-02   -0.71342E-02  1304   0.661E-01    0.622E-01
DAV:   6    -0.975627234805E+03    0.12963E-02   -0.59926E-03  1560   0.223E-01    0.441E-01
DAV:   7    -0.975626618285E+03    0.61652E-03   -0.80163E-03  1544   0.217E-01    0.256E-01
DAV:   8    -0.975626605074E+03    0.13211E-04   -0.15352E-03  1176   0.113E-01    0.169E-01
DAV:   9    -0.975626547525E+03    0.57549E-04   -0.98796E-04  1224   0.857E-02
   1 F= -.97562655E+03 E0= -.97562655E+03  d E =-.101988E-07  mag=     0.0000

  free  energy   TOTEN  =      -975.62654752 eV
  energy  without entropy=     -975.62654751  energy(sigma->0) =     -975.62654752
```

It started from PET-MAD's structure, slightly shaken. In 19 steps F fell by 0.92 eV, E0 ended at −975.6265 eV, and the largest force ended at 0.053 eV/Å. The cell's moment is 0.00 μB, against 0.00 without the defect. The relaxation and the second sampling of k took 57 min of wall time on 16 CPU cores.

Its atoms are H 1, O 2 to 17, Ti 18 to 25, Mn 26 to 41 and Se 42 to 73. These are the relaxed atoms nearest to the defect, and any others that moved far, with the moments that VASP found in their spheres.

| Atom | From the defect (Å) | Offset x, y, z (Å) | Moved (Å) | Moment (μB) |
|---|---|---|---|---|
| H1 (the defect's) | 0.00 | 0.00 0.00 0.00 |  | 0.00 |
| Se68 | 1.57 | 0.79 1.24 0.55 | 0.45 | −0.04 |
| Se42 | 1.82 | −0.74 −1.55 −0.62 | 0.58 | 0.02 |
| Mn26 | 2.88 | 2.22 −0.58 1.75 | 0.05 | 4.50 |
| Mn31 | 3.10 | −2.50 −0.10 −1.84 | 0.10 | 4.44 |
| Se56 | 3.14 | −2.69 1.61 0.26 | 0.12 | −0.01 |
| O2 | 3.19 | 0.86 −2.04 2.30 | 0.09 | 0.00 |
| Ti19 | 3.25 | −0.85 −2.54 1.83 | 0.11 | 0.04 |
| Mn36 | 3.30 | 1.02 2.61 −1.75 | 0.06 | −4.45 |
| O13 | 3.32 | −2.00 −1.20 2.36 | 0.22 | 0.01 |
| Mn40 | 3.47 | 1.00 −2.77 −1.83 | 0.17 | −4.15 |
| Se45 | 3.48 | 2.99 −1.72 −0.52 | 0.11 | 0.01 |
| Ti25 | 3.55 | −0.85 2.83 1.97 | 0.17 | 0.04 |
| O16 | 3.64 | −1.18 1.43 3.13 | 0.13 | −0.01 |
| O14 | 4.35 | 0.79 3.46 2.51 | 0.32 | 0.00 |

VASP's levels round the last filled one were these, in eV.

```
 spin component 1
 k-point     1 :       0.2300    0.2280    0.2500
  band No.  band energies     occupation
    283       3.3509      1.00000
    284       3.4166      1.00000
    285       3.5060      1.00000
    286       3.6797      1.00000
    287       3.7438      1.00000
    288       3.7946      1.00000
    289       3.9453      0.00000
    290       4.9852      0.00000
    291       5.0814      0.00000
    292       5.1236      0.00000
    293       5.1500      0.00000
    294       5.2043      0.00000
 spin component 2
 k-point     1 :       0.2300    0.2280    0.2500
  band No.  band energies     occupation
    283       3.3517      1.00000
    284       3.4768      1.00000
    285       3.5332      1.00000
    286       3.6443      1.00000
    287       3.7299      1.00000
    288       3.7894      1.00000
    289       3.9468      0.00000
    290       4.9709      0.00000
    291       5.0880      0.00000
    292       5.1155      0.00000
    293       5.1775      0.00000
    294       5.2181      0.00000
```

The mean potential at the atoms differs from the perfect cell's so that +0.016 eV is added to each, and the perfect cell's highest filled level, 3.838 eV, is taken away. The shares are from VASP's projections on the atoms.

| Spin | Band | Level (eV) | Filling | Atoms spanned | Largest shares |
|---|---|---|---|---|---|
| up | 288 | −0.03 | 1.00 | 24.5 | Se56 11%, Se53 7%, Mn35 7% |
| up | 289 | 0.12 | 0.00 | 28 | Se64 9%, Se42 7%, Se69 5% |
| down | 288 | −0.03 | 1.00 | 24.3 | Se54 9%, Mn28 8%, Se43 8% |
| down | 289 | 0.12 | 0.00 | 10.2 | Mn40 25%, Se42 12%, Se67 9% |

The defect, or an ion beside it, has taken one or more electrons from the host, each of which leaves a hole. The orbital that holds the hole, or part of it, spans 28 atoms and lies near the valence band's edge, so the hole has gone to the band. Another start for this charge left no carrier in a band, and that one counts as the defect's own state. Its cell's energy is 1.40 eV lower than this.

##### Charge 0

VASP printed this energy after each step of the relaxation, in eV, and then these last iterations.

```
   1 F= -.97213152E+03 E0= -.97213152E+03  d E =-.232625E-06  mag=    -1.0013
   2 F= -.97223904E+03 E0= -.97223904E+03  d E =-.972239E+03  mag=    -1.0000
   3 F= -.97230173E+03 E0= -.97230173E+03  d E =-.972302E+03  mag=    -1.0000
   4 F= -.97232069E+03 E0= -.97232069E+03  d E =-.972321E+03  mag=    -1.0000
   5 F= -.97234470E+03 E0= -.97234470E+03  d E =-.972345E+03  mag=    -1.0000
   6 F= -.97234948E+03 E0= -.97234948E+03  d E =-.972349E+03  mag=    -1.0000
   7 F= -.97235053E+03 E0= -.97235053E+03  d E =-.972351E+03  mag=    -1.0000
   8 F= -.97235344E+03 E0= -.97235344E+03  d E =-.972353E+03  mag=    -1.0000
   9 F= -.97235440E+03 E0= -.97235440E+03  d E =-.972354E+03  mag=    -1.0000
  10 F= -.97235574E+03 E0= -.97235574E+03  d E =-.972356E+03  mag=    -1.0000
  11 F= -.97235773E+03 E0= -.97235773E+03  d E =-.972358E+03  mag=    -1.0000
  12 F= -.97235058E+03 E0= -.97235058E+03  d E =-.972351E+03  mag=    -1.0000
  13 F= -.97235790E+03 E0= -.97235790E+03  d E =-.972358E+03  mag=    -1.0000
  14 F= -.97235314E+03 E0= -.97235314E+03  d E =-.972353E+03  mag=    -1.0000
  15 F= -.97235963E+03 E0= -.97235963E+03  d E =-.972360E+03  mag=    -1.0000
  16 F= -.97235551E+03 E0= -.97235551E+03  d E =-.972356E+03  mag=    -1.0000
   1 F= -.97235981E+03 E0= -.97235981E+03  d E =-.377934E-16  mag=    -1.0000

       N       E                     dE             d eps       ncg     rms          rms(c)
DAV:   1    -0.972359809417E+03   -0.97236E+03   -0.88430E-05   816   0.456E-02    0.199E-02
DAV:   2    -0.972359813076E+03   -0.36595E-05   -0.57915E-05   736   0.248E-02    0.140E-02
DAV:   3    -0.972359813423E+03   -0.34651E-06   -0.67913E-06   736   0.673E-03    0.101E-02
DAV:   4    -0.972359813019E+03    0.40415E-06   -0.27316E-06   736   0.797E-03
   1 F= -.97235981E+03 E0= -.97235981E+03  d E =-.377934E-16  mag=    -1.0000

  free  energy   TOTEN  =      -972.35981302 eV
  energy  without entropy=     -972.35981302  energy(sigma->0) =     -972.35981302
```

It has 1 electron more than the nominal charges would give. It started from the atoms of charge +1. In 17 steps F fell by 0.23 eV, E0 ended at −972.3598 eV, and the largest force ended at 0.073 eV/Å. The cell's moment is −1.00 μB, against 0.00 without the defect. The relaxation and the second sampling of k took 50 min of wall time on 16 CPU cores.

Its atoms are H 1, O 2 to 17, Ti 18 to 25, Mn 26 to 41 and Se 42 to 73. These are the relaxed atoms nearest to the defect, and any others that moved far, with the moments that VASP found in their spheres.

| Atom | From the defect (Å) | Offset x, y, z (Å) | Moved (Å) | Moment (μB) |
|---|---|---|---|---|
| H1 (the defect's) | 0.00 | 0.00 0.00 0.00 |  | 0.00 |
| O6 | 0.99 | 0.37 −0.59 −0.71 | 0.23 | 0.01 |
| Se54 | 2.35 | −1.01 0.29 2.10 | 0.04 | −0.02 |
| Mn33 | 2.43 | 1.10 −2.08 0.60 | 0.11 | −4.53 |
| Ti21 | 2.49 | −1.53 −1.39 −1.40 | 0.23 | −0.41 |
| Mn30 | 2.62 | 1.96 0.78 −1.56 | 0.32 | 4.52 |
| O17 | 2.71 | −2.62 −0.04 −0.68 | 0.01 | 0.03 |
| O8 | 3.05 | −1.62 −2.59 0.01 | 0.14 | 0.00 |
| O4 | 3.09 | −1.72 2.56 −0.10 | 0.02 | −0.01 |
| O3 | 3.10 | 2.50 1.83 0.08 | 0.04 | 0.00 |
| Ti22 | 3.28 | −2.97 1.30 0.47 | 0.06 | −0.08 |
| Se57 | 3.42 | 2.69 −0.50 2.06 | 0.04 | −0.01 |
| Mn29 | 3.49 | 1.11 3.24 0.65 | 0.03 | −4.50 |
| Se43 | 3.57 | 0.24 2.14 2.85 | 0.01 | 0.00 |

VASP's levels round the last filled one were these, in eV.

```
 spin component 1
 k-point     1 :       0.2300    0.2280    0.2500
  band No.  band energies     occupation
    283       3.3761      1.00000
    284       3.3876      1.00000
    285       3.6076      1.00000
    286       3.7628      1.00000
    287       3.7958      1.00000
    288       3.8565      1.00000
    289       5.0058      0.00000
    290       5.0779      0.00000
    291       5.0937      0.00000
    292       5.1660      0.00000
    293       5.2034      0.00000
    294       5.2279      0.00000
 spin component 2
 k-point     1 :       0.2300    0.2280    0.2500
  band No.  band energies     occupation
    284       3.5019      1.00000
    285       3.6301      1.00000
    286       3.7052      1.00000
    287       3.7253      1.00000
    288       3.7722      1.00000
    289       4.4621      1.00000
    290       5.0044      0.00000
    291       5.0850      0.00000
    292       5.1550      0.00000
    293       5.1687      0.00000
    294       5.2200      0.00000
    295       5.2452      0.00000
```

The mean potential at the atoms differs from the perfect cell's so that −0.028 eV is added to each, and the perfect cell's highest filled level, 3.838 eV, is taken away. The shares are from VASP's projections on the atoms.

| Spin | Band | Level (eV) | Filling | Atoms spanned | Largest shares |
|---|---|---|---|---|---|
| up | 288 | −0.01 | 1.00 | 27.3 | Se64 9%, Se56 7%, Se61 6% |
| up | 289 | 1.14 | 0.00 | 12.4 | Ti23 18%, Ti18 14%, Ti25 9% |
| down | 289 | 0.60 | 1.00 | 3.8 | Ti21 48%, Se69 13%, Se72 9% |
| down | 290 | 1.14 | 0.00 | 11.8 | Ti25 17%, Ti18 13%, Ti20 11% |

E_defect − E_perfect = −972.3598 − (−969.4426) = −2.917 eV.

With the second sampling of k the same atoms gave this.

```
   1 F= -.97254742E+03 E0= -.97254742E+03  d E =-.282999E-17  mag=    -1.0001
```

There the difference is −972.5474 − (−969.6592) = −2.888 eV. The error bar is √(0.029² + 0.003²), which is rounded to 0.03 eV.

Against the pure elements, with E_F = 0, E_f = −2.917 − (−3.410) = 0.49 ± 0.03 eV. It becomes 0.49 − (−0.37) = 0.87 eV when O-rich and 0.49 − (−0.11) = 0.60 eV when O-poor.

##### Charge 0, another start

VASP printed this energy after each step of the relaxation, in eV, and then these last iterations.

```
   1 F= -.97095387E+03 E0= -.97095387E+03  d E =-.249893E-13  mag=    -1.0004
   1 F= -.97152500E+03 E0= -.97152500E+03  d E =-.971525E+03  mag=    -0.9991
   2 F= -.97163576E+03 E0= -.97163576E+03  d E =-.971636E+03  mag=    -0.9986
   3 F= -.97170361E+03 E0= -.97170361E+03  d E =-.971704E+03  mag=    -1.0007
   4 F= -.97173433E+03 E0= -.97173433E+03  d E =-.971734E+03  mag=    -1.0007
   5 F= -.97175513E+03 E0= -.97175513E+03  d E =-.971755E+03  mag=    -1.0003
   6 F= -.97176670E+03 E0= -.97176670E+03  d E =-.971767E+03  mag=    -1.0006
   7 F= -.97177023E+03 E0= -.97177023E+03  d E =-.971770E+03  mag=    -1.0002
   8 F= -.97176819E+03 E0= -.97176819E+03  d E =-.971768E+03  mag=    -0.9995
   9 F= -.97177205E+03 E0= -.97177205E+03  d E =-.971772E+03  mag=    -1.0004
  10 F= -.97176949E+03 E0= -.97176949E+03  d E =-.971769E+03  mag=    -1.0004
  11 F= -.97177313E+03 E0= -.97177313E+03  d E =-.971773E+03  mag=    -0.9997
  12 F= -.97176837E+03 E0= -.97176837E+03  d E =-.971768E+03  mag=    -0.9990
  13 F= -.97177389E+03 E0= -.97177389E+03  d E =-.971774E+03  mag=    -1.0001
  14 F= -.97177368E+03 E0= -.97177368E+03  d E =-.971774E+03  mag=    -0.9994
   1 F= -.97177136E+03 E0= -.97177136E+03  d E =-.136700E-12  mag=    -1.0000

       N       E                     dE             d eps       ncg     rms          rms(c)
...
DAV:   3    -0.971903164245E+03    0.28345E+00   -0.32161E-01  1728   0.293E+00    0.238E+00
DAV:   4    -0.971768623184E+03    0.13454E+00   -0.44243E-01  1568   0.280E+00    0.116E+00
DAV:   5    -0.971773558700E+03   -0.49355E-02   -0.14178E-01  1376   0.978E-01    0.906E-01
DAV:   6    -0.971771670335E+03    0.18884E-02   -0.16973E-02  1616   0.341E-01    0.611E-01
DAV:   7    -0.971771388312E+03    0.28202E-03   -0.90565E-03  1616   0.235E-01    0.365E-01
DAV:   8    -0.971771364715E+03    0.23597E-04   -0.10369E-03  1184   0.959E-02
   1 F= -.97177136E+03 E0= -.97177136E+03  d E =-.136700E-12  mag=    -1.0000

  free  energy   TOTEN  =      -971.77136472 eV
  energy  without entropy=     -971.77136472  energy(sigma->0) =     -971.77136472
```

It started from PET-MAD's structure, with the bonds round one or two ions bent to hold the extra charge, slightly shaken. In 16 steps F fell by 0.82 eV, E0 ended at −971.7714 eV, and the largest force ended at 0.047 eV/Å. The cell's moment is −1.00 μB, against 0.00 without the defect. The relaxation and the second sampling of k took 35 min of wall time on 16 CPU cores.

Its atoms are H 1, O 2 to 17, Ti 18 to 25, Mn 26 to 41 and Se 42 to 73. These are the relaxed atoms nearest to the defect, and any others that moved far, with the moments that VASP found in their spheres.

| Atom | From the defect (Å) | Offset x, y, z (Å) | Moved (Å) | Moment (μB) |
|---|---|---|---|---|
| H1 (the defect's) | 0.00 | 0.00 0.00 0.00 |  | 0.01 |
| Se68 | 1.58 | 0.86 1.23 0.49 | 0.42 | −0.10 |
| Se42 | 1.80 | −0.76 −1.52 −0.60 | 0.58 | −0.16 |
| Mn26 | 2.89 | 2.24 −0.57 1.74 | 0.02 | 4.49 |
| Mn31 | 3.08 | −2.49 −0.09 −1.81 | 0.11 | 4.42 |
| Se56 | 3.12 | −2.63 1.65 0.23 | 0.12 | 0.01 |
| O2 | 3.18 | 0.88 −2.01 2.30 | 0.05 | 0.00 |
| Ti19 | 3.20 | −0.83 −2.49 1.83 | 0.06 | 0.03 |
| O13 | 3.34 | −2.01 −1.20 2.39 | 0.14 | 0.01 |
| Mn36 | 3.37 | 1.07 2.64 −1.80 | 0.05 | −4.46 |
| Mn40 | 3.47 | 1.12 −2.69 −1.88 | 0.12 | −4.43 |
| Ti25 | 3.52 | −0.79 2.83 1.93 | 0.15 | 0.04 |
| Se45 | 3.52 | 3.07 −1.66 −0.49 | 0.04 | 0.00 |
| O16 | 3.59 | −1.14 1.44 3.09 | 0.10 | −0.01 |

VASP's levels round the last filled one were these, in eV.

```
 spin component 1
 k-point     1 :       0.2300    0.2280    0.2500
  band No.  band energies     occupation
    283       3.3899      1.00000
    284       3.4419      1.00000
    285       3.5893      1.00000
    286       3.7214      1.00000
    287       3.7674      1.00000
    288       3.8287      1.00000
    289       4.0312      0.00000
    290       4.9842      0.00000
    291       5.0919      0.00000
    292       5.1245      0.00000
    293       5.1441      0.00000
    294       5.1954      0.00000
 spin component 2
 k-point     1 :       0.2300    0.2280    0.2500
  band No.  band energies     occupation
    284       3.4421      1.00000
    285       3.5349      1.00000
    286       3.6122      1.00000
    287       3.7026      1.00000
    288       3.7563      1.00000
    289       3.7938      1.00000
    290       4.9494      0.00000
    291       5.0767      0.00000
    292       5.1036      0.00000
    293       5.1637      0.00000
    294       5.2068      0.00000
    295       5.2432      0.00000
```

The mean potential at the atoms differs from the perfect cell's so that −0.015 eV is added to each, and the perfect cell's highest filled level, 3.838 eV, is taken away. The shares are from VASP's projections on the atoms.

| Spin | Band | Level (eV) | Filling | Atoms spanned | Largest shares |
|---|---|---|---|---|---|
| up | 288 | −0.02 | 1.00 | 28.1 | Se56 9%, Se53 7%, Mn31 5% |
| up | 289 | 0.18 | 0.00 | 13.6 | Se42 18%, Se64 14%, Se68 10% |
| down | 289 | −0.06 | 1.00 | 17.5 | Mn40 16%, Se67 9%, Se42 9% |
| down | 290 | 1.10 | 0.00 | 14.4 | Ti21 13%, Ti22 10%, Ti19 10% |

The defect, or an ion beside it, has taken one or more electrons from the host, each of which leaves a hole. The orbital that holds the hole, or part of it, spans 13.6 atoms and lies near the valence band's edge, so the hole has gone to the band. Another start for this charge left no carrier in a band, and that one counts as the defect's own state. Its cell's energy is 0.59 eV lower than this.

##### Charge −1

VASP printed this energy after each step of the relaxation, in eV, and then these last iterations.

```
   1 F= -.96674464E+03 E0= -.96674464E+03  d E =-.820639E-25  mag=    -0.0006
   1 F= -.96753678E+03 E0= -.96753678E+03  d E =-.967537E+03  mag=     0.0000
   2 F= -.96766760E+03 E0= -.96766760E+03  d E =-.967668E+03  mag=     0.0000
   3 F= -.96773045E+03 E0= -.96773045E+03  d E =-.967730E+03  mag=     0.0000
   4 F= -.96777330E+03 E0= -.96777330E+03  d E =-.967773E+03  mag=     0.0000
   5 F= -.96780055E+03 E0= -.96780055E+03  d E =-.967801E+03  mag=     0.0000
   6 F= -.96781429E+03 E0= -.96781429E+03  d E =-.967814E+03  mag=     0.0000
   7 F= -.96782085E+03 E0= -.96782085E+03  d E =-.967821E+03  mag=     0.0000
   8 F= -.96781444E+03 E0= -.96781444E+03  d E =-.967814E+03  mag=     0.0000
   9 F= -.96782452E+03 E0= -.96782452E+03  d E =-.967825E+03  mag=     0.0000
  10 F= -.96782392E+03 E0= -.96782392E+03  d E =-.967824E+03  mag=     0.0000
  11 F= -.96782230E+03 E0= -.96782230E+03  d E =-.967822E+03  mag=     0.0000
  12 F= -.96782544E+03 E0= -.96782544E+03  d E =-.967825E+03  mag=     0.0000
  13 F= -.96782574E+03 E0= -.96782574E+03  d E =-.967826E+03  mag=     0.0000
  14 F= -.96782466E+03 E0= -.96782466E+03  d E =-.967825E+03  mag=     0.0000
   1 F= -.96782624E+03 E0= -.96782624E+03  d E =-.211074E-26  mag=     0.0000

       N       E                     dE             d eps       ncg     rms          rms(c)
...
DAV:   4    -0.967822395218E+03    0.65611E-01   -0.24469E-01  1600   0.206E+00    0.709E-01
DAV:   5    -0.967827711982E+03   -0.53168E-02   -0.81339E-02  1352   0.748E-01    0.661E-01
DAV:   6    -0.967826980263E+03    0.73172E-03   -0.65976E-03  1600   0.221E-01    0.476E-01
DAV:   7    -0.967826291893E+03    0.68837E-03   -0.48827E-03  1488   0.186E-01    0.292E-01
DAV:   8    -0.967826265500E+03    0.26394E-04   -0.16169E-03  1224   0.109E-01    0.180E-01
DAV:   9    -0.967826236138E+03    0.29361E-04   -0.14370E-04   704   0.518E-02
   1 F= -.96782624E+03 E0= -.96782624E+03  d E =-.211074E-26  mag=     0.0000

  free  energy   TOTEN  =      -967.82623614 eV
  energy  without entropy=     -967.82623614  energy(sigma->0) =     -967.82623614
```

It has 2 electrons more than the nominal charges would give. It started from PET-MAD's structure, with the bonds round one or two ions bent to hold the extra charge, slightly shaken. In 16 steps F fell by 1.08 eV, E0 ended at −967.8262 eV, and the largest force ended at 0.059 eV/Å. The cell's moment is 0.00 μB, against 0.00 without the defect. The relaxation and the second sampling of k took 40 min of wall time on 16 CPU cores.

Its atoms are H 1, O 2 to 17, Ti 18 to 25, Mn 26 to 41 and Se 42 to 73. These are the relaxed atoms nearest to the defect, and any others that moved far, with the moments that VASP found in their spheres.

| Atom | From the defect (Å) | Offset x, y, z (Å) | Moved (Å) | Moment (μB) |
|---|---|---|---|---|
| H1 (the defect's) | 0.00 | 0.00 0.00 0.00 |  | 0.00 |
| Se68 | 1.66 | 0.84 1.30 0.60 | 0.54 | −0.01 |
| Se42 | 1.71 | −0.75 −1.41 −0.62 | 0.48 | 0.00 |
| Mn26 | 2.85 | 2.19 −0.57 1.73 | 0.02 | 4.49 |
| Mn31 | 3.12 | −2.51 −0.07 −1.85 | 0.11 | 4.44 |
| O2 | 3.13 | 0.82 −2.01 2.26 | 0.07 | 0.00 |
| Se56 | 3.15 | −2.66 1.68 0.19 | 0.13 | 0.02 |
| Ti19 | 3.17 | −0.90 −2.48 1.76 | 0.10 | 0.04 |
| Mn36 | 3.29 | 1.02 2.61 −1.73 | 0.14 | −4.46 |
| O13 | 3.34 | −2.05 −1.17 2.36 | 0.14 | 0.01 |
| Mn40 | 3.44 | 1.05 −2.69 −1.87 | 0.12 | −4.43 |
| Se45 | 3.48 | 3.03 −1.64 −0.50 | 0.04 | 0.01 |
| Ti25 | 3.58 | −0.85 2.88 1.94 | 0.18 | 0.04 |
| O16 | 3.64 | −1.22 1.49 3.10 | 0.13 | −0.01 |
| O14 | 4.41 | 0.76 3.55 2.50 | 0.39 | 0.00 |

VASP's levels round the last filled one were these, in eV.

```
 spin component 1
 k-point     1 :       0.2300    0.2280    0.2500
  band No.  band energies     occupation
    284       3.4390      1.00000
    285       3.5791      1.00000
    286       3.6883      1.00000
    287       3.7615      1.00000
    288       3.8064      1.00000
    289       3.9133      1.00000
    290       4.9776      0.00000
    291       5.0765      0.00000
    292       5.1148      0.00000
    293       5.1275      0.00000
    294       5.1808      0.00000
    295       5.2179      0.00000
 spin component 2
 k-point     1 :       0.2300    0.2280    0.2500
  band No.  band energies     occupation
    284       3.4990      1.00000
    285       3.5810      1.00000
    286       3.6444      1.00000
    287       3.7223      1.00000
    288       3.7813      1.00000
    289       3.8267      1.00000
    290       4.9502      0.00000
    291       5.0675      0.00000
    292       5.1018      0.00000
    293       5.1558      0.00000
    294       5.2132      0.00000
    295       5.2403      0.00000
```

The mean potential at the atoms differs from the perfect cell's so that −0.036 eV is added to each, and the perfect cell's highest filled level, 3.838 eV, is taken away. The shares are from VASP's projections on the atoms.

| Spin | Band | Level (eV) | Filling | Atoms spanned | Largest shares |
|---|---|---|---|---|---|
| up | 289 | 0.04 | 1.00 | 23.9 | Se42 9%, Se64 8%, Se69 8% |
| up | 290 | 1.10 | 0.00 | 10.8 | Ti23 13%, Ti18 12%, Ti24 11% |
| down | 289 | −0.05 | 1.00 | 16.8 | Mn40 16%, Se42 11%, Se67 8% |
| down | 290 | 1.08 | 0.00 | 13.9 | Ti21 13%, Ti22 10%, Ti23 10% |

VASP's potentials at the atoms were these, in eV.

```
       1 -35.7995       2 -75.2884       3 -75.2541       4 -75.3542       5 -75.4513
       6 -75.2638       7 -75.3093       8 -75.4294       9 -75.4176      10 -75.3202
      11 -75.2391      12 -75.4777      13 -75.4449      14 -75.1770      15 -75.2773
      16 -75.4243      17 -75.4219      18 -58.9447      19 -58.8887      20 -58.9500
      21 -58.9334      22 -58.8984      23 -58.9409      24 -58.9238      25 -58.8782
      26 -75.8374      27 -75.9265      28 -75.9280      29 -75.9233      30 -75.8457
      31 -75.8418      32 -75.8784      33 -75.9021      34 -75.9157      35 -75.8930
      36 -75.8798      37 -75.9300      38 -75.8723      39 -75.9504      40 -75.7188
      41 -76.0083      42 -57.6706      43 -58.8724      44 -58.6976      45 -58.8183
      46 -58.6242      47 -58.8233      48 -58.5839      49 -58.8011      50 -58.8271
      51 -58.8116      52 -58.8500      53 -58.8161      54 -58.6337      55 -58.8620
      56 -58.5157      57 -58.8390      58 -58.8717      59 -58.8397      60 -58.8119
      61 -58.8109      62 -58.5726      63 -58.8941      64 -58.5599      65 -58.8400
      66 -58.8454      67 -58.8229      68 -57.7918      69 -58.7872      70 -58.5175
      71 -58.8462      72 -58.5682      73 -58.8051
```

The point-charge model gives +0.128 eV for the images. Beyond 5.37 Å the 36 far atoms' potentials differ from the model's by −0.040 V, with a scatter of 0.028 V. So E_corr = 0.128 − (−1)(−0.040) = +0.088 eV.

E_defect − E_perfect = −967.8262 − (−969.4426) = 1.616 eV.

With the second sampling of k the same atoms gave this.

```
   1 F= -.96805586E+03 E0= -.96805586E+03  d E =-.961846E-36  mag=    -0.0000
```

There the difference is −968.0559 − (−969.6592) = 1.603 eV. The error bar is √(0.013² + 0.028² + 0.002²), which is rounded to 0.03 eV.

Against the pure elements, with E_F = 0, E_f = 1.616 + (0.088) − (−3.410) + (−1)(3.887) = 1.23 ± 0.03 eV. It becomes 1.23 − (−0.37) = 1.60 eV when O-rich and 1.23 − (−0.11) = 1.34 eV when O-poor.

##### Charge −1, another start

VASP printed this energy after each step of the relaxation, in eV, and then these last iterations.

```
   1 F= -.96708769E+03 E0= -.96708764E+03  d E =-.103144E-03  mag=    -0.0000
   2 F= -.96724734E+03 E0= -.96724729E+03  d E =-.967247E+03  mag=    -0.0001
   3 F= -.96732890E+03 E0= -.96732886E+03  d E =-.967329E+03  mag=    -0.0000
   4 F= -.96742961E+03 E0= -.96742961E+03  d E =-.967430E+03  mag=    -0.0000
   5 F= -.96706229E+03 E0= -.96706229E+03  d E =-.967062E+03  mag=    -0.0000
   6 F= -.96751817E+03 E0= -.96751817E+03  d E =-.967518E+03  mag=    -0.0000
   7 F= -.96758269E+03 E0= -.96758269E+03  d E =-.967583E+03  mag=    -0.0000
   8 F= -.96762892E+03 E0= -.96762892E+03  d E =-.967629E+03  mag=    -0.0000
   9 F= -.96766992E+03 E0= -.96766992E+03  d E =-.967670E+03  mag=    -0.0000
  10 F= -.96769275E+03 E0= -.96769275E+03  d E =-.967693E+03  mag=     0.0000
  11 F= -.96771471E+03 E0= -.96771471E+03  d E =-.967715E+03  mag=     0.0000
  12 F= -.96773644E+03 E0= -.96773644E+03  d E =-.967736E+03  mag=    -0.0000
  13 F= -.96776575E+03 E0= -.96776575E+03  d E =-.967766E+03  mag=     0.0000
  14 F= -.96777966E+03 E0= -.96777966E+03  d E =-.967780E+03  mag=    -0.0000
  15 F= -.96778611E+03 E0= -.96778611E+03  d E =-.967786E+03  mag=    -0.0000
  16 F= -.96779131E+03 E0= -.96779131E+03  d E =-.967791E+03  mag=    -0.0000
  17 F= -.96779481E+03 E0= -.96779481E+03  d E =-.967795E+03  mag=    -0.0000
  18 F= -.96779528E+03 E0= -.96779528E+03  d E =-.967795E+03  mag=    -0.0000
  19 F= -.96779707E+03 E0= -.96779707E+03  d E =-.967797E+03  mag=    -0.0000
  20 F= -.96779470E+03 E0= -.96779470E+03  d E =-.967795E+03  mag=     0.0000
  21 F= -.96779739E+03 E0= -.96779739E+03  d E =-.967797E+03  mag=    -0.0000
  22 F= -.96779182E+03 E0= -.96779182E+03  d E =-.967792E+03  mag=    -0.0000
  23 F= -.96779782E+03 E0= -.96779782E+03  d E =-.967798E+03  mag=    -0.0000
  24 F= -.96779569E+03 E0= -.96779569E+03  d E =-.967796E+03  mag=    -0.0000
   1 F= -.96779782E+03 E0= -.96779782E+03  d E =-.509389E-30  mag=    -0.0000

       N       E                     dE             d eps       ncg     rms          rms(c)
DAV:   1    -0.967797858601E+03   -0.96780E+03   -0.25123E-04   936   0.695E-02    0.342E-02
DAV:   2    -0.967797854226E+03    0.43744E-05   -0.21554E-04   832   0.354E-02    0.360E-02
DAV:   3    -0.967797839237E+03    0.14990E-04   -0.25759E-05   736   0.124E-02    0.268E-02
DAV:   4    -0.967797815500E+03    0.23736E-04   -0.67076E-05   736   0.271E-02
   1 F= -.96779782E+03 E0= -.96779782E+03  d E =-.509389E-30  mag=    -0.0000

  free  energy   TOTEN  =      -967.79781550 eV
  energy  without entropy=     -967.79781550  energy(sigma->0) =     -967.79781550
```

It has 2 electrons more than the nominal charges would give. It started from the atoms of charge +1. In 25 steps F fell by 0.71 eV, E0 ended at −967.7978 eV, and the largest force ended at 0.067 eV/Å. The cell's moment is 0.00 μB, against 0.00 without the defect. The relaxation and the second sampling of k took 66 min of wall time on 16 CPU cores.

Its atoms are H 1, O 2 to 17, Ti 18 to 25, Mn 26 to 41 and Se 42 to 73. These are the relaxed atoms nearest to the defect, and any others that moved far, with the moments that VASP found in their spheres.

| Atom | From the defect (Å) | Offset x, y, z (Å) | Moved (Å) | Moment (μB) |
|---|---|---|---|---|
| H1 (the defect's) | 0.00 | 0.00 0.00 0.00 |  | 0.00 |
| O6 | 0.99 | 0.36 −0.58 −0.71 | 0.30 | 0.00 |
| Se54 | 2.42 | −1.09 0.23 2.15 | 0.06 | −0.02 |
| Mn33 | 2.43 | 0.81 −2.21 0.61 | 0.27 | −4.53 |
| Ti21 | 2.51 | −1.60 −1.44 −1.30 | 0.17 | 0.11 |
| Mn30 | 2.59 | 1.95 0.71 −1.54 | 0.41 | 4.53 |
| O17 | 2.72 | −2.66 −0.11 −0.56 | 0.09 | 0.01 |
| O8 | 2.90 | −1.37 −2.55 0.16 | 0.50 | −0.01 |
| O3 | 3.03 | 2.44 1.79 0.10 | 0.07 | 0.00 |
| O4 | 3.18 | −1.92 2.53 0.01 | 0.13 | −0.01 |
| Se57 | 3.34 | 2.56 −0.58 2.07 | 0.09 | −0.01 |
| Ti22 | 3.39 | −3.11 1.22 0.58 | 0.08 | −0.02 |
| Mn29 | 3.42 | 1.05 3.18 0.69 | 0.05 | −4.49 |
| Se44 | 3.45 | 0.01 2.05 −2.77 | 0.04 | 0.00 |
| Ti24 | 4.75 | −2.89 −3.76 0.31 | 0.34 | −0.04 |
| Se72 | 4.85 | −3.32 −2.69 −2.30 | 0.66 | −0.01 |

VASP's levels round the last filled one were these, in eV.

```
 spin component 1
 k-point     1 :       0.2300    0.2280    0.2500
  band No.  band energies     occupation
    284       3.3934      1.00000
    285       3.6011      1.00000
    286       3.6676      1.00000
    287       3.8045      1.00000
    288       3.8487      1.00000
    289       4.1271      1.00000
    290       4.9723      0.00000
    291       5.0294      0.00000
    292       5.0837      0.00000
    293       5.1377      0.00000
    294       5.1677      0.00000
    295       5.2248      0.00000
 spin component 2
 k-point     1 :       0.2300    0.2280    0.2500
  band No.  band energies     occupation
    284       3.5183      1.00000
    285       3.6278      1.00000
    286       3.7017      1.00000
    287       3.7893      1.00000
    288       3.8123      1.00000
    289       4.1296      1.00000
    290       4.9548      0.00000
    291       5.0366      0.00000
    292       5.0953      0.00000
    293       5.1479      0.00000
    294       5.2075      0.00000
    295       5.2423      0.00000
```

The mean potential at the atoms differs from the perfect cell's so that −0.037 eV is added to each, and the perfect cell's highest filled level, 3.838 eV, is taken away. The shares are from VASP's projections on the atoms.

| Spin | Band | Level (eV) | Filling | Atoms spanned | Largest shares |
|---|---|---|---|---|---|
| up | 289 | 0.25 | 1.00 | 7.7 | Se69 29%, Se72 12%, Ti21 11% |
| up | 290 | 1.10 | 0.00 | 11.3 | Ti19 15%, Ti21 13%, Ti20 13% |
| down | 289 | 0.26 | 1.00 | 9.1 | Se69 26%, Se72 12%, Mn36 11% |
| down | 290 | 1.08 | 0.00 | 11 | Ti25 14%, Ti18 12%, Ti24 12% |

VASP's potentials at the atoms were these, in eV.

```
       1 -38.2853       2 -75.2842       3 -75.3093       4 -75.4220       5 -75.4405
       6 -76.0214       7 -75.3231       8 -75.4346       9 -75.4700      10 -75.3216
      11 -75.2304      12 -75.4565      13 -75.4918      14 -75.2603      15 -75.0340
      16 -75.4849      17 -75.4602      18 -58.9779      19 -58.9383      20 -58.9760
      21 -58.6255      22 -58.8944      23 -58.8592      24 -58.8906      25 -58.9713
      26 -75.9152      27 -75.9368      28 -75.9338      29 -75.8970      30 -75.9859
      31 -75.9127      32 -75.8503      33 -75.7782      34 -75.9097      35 -75.6265
      36 -75.5734      37 -75.8795      38 -75.7205      39 -76.1260      40 -75.9082
      41 -75.9166      42 -58.8174      43 -58.8625      44 -58.8643      45 -58.8075
      46 -58.5984      47 -58.7639      48 -58.6690      49 -58.7237      50 -58.8294
      51 -58.6213      52 -58.8506      53 -58.8954      54 -58.6521      55 -58.7989
      56 -58.6097      57 -58.7025      58 -58.8930      59 -58.7622      60 -58.7871
      61 -58.8492      62 -58.4435      63 -58.9309      64 -58.5744      65 -58.8266
      66 -58.8172      67 -58.8421      68 -58.7954      69 -57.2701      70 -58.5497
      71 -58.7946      72 -57.9107      73 -58.7790
```

Se69, 6.1 Å away, lies 1.6 V from the far atoms' median. So the alignment leaves out Mn35, Mn36, Mn38 and Se69.

The point-charge model gives +0.128 eV for the images. Beyond 5.37 Å the 32 remaining far atoms' potentials differ from the model's by −0.041 V, with a scatter of 0.073 V. So E_corr = 0.128 − (−1)(−0.041) = +0.086 eV.

E_defect − E_perfect = −967.7978 − (−969.4426) = 1.645 eV.

With the second sampling of k the same atoms gave this.

```
   1 F= -.96793497E+03 E0= -.96793497E+03  d E =-.554103E-36  mag=    -0.0000
```

There the difference is −967.9350 − (−969.6592) = 1.724 eV. The error bar is √(0.079² + 0.073² + 0.003²), which is rounded to 0.11 eV.

Against the pure elements, with E_F = 0, E_f = 1.645 + (0.086) − (−3.410) + (−1)(3.887) = 1.25 ± 0.11 eV. It becomes 1.25 − (−0.37) = 1.63 eV when O-rich and 1.25 − (−0.11) = 1.36 eV when O-poor. The first start shown for this charge has a formation energy lower by 0.027 eV, and that one counts.

##### Charge −1, another start, started in void 1, away from the host's anions

VASP printed this energy after each step of the relaxation, in eV, and then these last iterations.

```
   1 F= -.96582307E+03 E0= -.96582307E+03  d E =-.105773E-16  mag=    -0.0000
   2 F= -.96647473E+03 E0= -.96647473E+03  d E =-.966475E+03  mag=    -0.0000
   3 F= -.96695455E+03 E0= -.96695455E+03  d E =-.966955E+03  mag=    -0.0000
   4 F= -.96720250E+03 E0= -.96720250E+03  d E =-.967203E+03  mag=     0.0000
   5 F= -.96723502E+03 E0= -.96723502E+03  d E =-.967235E+03  mag=     0.0000
   6 F= -.96745571E+03 E0= -.96745571E+03  d E =-.967456E+03  mag=     0.0000
   7 F= -.96755163E+03 E0= -.96755163E+03  d E =-.967552E+03  mag=     0.0000
   8 F= -.96759755E+03 E0= -.96759755E+03  d E =-.967598E+03  mag=     0.0000
   9 F= -.96761534E+03 E0= -.96761534E+03  d E =-.967615E+03  mag=     0.0000
  10 F= -.96762485E+03 E0= -.96762485E+03  d E =-.967625E+03  mag=     0.0000
  11 F= -.96762633E+03 E0= -.96762633E+03  d E =-.967626E+03  mag=     0.0000
  12 F= -.96763016E+03 E0= -.96763016E+03  d E =-.967630E+03  mag=     0.0000
  13 F= -.96762390E+03 E0= -.96762390E+03  d E =-.967624E+03  mag=     0.0000
  14 F= -.96763062E+03 E0= -.96763062E+03  d E =-.967631E+03  mag=     0.0000
  15 F= -.96762147E+03 E0= -.96762147E+03  d E =-.967621E+03  mag=     0.0000
  16 F= -.96763322E+03 E0= -.96763322E+03  d E =-.967633E+03  mag=     0.0000
  17 F= -.96763270E+03 E0= -.96763270E+03  d E =-.967633E+03  mag=     0.0000
  18 F= -.96763430E+03 E0= -.96763430E+03  d E =-.967634E+03  mag=     0.0000
  19 F= -.96762563E+03 E0= -.96762563E+03  d E =-.967626E+03  mag=     0.0000
   1 F= -.96762564E+03 E0= -.96762564E+03  d E =-.963695E-44  mag=     0.0000

       N       E                     dE             d eps       ncg     rms          rms(c)
DAV:   1    -0.967625696435E+03   -0.96763E+03   -0.58406E-04  1232   0.748E-02    0.469E-02
DAV:   2    -0.967625677784E+03    0.18651E-04   -0.24365E-04   848   0.370E-02    0.439E-02
DAV:   3    -0.967625649221E+03    0.28563E-04   -0.10323E-04   752   0.213E-02    0.237E-02
DAV:   4    -0.967625642538E+03    0.66838E-05   -0.12714E-04   736   0.239E-02
   1 F= -.96762564E+03 E0= -.96762564E+03  d E =-.963695E-44  mag=     0.0000

  free  energy   TOTEN  =      -967.62564254 eV
  energy  without entropy=     -967.62564254  energy(sigma->0) =     -967.62564254
```

It has 2 electrons more than the nominal charges would give. It started from the perfect crystal's positions, slightly shaken. In 20 steps F fell by 1.80 eV, E0 ended at −967.6256 eV, and the largest force ended at 0.132 eV/Å. The cell's moment is 0.00 μB, against 0.00 without the defect. The relaxation and the second sampling of k took 41 min of wall time on 16 CPU cores.

Its atoms are H 1, O 2 to 17, Ti 18 to 25, Mn 26 to 41 and Se 42 to 73. These are the relaxed atoms nearest to the defect, and any others that moved far, with the moments that VASP found in their spheres.

| Atom | From the defect (Å) | Offset x, y, z (Å) | Moved (Å) | Moment (μB) |
|---|---|---|---|---|
| H1 (the defect's) | 0.00 | 0.00 0.00 0.00 |  | 0.00 |
| Se45 | 1.51 | 0.76 −1.21 0.48 | 0.27 | 0.00 |
| Se68 | 2.50 | −1.63 1.22 1.44 | 0.07 | 0.00 |
| Se59 | 2.58 | 0.44 1.23 −2.22 | 0.11 | 0.00 |
| Mn39 | 2.64 | 2.49 0.31 −0.82 | 0.10 | 4.45 |
| Mn40 | 2.72 | −1.21 −2.32 −0.77 | 0.07 | −4.45 |
| Mn26 | 2.84 | 0.05 −0.34 2.82 | 0.05 | 4.51 |
| Se42 | 3.00 | −2.81 −0.73 0.73 | 0.06 | 0.00 |
| Se70 | 3.06 | −0.88 −0.63 −2.86 | 0.05 | −0.03 |
| Mn36 | 3.18 | −1.11 2.87 −0.79 | 0.06 | −4.45 |
| Se72 | 3.24 | 2.23 1.95 1.30 | 0.07 | 0.02 |
| Se69 | 3.92 | 0.88 3.77 0.64 | 0.03 | 0.00 |
| O2 | 4.08 | −1.33 −1.73 3.44 | 0.02 | 0.00 |
| Se47 | 4.20 | −3.09 1.86 −2.16 | 0.01 | −0.01 |
| Se48 | 4.45 | 2.20 −3.49 1.66 | 0.41 | 0.02 |

VASP's levels round the last filled one were these, in eV.

```
 spin component 1
 k-point     1 :       0.2300    0.2280    0.2500
  band No.  band energies     occupation
    284       3.3676      1.00000
    285       3.5517      1.00000
    286       3.6588      1.00000
    287       3.7440      1.00000
    288       3.7802      1.00000
    289       3.8904      1.00000
    290       4.9948      0.00000
    291       5.0904      0.00000
    292       5.1144      0.00000
    293       5.1448      0.00000
    294       5.1778      0.00000
    295       5.2189      0.00000
 spin component 2
 k-point     1 :       0.2300    0.2280    0.2500
  band No.  band energies     occupation
    284       3.4710      1.00000
    285       3.5647      1.00000
    286       3.6586      1.00000
    287       3.7128      1.00000
    288       3.7352      1.00000
    289       3.7564      1.00000
    290       4.9876      0.00000
    291       5.0848      0.00000
    292       5.1270      0.00000
    293       5.1926      0.00000
    294       5.2138      0.00000
    295       5.2522      0.00000
```

The mean potential at the atoms differs from the perfect cell's so that −0.034 eV is added to each, and the perfect cell's highest filled level, 3.838 eV, is taken away. The shares are from VASP's projections on the atoms.

| Spin | Band | Level (eV) | Filling | Atoms spanned | Largest shares |
|---|---|---|---|---|---|
| up | 289 | 0.02 | 1.00 | 17.9 | Se48 18%, Mn27 8%, Se72 5% |
| up | 290 | 1.12 | 0.00 | 7.8 | Ti19 21%, Ti22 20%, Ti21 14% |
| down | 289 | −0.12 | 1.00 | 30.5 | Mn32 7%, Se58 5%, Se51 5% |
| down | 290 | 1.12 | 0.00 | 8.3 | Ti19 20%, Ti22 18%, Ti21 15% |

VASP's potentials at the atoms were these, in eV.

```
       1 -35.8905       2 -75.3252       3 -75.1374       4 -75.4810       5 -75.3996
       6 -75.2416       7 -75.3010       8 -75.4195       9 -75.4408      10 -74.9617
      11 -75.3029      12 -75.3602      13 -75.4733      14 -75.2971      15 -75.2548
      16 -75.4556      17 -75.4826      18 -58.9219      19 -58.9627      20 -58.9532
      21 -58.9413      22 -58.9524      23 -58.7532      24 -58.9064      25 -58.8753
      26 -75.9144      27 -75.8189      28 -75.8977      29 -75.8731      30 -75.8568
      31 -75.9213      32 -75.9163      33 -75.9279      34 -75.8489      35 -75.9634
      36 -75.9036      37 -75.7985      38 -75.8957      39 -75.8799      40 -75.8746
      41 -75.9150      42 -58.8463      43 -58.8252      44 -58.8576      45 -58.3517
      46 -58.5790      47 -58.8357      48 -57.2044      49 -58.7840      50 -58.8874
      51 -58.8138      52 -58.8690      53 -58.7873      54 -58.5810      55 -58.8636
      56 -58.5732      57 -58.8506      58 -58.7687      59 -58.7619      60 -58.7429
      61 -58.8312      62 -58.5504      63 -58.9128      64 -58.5964      65 -58.8834
      66 -58.7779      67 -58.8134      68 -58.8475      69 -58.8569      70 -58.5289
      71 -58.8802      72 -58.5887      73 -58.8904
```

The point-charge model gives +0.128 eV for the images. Beyond 5.37 Å the 40 far atoms' potentials differ from the model's by −0.053 V, with a scatter of 0.071 V. So E_corr = 0.128 − (−1)(−0.053) = +0.074 eV.

E_defect − E_perfect = −967.6256 − (−969.4426) = 1.817 eV.

With the second sampling of k the same atoms gave this.

```
   1 F= -.96778533E+03 E0= -.96778533E+03  d E =-.645657E-18  mag=    -0.0000
```

There the difference is −967.7853 − (−969.6592) = 1.874 eV. The error bar is √(0.057² + 0.071² + 0.015²), which is rounded to 0.09 eV.

Against the pure elements, with E_F = 0, E_f = 1.817 + (0.074) − (−3.410) + (−1)(3.887) = 1.41 ± 0.09 eV. It becomes 1.41 − (−0.37) = 1.79 eV when O-rich and 1.41 − (−0.11) = 1.52 eV when O-poor. The first start shown for this charge has a formation energy lower by 0.187 eV, and that one counts.

##### Its transition levels

Its lowest states cross where E_F = (0.49 − (−0.16))/1 = 0.65 eV, from +1 to 0 and E_F = (1.23 − (0.49))/1 = 0.73 eV, from 0 to −1.

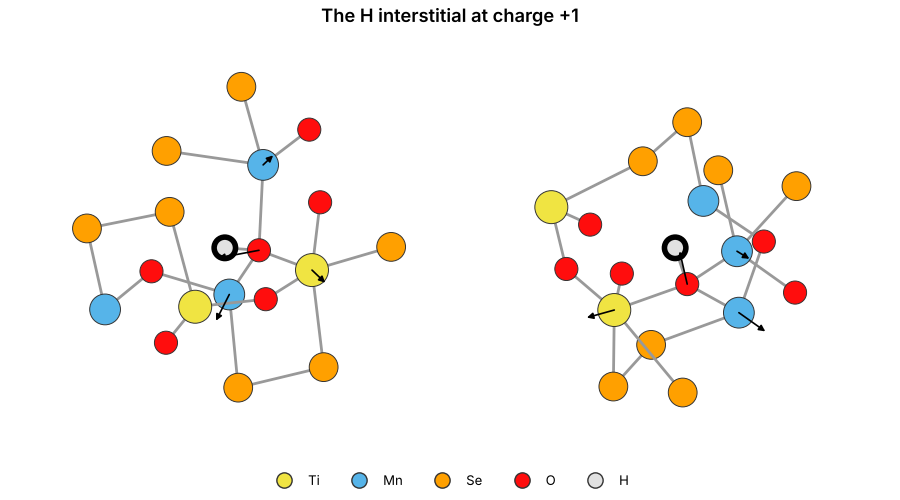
The relaxed atoms within 4.3 Å of the H interstitial at charge +1, in two views. The defect's own atom has a thick black ring. An arrow starts at an atom's new place and shows the move that brought it there, 4 times enlarged, where that is over 0.1 Å.

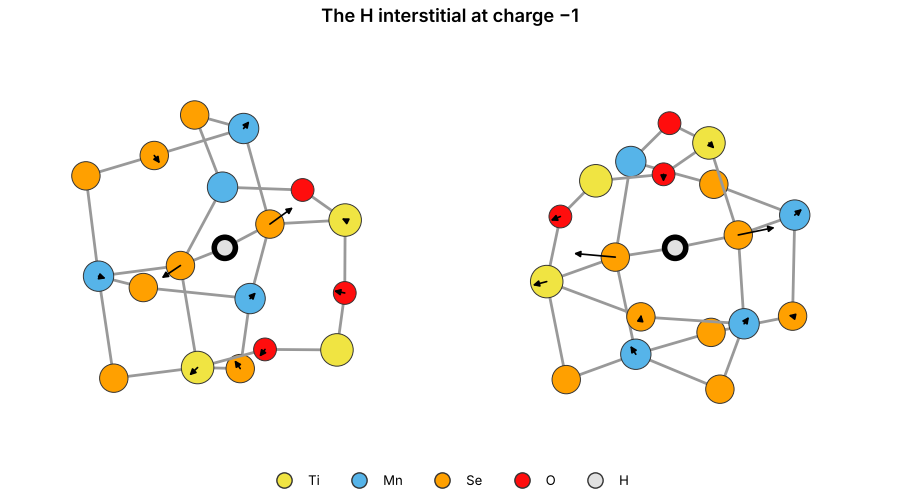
The relaxed atoms within 4.3 Å of the H interstitial at charge −1, in two views. The defect's own atom has a thick black ring. An arrow starts at an atom's new place and shows the move that brought it there, 2 times enlarged, where that is over 0.1 Å.

### All the dopants' energies

| Dopant | Charge | O-rich (eV) | O-poor (eV) | Error bar (eV) |
|---|---|---|---|---|
| Al-on-Mn substitute | +1 | 1.78 | 0.99 | 0.04 |
| Al-on-Mn substitute | 0 | 2.57 | 1.78 | 0.01 |
| Al-on-Mn substitute | −1 | 3.34 | 2.55 | 0.12 |
| Ga-on-Ti substitute | −1 | 1.14 | 2.20 | 0.04 |
| Br-on-Se substitute | +1 | 1.66 | 1.66 | 0.03 |
| Br-on-Se substitute | 0 | 1.44 | 1.44 | 0.02 |
| Br-on-Se substitute | −1 | 1.66 | 1.66 | 0.06 |
| Nb-on-Ti substitute | +1 | 0.10 | 0.68 | 0.03 |
| Nb-on-Ti substitute | 0 | 0.82 | 1.40 | 0.01 |
| Nb-on-Ti substitute | −1 | 1.88 | 2.45 | 0.05 |
| N-on-O substitute | −1 | 1.63 | 1.36 | 0.03 |
| F-on-O substitute | +1 | 0.46 | −0.07 | 0.03 |
| F-on-O substitute | 0 | 1.14 | 0.62 | 0.02 |
| F-on-O substitute | −1 | 2.18 | 1.65 | 0.05 |
| H interstitial | +1 | 0.21 | −0.05 | 0.05 |
| H interstitial | 0 | 0.87 | 0.60 | 0.03 |
| H interstitial | −1 | 1.60 | 1.34 | 0.03 |

These are for a Fermi level at the valence band's top. A value that stays negative at the crystal's own Fermi level means that the dopant would alloy with it, or form a compound that wasn't counted.

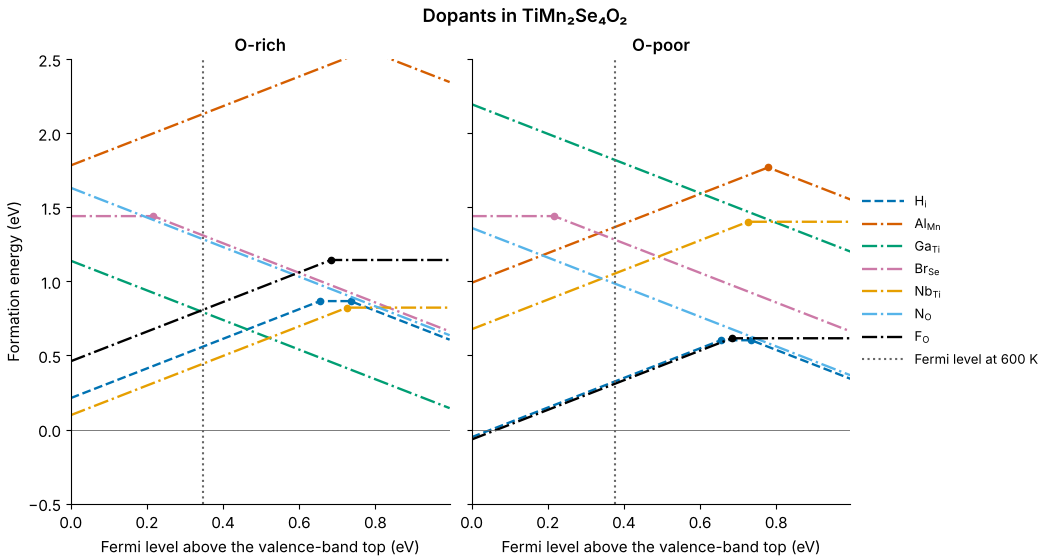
Each dopant's formation energy against the Fermi level, in the lowest of the charge states that gave an energy, under O-rich and O-poor conditions. A line's slope is the charge, and a dot is a transition level. Each dopant is as rich as its element and the binaries that were calculated allow, and its subscript is the site that it takes, or i between the sites. The dotted line is the Fermi level at which the undoped crystal is neutral at 600 K. Lines above 2.5 eV or below −0.5 eV are cut off.

| Dopant | Transition levels (eV above the valence band's top) |
|---|---|
| Al-on-Mn substitute | (+1/−1) at 0.78 ± 0.06 |
| Ga-on-Ti substitute | −1 throughout, of the charges tried; at 0 its hole stayed in the band and is taken as free, though another start might trap it |
| Br-on-Se substitute | (0/−1) at 0.22 ± 0.06 |
| Nb-on-Ti substitute | (+1/0) at 0.73 ± 0.03 |
| N-on-O substitute | −1 throughout, of the charges tried; at 0 its hole stayed in the band and is taken as free, though another start might trap it |
| F-on-O substitute | (+1/0) at 0.68 ± 0.02; at 0 the electron is mainly on a host Ti |
| H interstitial | (+1/0) at 0.65 ± 0.06; (0/−1) at 0.73 ± 0.05; at 0 the electron has its largest share, 48%, on a host Ti |

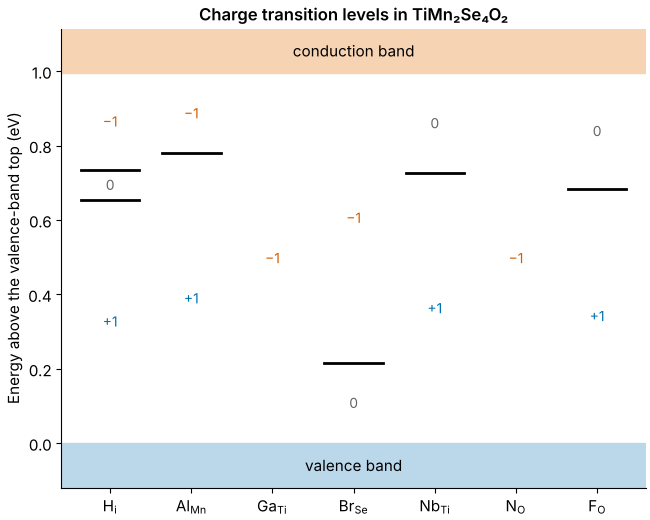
Each dopant's transition levels in the gap, as black bars, with the charge that it takes for a Fermi level between them. Only some charges were tried, so a level can be missing, most of all for a dear defect. One without a bar keeps one of those charges across the gap, and a range too narrow for a label has none.

### What doping would give

For each dopant the neutrality of the crystal was solved again, with 1.0×10¹⁸ of its atoms per cm³ put in whether or not they would dissolve. The native defects reach equilibrium with them at 600 K, and all are then frozen and cooled to 300 K. Where native defects are cheap they take up a dopant's charge, and the carriers stay near the undoped crystal's, which has 2.3×10¹⁷ holes and 1.8×10⁵ electrons per cm³ when O-rich and 6.3×10¹⁰ holes and 6.8×10¹¹ electrons per cm³ when O-poor.

| Dopant | Condition | Fermi level at 600 K (eV) | Commonest native defect (cm⁻³) | Fermi level at 300 K (eV) | Free holes (cm⁻³) | Free electrons (cm⁻³) | Self-trapped carriers (cm⁻³) | The sought free carrier, middle 68% of 150 draws from the error bars |
|---|---|---|---|---|---|---|---|---|
| Al-on-Mn substitute | O-rich | 0.42 | Se-on-O antisite, 2.6×10¹⁹ | 0.19 | 4.8×10¹⁶ | 8.9×10⁵ | not calculated | electrons, 2.9×10⁵ to 2.4×10¹¹ |
| Al-on-Mn substitute | O-poor | 0.48 | Se-on-O antisite, 5.8×10²¹ | 0.71 | 9.5×10⁷ | 4.5×10¹⁴ | not calculated | electrons, 5.8×10¹¹ to 1.3×10¹⁵ |
| Ga-on-Ti substitute | O-rich | 0.27 | Se-on-O antisite, 2.6×10¹⁹ | 0.11 | 1.1×10¹⁸ | 4.1×10⁴ | not calculated | holes, 1.0×10¹⁸ to 1.2×10¹⁸ |
| Ga-on-Ti substitute | O-poor | 0.27 | Se-on-O antisite, 5.8×10²¹ | 0.11 | 9.9×10¹⁷ | 4.3×10⁴ | not calculated | holes, 9.6×10¹⁷ to 9.9×10¹⁷ |
| Br-on-Se substitute | O-rich | 0.28 | Se-on-O antisite, 2.6×10¹⁹ | 0.16 | 1.5×10¹⁷ | 2.8×10⁵ | not calculated | holes, 9.7×10¹⁶ to 4.5×10¹⁷ |
| Br-on-Se substitute | O-poor | 0.28 | Se-on-O antisite, 5.8×10²¹ | 0.17 | 1.1×10¹⁷ | 3.9×10⁵ | not calculated | holes, 3.7×10¹⁶ to 3.4×10¹⁷ |
| Nb-on-Ti substitute | O-rich | 0.42 | Se-on-O antisite, 2.6×10¹⁹ | 0.19 | 4.6×10¹⁶ | 9.3×10⁵ | not calculated | electrons, 2.9×10⁵ to 6.8×10¹¹ |
| Nb-on-Ti substitute | O-poor | 0.48 | Se-on-O antisite, 5.8×10²¹ | 0.70 | 1.2×10⁸ | 3.5×10¹⁴ | not calculated | electrons, 5.8×10¹¹ to 1.2×10¹⁵ |
| N-on-O substitute | O-rich | 0.27 | Se-on-O antisite, 2.6×10¹⁹ | 0.11 | 1.1×10¹⁸ | 4.1×10⁴ | not calculated | holes, 1.0×10¹⁸ to 1.2×10¹⁸ |
| N-on-O substitute | O-poor | 0.27 | Se-on-O antisite, 5.8×10²¹ | 0.11 | 9.9×10¹⁷ | 4.3×10⁴ | not calculated | holes, 9.6×10¹⁷ to 9.9×10¹⁷ |
| F-on-O substitute | O-rich | 0.42 | Se-on-O antisite, 2.6×10¹⁹ | 0.19 | 4.3×10¹⁶ | 1.0×10⁶ | not calculated | electrons, 2.9×10⁵ to 1.0×10¹² |
| F-on-O substitute | O-poor | 0.48 | Se-on-O antisite, 5.8×10²¹ | 0.69 | 2.0×10⁸ | 2.2×10¹⁴ | not calculated | electrons, 5.7×10¹¹ to 5.0×10¹⁴ |
| H interstitial | O-rich | 0.42 | Se-on-O antisite, 2.6×10¹⁹ | 0.19 | 3.8×10¹⁶ | 1.1×10⁶ | not calculated | electrons, 2.9×10⁵ to 9.4×10¹¹ |
| H interstitial | O-poor | 0.48 | Se-on-O antisite, 5.8×10²¹ | 0.67 | 3.5×10⁸ | 1.2×10¹⁴ | not calculated | electrons, 4.3×10¹¹ to 2.0×10¹⁴ |

### Limits

Each dopant was tried on one site, from one start for each charge, and all of hydrogen's charges started from its neutral structure, and −1 was also started in the void furthest from the anions, where it may have bonded to a cation. Hydrogen at +1 was also started on the O whose potential most favours a proton, and at 0 and −1 from the lowest proton's atoms. One that would rather sit elsewhere, or pair with a native defect, could compensate itself, and that wasn't tested. The error bars leave out the cell's size and the functional.

## Bound pairs of defects in polymorph F1 of TiMn₂Se₄O₂

Defects of opposite charge attract, and two antisites that undo each other can sit side by side. So the cheapest neutral exchanges or pairs of vacancies were put in one cell and relaxed, the first on its chosen site and the second on the nearest site of its kind. A vacancy near its own interstitial wasn't tried. Such a pair may heal, but where it doesn't it can be much cheaper than the two apart. Such a cell is neutral, but its dipole still meets its images. That is taken away as for two point charges, of the size that the two have when apart, in the static permittivity, and half of it joins the error bar, taken at their nominal charges if those are larger.

The supercell of 72 atoms, the settings of VASP's r²SCAN+rVV10+U, the formation energy and the crystal's chemical potentials are those of the native point defects. There the perfect cell's energy was −969.4426 eV, and the band edges gave E_v = 3.887 eV and a gap of 1.00 eV.

### The O-on-Se antisite with the Se-on-O antisite

The two sites are 3.55 Å apart in the perfect crystal. VASP printed this energy after each step of the relaxation, in eV, and then these last iterations.

```
   1 F= -.95659911E+03 E0= -.95659911E+03  d E =-.414373E-37  mag=     0.0000
   2 F= -.96350091E+03 E0= -.96350091E+03  d E =-.963501E+03  mag=     0.0000
   3 F= -.96576547E+03 E0= -.96576547E+03  d E =-.965765E+03  mag=    -0.0000
   4 F= -.96639315E+03 E0= -.96639315E+03  d E =-.966393E+03  mag=    -0.0000
   5 F= -.96658663E+03 E0= -.96658663E+03  d E =-.966587E+03  mag=     0.0000
   6 F= -.96669535E+03 E0= -.96669535E+03  d E =-.966695E+03  mag=     0.0000
   7 F= -.96673487E+03 E0= -.96673487E+03  d E =-.966735E+03  mag=     0.0000
   8 F= -.96675988E+03 E0= -.96675988E+03  d E =-.966760E+03  mag=     0.0000
   9 F= -.96677832E+03 E0= -.96677832E+03  d E =-.966778E+03  mag=     0.0000
  10 F= -.96679353E+03 E0= -.96679353E+03  d E =-.966794E+03  mag=    -0.0000
  11 F= -.96680286E+03 E0= -.96680286E+03  d E =-.966803E+03  mag=    -0.0000
  12 F= -.96683589E+03 E0= -.96683589E+03  d E =-.966836E+03  mag=     0.0000
  13 F= -.96685491E+03 E0= -.96685491E+03  d E =-.966855E+03  mag=     0.0000
  14 F= -.96686557E+03 E0= -.96686557E+03  d E =-.966866E+03  mag=     0.0000
  15 F= -.96687164E+03 E0= -.96687164E+03  d E =-.966872E+03  mag=     0.0000
  16 F= -.96686996E+03 E0= -.96686996E+03  d E =-.966870E+03  mag=     0.0000
  17 F= -.96687514E+03 E0= -.96687514E+03  d E =-.966875E+03  mag=     0.0000
  18 F= -.96687593E+03 E0= -.96687593E+03  d E =-.966876E+03  mag=     0.0000
  19 F= -.96688186E+03 E0= -.96688186E+03  d E =-.966882E+03  mag=     0.0000
  20 F= -.96687584E+03 E0= -.96687584E+03  d E =-.966876E+03  mag=     0.0000
  21 F= -.96688565E+03 E0= -.96688565E+03  d E =-.966886E+03  mag=     0.0000
  22 F= -.96688391E+03 E0= -.96688391E+03  d E =-.966884E+03  mag=     0.0000
  23 F= -.96688778E+03 E0= -.96688778E+03  d E =-.966888E+03  mag=     0.0000
  24 F= -.96688648E+03 E0= -.96688648E+03  d E =-.966886E+03  mag=     0.0000
  25 F= -.96688642E+03 E0= -.96688642E+03  d E =-.966886E+03  mag=     0.0000
  26 F= -.96688783E+03 E0= -.96688783E+03  d E =-.966888E+03  mag=     0.0000
   1 F= -.96688924E+03 E0= -.96688924E+03  d E =-.137383E-22  mag=     0.0000

       N       E                     dE             d eps       ncg     rms          rms(c)
DAV:   1    -0.966889278832E+03   -0.96689E+03   -0.22094E-04   928   0.710E-02    0.342E-02
DAV:   2    -0.966889275237E+03    0.35947E-05   -0.24054E-04   832   0.381E-02    0.367E-02
DAV:   3    -0.966889265151E+03    0.10086E-04   -0.26023E-05   752   0.128E-02    0.282E-02
DAV:   4    -0.966889241114E+03    0.24037E-04   -0.35293E-05   752   0.226E-02
   1 F= -.96688924E+03 E0= -.96688924E+03  d E =-.137383E-22  mag=     0.0000

  free  energy   TOTEN  =      -966.88924111 eV
  energy  without entropy=     -966.88924111  energy(sigma->0) =     -966.88924111
```

With the other k-point the same atoms gave this.

```
   1 F= -.96709072E+03 E0= -.96709072E+03  d E =-.581875E-47  mag=    -0.0000
```

Among the native defects, the two relaxed states gave these values.

| State | E_defect − E_perfect (eV) | Far atoms' constant (V) | E_corr (eV) | E_f against the pure elements, at E_F = 0 (eV) |
|---|---|---|---|---|
| O-on-Se antisite at 0 | 7.469 | 0.000 | 0.000 | −1.01 |
| Se-on-O antisite at 0 | −5.587 | 0.000 | 0.000 | 2.90 |

The pair's cell lies −966.8892 − (−969.4426) = 2.553 eV from the perfect one, and its largest force ended at 0.068 eV/Å. The relaxation and the second sampling of k took 122 min of wall time on 16 CPU cores. Far apart the two are cheapest at charges 0 and 0, where they cost (7.469) + (0.000) + (−5.587) + (0.000) = 1.882 eV, counting each one's difference and its correction. Their binding energy is 1.882 − (2.553) = −0.67 ± 0.05 eV, where a positive value means that they attract. The error bar covers the k-points, the corrections and the three relaxations, and leaves out strain between images and the functional. An exchange adds and removes nothing, so the pair costs 2.55 eV under any conditions.

At the undoped crystal's Fermi level at 600 K a lone defect can take another charge. In their lowest charges there, the two cost 1.40 eV when O-rich and 1.37 eV when O-poor, so against those the neutral pair is bound by −1.15 and −1.18 eV, to within 0.15 by the three cells' error bars and the Fermi level's. A charged pair wasn't tried, and could bind more.

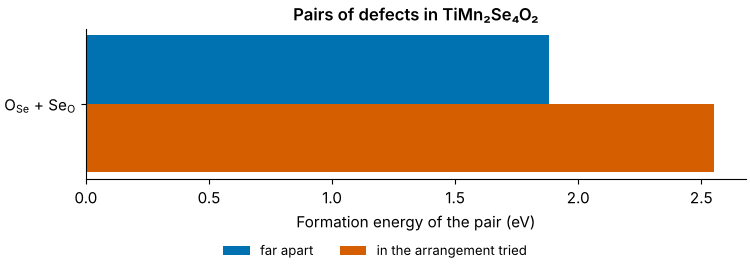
Each neutral pair's formation energy with its two defects far apart, and with the second on the nearest site of its kind to the first one's chosen site, which needn't be the closest pair in the crystal. The difference is their binding energy. A subscript is the site.

One arrangement of each pair was tried: the first defect on its chosen site, and the second on the nearest to that, which needn't be its own best. Another may bind more strongly. Its spins weren't searched, and needn't have ended as in the lone defects.

## Optical transitions of the defects in polymorph F1 of TiMn₂Se₄O₂

Light moves an electron faster than the atoms can follow. So a defect absorbs at its level's distance from a band plus the energy by which its new charge then relaxes, and emits at that distance less the relaxation of its old one. Each of those relaxation energies needs one charge calculated with the atoms where the other charge had left them.

The supercell of 72 atoms, the settings of VASP's r²SCAN+rVV10+U, the formation energy and the crystal's chemical potentials are those of the native point defects. There the perfect cell's energy was −969.4426 eV, and the band edges gave E_v = 3.887 eV and a gap of 1.00 eV.

In such a cell the atoms screen the old charge q′, and only the electrons screen the new one, q. A unit charge's images cost 0.2630 eV with the electronic permittivity (as DFT gave it for the dielectric response, with principal values of 5.85, 7.42 and 8.15) and 0.1276 eV with the static one, so the relaxed atoms hold a charge p = −q′(1 − 0.1276/0.2630). After Gake, Kumagai, Freysoldt and Oba, the correction is then the old charge's own, less 0.2630(q′ + p)², plus 0.2630(q + p)², less (q + p)C + (q − q′)C′. C is the constant by which the sudden change of potential at the far atoms differs from a point charge's, and C′ is the old charge's such constant, from its table. That point charge is put on the atom with the largest share of the orbital, if that is over a quarter, and otherwise on the defect. A transition's error bar has those two constants' scatter and the two states' change with k. Levels in the gap were taken with common defects first. The list needn't be complete, and some of its defects may be rare.

### The Se-on-O antisite (0/−1)

Among the native defects, the two relaxed states gave these values.

| State | E_defect − E_perfect (eV) | Far atoms' constant (V) | E_corr (eV) | E_f against the pure elements, at E_F = 0 (eV) |
|---|---|---|---|---|
| Se-on-O antisite at 0 | −5.587 | 0.000 | 0.000 | 2.90 |
| Se-on-O antisite at −1 | −0.750 | −0.147 | −0.019 | 3.83 |

At charge 0, with the atoms of charge −1, VASP ended with these iterations and levels, in eV.

```
       N       E                     dE             d eps       ncg     rms          rms(c)
...
DAV:  23    -0.974540818275E+03   -0.82536E-02   -0.25802E-02  1744   0.346E-01    0.530E-01
DAV:  24    -0.974545020777E+03   -0.42025E-02   -0.71174E-03  1552   0.182E-01    0.267E-01
DAV:  25    -0.974547384514E+03   -0.23637E-02   -0.39687E-03  1672   0.128E-01    0.145E-01
DAV:  26    -0.974548023720E+03   -0.63921E-03   -0.36273E-04  1032   0.492E-02    0.939E-02
DAV:  27    -0.974548425445E+03   -0.40173E-03   -0.48696E-04  1248   0.542E-02    0.441E-02
DAV:  28    -0.974548458175E+03   -0.32730E-04   -0.12153E-04   816   0.281E-02
   1 F= -.97454846E+03 E0= -.97454846E+03  d E =-.328470E-17  mag=    -0.0000

  free  energy   TOTEN  =      -974.54845817 eV
  energy  without entropy=     -974.54845817  energy(sigma->0) =     -974.54845817

 spin component 1
 k-point     1 :       0.2300    0.2280    0.2500
  band No.  band energies     occupation
    283       3.4856      1.00000
    284       3.5555      1.00000
    285       3.7202      1.00000
    286       3.8490      1.00000
    287       3.8913      1.00000
    288       4.0020      1.00000
    289       4.4559      0.00000
    290       5.0698      0.00000
    291       5.1340      0.00000
    292       5.1759      0.00000
    293       5.1948      0.00000
    294       5.2090      0.00000
 spin component 2
 k-point     1 :       0.2300    0.2280    0.2500
  band No.  band energies     occupation
    283       3.5291      1.00000
    284       3.6754      1.00000
    285       3.6895      1.00000
    286       3.7866      1.00000
    287       3.8368      1.00000
    288       3.9106      1.00000
    289       4.2804      0.00000
    290       5.0792      0.00000
    291       5.1456      0.00000
    292       5.1868      0.00000
    293       5.2228      0.00000
    294       5.2596      0.00000
```

This single point took 18 min of wall time on 16 CPU cores. Its potentials at the atoms were these, and are compared with those of the old charge's relaxed cell. Its atoms are O 1 to 15, Ti 16 to 23, Mn 24 to 39 and Se 40 to 72.

```
       1 -75.2082       2 -75.3829       3 -75.4232       4 -75.1710       5 -75.1169
       6 -75.4738       7 -75.3565       8 -75.1779       9 -75.2347      10 -75.3802
      11 -75.3977      12 -75.2245      13 -75.1772      14 -75.3286      15 -75.4369
      16 -58.8063      17 -58.6736      18 -58.8682      19 -58.9959      20 -58.8233
      21 -58.9108      22 -58.8290      23 -58.8233      24 -75.8190      25 -75.7878
      26 -75.8107      27 -75.6681      28 -75.7436      29 -75.7404      30 -75.7977
      31 -75.6815      32 -75.7456      33 -75.8477      34 -75.7983      35 -75.7987
      36 -75.8597      37 -75.8233      38 -75.8033      39 -75.7880      40 -57.6187
      41 -58.7091      42 -58.7543      43 -58.7220      44 -58.7153      45 -58.4046
      46 -58.7283      47 -58.5061      48 -58.6657      49 -58.6339      50 -58.7732
      51 -58.8290      52 -58.7266      53 -58.5042      54 -58.6866      55 -58.4625
      56 -58.5800      57 -58.8597      58 -58.7135      59 -58.7867      60 -58.7673
      61 -58.5403      62 -58.7897      63 -58.6649      64 -58.7686      65 -58.7867
      66 -58.6882      67 -58.6990      68 -58.9594      69 -58.4666      70 -58.7656
      71 -58.9613      72 -58.7393
```

Here p = 0.515, and C = 0.051 V with a scatter of 0.043 V, so the correction is −0.019 − 0.2630 × (−0.485)² + 0.2630 × (0.515)² − (0.515)(0.051) − (+1)(−0.147) = +0.109 eV. Charge 0 then relaxes by (−974.5485 + (0.109)) − (−975.0295 + (0.000)) = 0.59 eV.

At charge −1, with the atoms of charge 0, VASP ended with these iterations and levels, in eV.

```
       N       E                     dE             d eps       ncg     rms          rms(c)
...
DAV:  24    -0.970011777256E+03   -0.78297E-02   -0.20463E-02  1712   0.275E-01    0.365E-01
DAV:  25    -0.970014662561E+03   -0.28853E-02   -0.46755E-03  1536   0.149E-01    0.262E-01
DAV:  26    -0.970015532608E+03   -0.87005E-03   -0.14073E-03  1528   0.902E-02    0.159E-01
DAV:  27    -0.970016302724E+03   -0.77012E-03   -0.10980E-03  1624   0.847E-02    0.843E-02
DAV:  28    -0.970016723310E+03   -0.42059E-03   -0.37161E-04  1080   0.465E-02    0.626E-02
DAV:  29    -0.970016677500E+03    0.45810E-04   -0.10429E-04   800   0.260E-02
   1 F= -.97001668E+03 E0= -.97001668E+03  d E =-.107254E-05  mag=    -1.0005

  free  energy   TOTEN  =      -970.01667750 eV
  energy  without entropy=     -970.01667643  energy(sigma->0) =     -970.01667696

 spin component 1
 k-point     1 :       0.2300    0.2280    0.2500
  band No.  band energies     occupation
    283       3.5072      1.00000
    284       3.5672      1.00000
    285       3.7276      1.00000
    286       3.8452      1.00000
    287       3.9050      1.00000
    288       4.0607      1.00000
    289       5.1457      0.00000
    290       5.2102      0.00000
    291       5.2333      0.00000
    292       5.2611      0.00000
    293       5.2917      0.00000
    294       5.3214      0.00000
 spin component 2
 k-point     1 :       0.2300    0.2280    0.2500
  band No.  band energies     occupation
    284       3.6560      1.00000
    285       3.6809      1.00000
    286       3.7816      1.00000
    287       3.8295      1.00000
    288       3.8792      1.00000
    289       5.0058      0.99999
    290       5.1276      0.00001
    291       5.1814      0.00000
    292       5.2083      0.00000
    293       5.2443      0.00000
    294       5.2665      0.00000
    295       5.3063      0.00000
```

This single point took 7 min of wall time on 16 CPU cores. Its potentials at the atoms were these, and are compared with those of the old charge's relaxed cell. Its atoms are O 1 to 15, Ti 16 to 23, Mn 24 to 39 and Se 40 to 72.

```
       1 -75.2372       2 -75.3507       3 -75.3075       4 -75.2167       5 -75.1705
       6 -75.3346       7 -75.3162       8 -75.1405       9 -75.2144      10 -75.3091
      11 -75.4139      12 -75.2198      13 -75.1379      14 -75.3455      15 -75.3099
      16 -58.6776      17 -58.5414      18 -58.8439      19 -58.7340      20 -58.7029
      21 -58.6830      22 -58.6878      23 -58.6781      24 -75.6726      25 -75.7877
      26 -75.8313      27 -75.7245      28 -75.7720      29 -75.7511      30 -75.7991
      31 -75.7330      32 -75.7025      33 -75.8208      34 -75.7229      35 -75.8177
      36 -75.7660      37 -75.7408      38 -75.8306      39 -75.8391      40 -57.6020
      41 -58.7135      42 -58.8165      43 -58.7210      44 -58.6320      45 -58.5080
      46 -58.7593      47 -58.4266      48 -58.7036      49 -58.6574      50 -58.7497
      51 -58.7335      52 -58.7344      53 -58.5496      54 -58.7797      55 -58.4465
      56 -58.6314      57 -58.7723      58 -58.7399      59 -58.7281      60 -58.6764
      61 -58.5317      62 -58.8145      63 -58.5517      64 -58.8090      65 -58.7321
      66 -58.7769      67 -58.6625      68 -58.6860      69 -58.4941      70 -58.8109
      71 -58.6233      72 -58.7496
```

Here p = 0.000, and C = −0.104 V with a scatter of 0.050 V, so the correction is 0.000 − 0.2630 × (0.000)² + 0.2630 × (−1.000)² − (−1.000)(−0.104) − (−1)(0.000) = +0.159 eV. Charge −1 then relaxes by (−970.0167 + (0.159)) − (−970.1928 + (−0.019)) = 0.35 eV. At these atoms the electron is spread widely enough to count as a band's, so the defect's own relaxation energy may be larger than this.

The level is the difference of the two formation energies, 3.83 − (2.90) = 0.93 eV above the valence band. A carrier spread out at the other charge's atoms, so the marked energies may be only bounds, with no band shape.

| The carrier comes from or goes to the | Zero-phonon line (eV) | Absorption (eV) | Emission (eV) | Width at 300 K (eV) |
|---|---|---|---|---|
| conduction band | 1.00 − 0.93 = 0.06 | 0.06 + 0.59 = 0.65 ± 0.15 | 0.06 − 0.35 = −0.29 ± 0.07 or less (so no light) |  |
| valence band | 0.93 | 0.93 + 0.35 = 1.29 ± 0.07 or more | 0.93 − 0.59 = 0.34 ± 0.15 |  |

### The O vacancy (+2/+1)

Among the native defects, the two relaxed states gave these values.

| State | E_defect − E_perfect (eV) | Far atoms' constant (V) | E_corr (eV) | E_f against the pure elements, at E_F = 0 (eV) |
|---|---|---|---|---|
| O vacancy at +2 | 2.007 | 0.103 | 0.305 | 4.41 |
| O vacancy at +1 | 6.373 | 0.070 | 0.057 | 4.64 |

At charge +2, with the atoms of charge +1, VASP ended with these iterations and levels, in eV.

```
       N       E                     dE             d eps       ncg     rms          rms(c)
...
DAV:  24    -0.967199252031E+03   -0.45450E-02   -0.10577E-02  1728   0.204E-01    0.355E-01
DAV:  25    -0.967202972767E+03   -0.37207E-02   -0.37857E-03  1680   0.121E-01    0.196E-01
DAV:  26    -0.967203809538E+03   -0.83677E-03   -0.63455E-04  1352   0.664E-02    0.119E-01
DAV:  27    -0.967204281095E+03   -0.47156E-03   -0.39492E-04  1120   0.617E-02    0.635E-02
DAV:  28    -0.967204463286E+03   -0.18219E-03   -0.32188E-04   992   0.379E-02    0.500E-02
DAV:  29    -0.967204434885E+03    0.28401E-04   -0.43040E-05   792   0.222E-02
   1 F= -.96720443E+03 E0= -.96720443E+03  d E =-.607686E-12  mag=    -0.0000

  free  energy   TOTEN  =      -967.20443488 eV
  energy  without entropy=     -967.20443488  energy(sigma->0) =     -967.20443488

 spin component 1
 k-point     1 :       0.2300    0.2280    0.2500
  band No.  band energies     occupation
    279       3.2952      1.00000
    280       3.3597      1.00000
    281       3.5334      1.00000
    282       3.6400      1.00000
    283       3.7340      1.00000
    284       3.8395      1.00000
    285       4.2076      0.00000
    286       4.5472      0.00000
    287       4.9010      0.00000
    288       4.9680      0.00000
    289       5.0375      0.00000
    290       5.0665      0.00000
 spin component 2
 k-point     1 :       0.2300    0.2280    0.2500
  band No.  band energies     occupation
    279       3.3318      1.00000
    280       3.4384      1.00000
    281       3.5569      1.00000
    282       3.5965      1.00000
    283       3.6834      1.00000
    284       3.7961      1.00000
    285       4.2943      0.00000
    286       4.6510      0.00000
    287       4.9384      0.00000
    288       4.9955      0.00000
    289       5.0251      0.00000
    290       5.0901      0.00000
```

This single point took 7 min of wall time on 16 CPU cores. Its potentials at the atoms were these, and are compared with those of the old charge's relaxed cell. Its atoms are O 1 to 15, Ti 16 to 23, Mn 24 to 39 and Se 40 to 71.

```
       1 -75.2561       2 -75.9270       3 -75.4432       4 -75.3099       5 -75.2639
       6 -75.4613       7 -75.4055       8 -75.2057       9 -75.3363      10 -75.3791
      11 -75.8031      12 -75.2244      13 -75.2844      14 -75.4152      15 -75.4887
      16 -58.9486      17 -59.2728      18 -59.0484      19 -59.0242      20 -59.0920
      21 -58.9537      22 -58.9870      23 -58.9227      24 -76.1284      25 -75.8792
      26 -76.0062      27 -76.5744      28 -75.8838      29 -76.0025      30 -75.8793
      31 -75.7507      32 -75.9165      33 -76.1100      34 -75.8914      35 -75.9149
      36 -75.9382      37 -75.8994      38 -76.0149      39 -75.8390      40 -59.0399
      41 -58.8262      42 -59.0567      43 -58.9191      44 -58.8592      45 -58.7932
      46 -58.5354      47 -58.7250      48 -58.9814      49 -58.7294      50 -58.7814
      51 -58.7752      52 -58.5948      53 -58.8544      54 -58.5406      55 -58.7495
      56 -58.7878      57 -58.7146      58 -58.7779      59 -59.0718      60 -58.5267
      61 -58.8498      62 -59.2998      63 -58.8924      64 -58.7687      65 -58.8503
      66 -58.8746      67 -58.8983      68 -58.4524      69 -58.8094      70 -58.9095
      71 -58.8502
```

Here p = −0.515, and C = 0.043 V with a scatter of 0.026 V, so the correction is 0.057 − 0.2630 × (0.485)² + 0.2630 × (1.485)² − (1.485)(0.043) − (+1)(0.070) = +0.442 eV. Charge +2 then relaxes by (−967.2044 + (0.442)) − (−967.4354 + (0.305)) = 0.37 eV.

At charge +1, with the atoms of charge +2, VASP ended with these iterations and levels, in eV.

```
       N       E                     dE             d eps       ncg     rms          rms(c)
...
DAV:  24    -0.962845308846E+03   -0.75552E-02   -0.19844E-02  1680   0.291E-01    0.317E-01
DAV:  25    -0.962847711011E+03   -0.24022E-02   -0.47668E-03  1568   0.148E-01    0.213E-01
DAV:  26    -0.962848449515E+03   -0.73850E-03   -0.73508E-04  1432   0.682E-02    0.141E-01
DAV:  27    -0.962848939098E+03   -0.48958E-03   -0.38648E-04  1176   0.642E-02    0.812E-02
DAV:  28    -0.962849248581E+03   -0.30948E-03   -0.58117E-04  1288   0.474E-02    0.555E-02
DAV:  29    -0.962849202983E+03    0.45598E-04   -0.49871E-05   808   0.227E-02
   1 F= -.96284920E+03 E0= -.96284920E+03  d E =-.118144E-29  mag=    -1.0007

  free  energy   TOTEN  =      -962.84920298 eV
  energy  without entropy=     -962.84920298  energy(sigma->0) =     -962.84920298

 spin component 1
 k-point     1 :       0.2300    0.2280    0.2500
  band No.  band energies     occupation
    279       3.3182      1.00000
    280       3.3662      1.00000
    281       3.5404      1.00000
    282       3.6704      1.00000
    283       3.7183      1.00000
    284       3.8229      1.00000
    285       4.9099      0.00000
    286       5.0043      0.00000
    287       5.0435      0.00000
    288       5.0714      0.00000
    289       5.1018      0.00000
    290       5.1520      0.00000
 spin component 2
 k-point     1 :       0.2300    0.2280    0.2500
  band No.  band energies     occupation
    280       3.4294      1.00000
    281       3.5252      1.00000
    282       3.5960      1.00000
    283       3.6633      1.00000
    284       3.7466      1.00000
    285       4.5776      1.00000
    286       4.9007      0.00000
    287       4.9972      0.00000
    288       5.0286      0.00000
    289       5.0793      0.00000
    290       5.1107      0.00000
    291       5.1433      0.00000
```

This single point took 6 min of wall time on 16 CPU cores. Its potentials at the atoms were these, and are compared with those of the old charge's relaxed cell. Its atoms are O 1 to 15, Ti 16 to 23, Mn 24 to 39 and Se 40 to 71.

```
       1 -75.3310       2 -75.3586       3 -75.5891       4 -75.3430       5 -75.3168
       6 -75.5887       7 -75.5547       8 -75.3077       9 -75.2952      10 -75.5396
      11 -75.4591      12 -75.3404      13 -75.3721      14 -75.4656      15 -75.4333
      16 -59.0580      17 -57.9929      18 -59.0218      19 -59.0147      20 -58.9140
      21 -59.0608      22 -59.0926      23 -58.9993      24 -76.1051      25 -75.9311
      26 -75.9383      27 -76.3876      28 -75.8672      29 -75.9195      30 -75.8966
      31 -75.8112      32 -75.7939      33 -75.8794      34 -75.9633      35 -75.9838
      36 -75.9443      37 -75.9619      38 -75.9588      39 -75.9257      40 -58.7557
      41 -58.8655      42 -58.6333      43 -58.9078      44 -58.7440      45 -58.9192
      46 -58.6156      47 -58.8580      48 -58.7427      49 -58.7789      50 -58.8359
      51 -58.8143      52 -58.6310      53 -58.8693      54 -58.6055      55 -58.8046
      56 -58.8745      57 -58.8368      58 -58.8516      59 -58.8387      60 -58.6251
      61 -58.8644      62 -58.7200      63 -58.8997      64 -58.8539      65 -58.8100
      66 -58.7501      67 -58.9041      68 -58.5795      69 -58.9099      70 -58.9183
      71 -58.9161
```

Here p = −1.030, and C = −0.035 V with a scatter of 0.018 V, so the correction is 0.305 − 0.2630 × (0.970)² + 0.2630 × (−0.030)² − (−0.030)(−0.035) − (−1)(0.103) = +0.159 eV. Charge +1 then relaxes by (−962.8492 + (0.159)) − (−963.0695 + (0.057)) = 0.32 eV.

The level is the difference of the two formation energies, 4.64 − (4.41) = 0.23 eV above the valence band. Between the two relaxed structures the atoms move by ΔQ = √(Σ m Δr²) = 4.41 amu^½ Å, and the furthest by 0.27 Å. Charge +2 is never the lowest, so it is metastable. Charge +1 is never the lowest, so it is metastable. ΔQ counts only the supercell's atoms, so the frequency takes the relaxation energies E′ before any correction, 0.231 eV at charge +2 and 0.220 eV at +1. Taking that one coordinate as harmonic, ħω = ħ√(2E′)/ΔQ is then 10.0 and 9.7 meV. The Huang–Rhys factors, the corrected energies over those, are 36.9 and 33.2. An emission band's width is √(8 ln 2) S_g ħω_g √(coth(ħω_e/2kT)/S_e), where g is the state that it ends in and e the one that it starts from.

| The carrier comes from or goes to the | Zero-phonon line (eV) | Absorption (eV) | Emission (eV) | Width at 300 K (eV) |
|---|---|---|---|---|
| conduction band | 1.00 − 0.23 = 0.76 | 0.76 + 0.37 = 1.13 ± 0.08 | 0.76 − 0.32 = 0.44 ± 0.08 | 0.29 |
| valence band | 0.23 | 0.23 + 0.32 = 0.55 ± 0.08 | 0.23 − 0.37 = −0.14 ± 0.08 (so no light) |  |

### The Ti vacancy (−3/−4)

Among the native defects, the two relaxed states gave these values.

| State | E_defect − E_perfect (eV) | Far atoms' constant (V) | E_corr (eV) | E_f against the pure elements, at E_F = 0 (eV) |
|---|---|---|---|---|
| Ti vacancy at −3 | 32.215 | 0.122 | 1.515 | 9.37 |
| Ti vacancy at −4 | 36.111 | 0.040 | 2.200 | 10.07 |

At charge −3, with the atoms of charge −4, VASP ended with these iterations and levels, in eV.

```
       N       E                     dE             d eps       ncg     rms          rms(c)
...
DAV:  24    -0.937175832741E+03   -0.44668E-02   -0.73396E-03  1616   0.184E-01    0.375E-01
DAV:  25    -0.937180186847E+03   -0.43541E-02   -0.70232E-03  1920   0.174E-01    0.172E-01
DAV:  26    -0.937181196511E+03   -0.10097E-02   -0.96390E-04  1416   0.714E-02    0.122E-01
DAV:  27    -0.937181674819E+03   -0.47831E-03   -0.12907E-03  1600   0.757E-02    0.867E-02
DAV:  28    -0.937181855076E+03   -0.18026E-03   -0.32018E-04   992   0.401E-02    0.687E-02
DAV:  29    -0.937181894596E+03   -0.39520E-04   -0.21256E-04   928   0.329E-02
   1 F= -.93718189E+03 E0= -.93718189E+03  d E =-.134239E-04  mag=     1.0000

  free  energy   TOTEN  =      -937.18189460 eV
  energy  without entropy=     -937.18188117  energy(sigma->0) =     -937.18188788

 spin component 1
 k-point     1 :       0.2300    0.2280    0.2500
  band No.  band energies     occupation
    280       3.2034      1.00000
    281       3.2739      1.00000
    282       3.4002      1.00000
    283       3.5406      1.00000
    284       3.5919      1.00000
    285       3.7499      1.00000
    286       4.8502      0.00000
    287       4.9335      0.00000
    288       4.9862      0.00000
    289       5.0076      0.00000
    290       5.0926      0.00000
    291       5.1224      0.00000
 spin component 2
 k-point     1 :       0.2300    0.2280    0.2500
  band No.  band energies     occupation
    279       3.2255      1.00000
    280       3.4208      1.00000
    281       3.4984      1.00000
    282       3.5398      1.00000
    283       3.6155      1.00000
    284       3.6989      0.99988
    285       3.8027      0.00012
    286       4.8881      0.00000
    287       4.9349      0.00000
    288       5.0298      0.00000
    289       5.0828      0.00000
    290       5.1530      0.00000
```

This single point took 7 min of wall time on 16 CPU cores. Its potentials at the atoms were these, and are compared with those of the old charge's relaxed cell. Its atoms are O 1 to 16, Ti 17 to 23, Mn 24 to 39 and Se 40 to 71.

```
       1 -75.5003       2 -74.8863       3 -75.6536       4 -75.3645       5 -75.1696
       6 -75.4315       7 -75.4578       8 -74.7545       9 -74.9828      10 -75.4502
      11 -74.8266      12 -75.5371      13 -75.0784      14 -75.3721      15 -75.4652
      16 -75.5370      17 -59.1307      18 -59.0902      19 -58.9102      20 -59.0659
      21 -58.5155      22 -58.9773      23 -58.5292      24 -76.1335      25 -76.1622
      26 -76.0903      27 -75.9417      28 -75.6831      29 -76.1317      30 -76.1224
      31 -75.8774      32 -75.9081      33 -76.0695      34 -76.0305      35 -75.8006
      36 -76.0108      37 -76.1751      38 -76.4302      39 -76.2115      40 -59.1845
      41 -59.0798      42 -58.9573      43 -59.1261      44 -58.8818      45 -58.5748
      46 -58.8639      47 -58.7546      48 -59.0958      49 -58.9782      50 -59.0487
      51 -59.0044      52 -58.8803      53 -58.0547      54 -58.8638      55 -58.8483
      56 -58.9994      57 -59.0662      58 -59.0590      59 -59.0430      60 -58.7200
      61 -59.1093      62 -58.8027      63 -58.9827      64 -59.0630      65 -59.1939
      66 -59.0389      67 -59.0388      68 -58.8295      69 -59.0759      70 -58.7791
      71 -59.1065
```

Here p = 2.059, and C = 0.076 V with a scatter of 0.044 V, so the correction is 2.200 − 0.2630 × (−1.941)² + 0.2630 × (−0.941)² − (−0.941)(0.076) − (+1)(0.040) = +1.474 eV. Charge −3 then relaxes by (−937.1819 + (1.474)) − (−937.2274 + (1.515)) = 0.00 eV. At these atoms the hole is spread widely enough to count as a band's, so the defect's own relaxation energy may be larger than this.

At charge −4, with the atoms of charge −3, VASP ended with these iterations and levels, in eV.

```
       N       E                     dE             d eps       ncg     rms          rms(c)
...
DAV:  24    -0.932894675908E+03   -0.14938E-02   -0.81468E-03  1600   0.219E-01    0.538E-01
DAV:  25    -0.932900239840E+03   -0.55639E-02   -0.15555E-02  1792   0.235E-01    0.264E-01
DAV:  26    -0.932902551060E+03   -0.23112E-02   -0.26937E-03  1544   0.116E-01    0.172E-01
DAV:  27    -0.932902920308E+03   -0.36925E-03   -0.17174E-03  1456   0.810E-02    0.994E-02
DAV:  28    -0.932903235469E+03   -0.31516E-03   -0.99392E-04  1552   0.740E-02    0.717E-02
DAV:  29    -0.932903329824E+03   -0.94355E-04   -0.15945E-04   800   0.321E-02
   1 F= -.93290333E+03 E0= -.93290333E+03  d E =-.359995E-39  mag=    -0.0000

  free  energy   TOTEN  =      -932.90332982 eV
  energy  without entropy=     -932.90332982  energy(sigma->0) =     -932.90332982

 spin component 1
 k-point     1 :       0.2300    0.2280    0.2500
  band No.  band energies     occupation
    280       3.2370      1.00000
    281       3.2971      1.00000
    282       3.4696      1.00000
    283       3.5514      1.00000
    284       3.6551      1.00000
    285       3.7425      1.00000
    286       4.8379      0.00000
    287       4.9021      0.00000
    288       4.9607      0.00000
    289       4.9915      0.00000
    290       5.0541      0.00000
    291       5.1273      0.00000
 spin component 2
 k-point     1 :       0.2300    0.2280    0.2500
  band No.  band energies     occupation
    280       3.4397      1.00000
    281       3.5030      1.00000
    282       3.6042      1.00000
    283       3.7296      1.00000
    284       3.8190      1.00000
    285       4.4164      1.00000
    286       4.8343      0.00000
    287       4.9112      0.00000
    288       4.9738      0.00000
    289       5.0427      0.00000
    290       5.0943      0.00000
    291       5.1158      0.00000
```

This single point took 7 min of wall time on 16 CPU cores. Its potentials at the atoms were these, and are compared with those of the old charge's relaxed cell. Its atoms are O 1 to 16, Ti 17 to 23, Mn 24 to 39 and Se 40 to 71.

```
       1 -75.3649       2 -73.1641       3 -75.6339       4 -75.4614       5 -75.2550
       6 -75.5931       7 -75.5661       8 -74.8037       9 -75.0519      10 -75.5370
      11 -74.8517      12 -75.6454      13 -75.1479      14 -75.4650      15 -75.5187
      16 -75.6389      17 -59.0137      18 -59.0680      19 -58.9932      20 -59.1170
      21 -58.5508      22 -59.0639      23 -58.5962      24 -76.1579      25 -76.1613
      26 -76.1014      27 -75.1138      28 -75.2264      29 -76.0703      30 -76.1779
      31 -75.9854      32 -75.9656      33 -76.1676      34 -76.0436      35 -75.6767
      36 -76.1660      37 -76.1743      38 -75.9777      39 -76.2681      40 -59.0758
      41 -58.9817      42 -58.7469      43 -59.1465      44 -59.0156      45 -58.4752
      46 -58.8568      47 -58.6357      48 -59.0753      49 -59.0894      50 -59.1774
      51 -58.9618      52 -58.8164      53 -58.9382      54 -58.9237      55 -58.6014
      56 -59.0968      57 -58.8405      58 -59.1505      59 -59.0674      60 -58.8133
      61 -59.1838      62 -58.8317      63 -59.0652      64 -59.1859      65 -59.1288
      66 -58.9924      67 -59.1574      68 -58.1955      69 -59.1547      70 -58.8525
      71 -59.1678
```

Here p = 1.544, and C = −0.056 V with a scatter of 0.038 V, so the correction is 1.515 − 0.2630 × (−1.456)² + 0.2630 × (−2.456)² − (−2.456)(−0.056) − (−1)(0.122) = +2.527 eV. Charge −4 then relaxes by (−932.9033 + (2.527)) − (−933.3318 + (2.200)) = 0.76 eV.

One of the two relaxation energies, before or after its correction, is next to nothing or negative, so no band's shape is worked out.

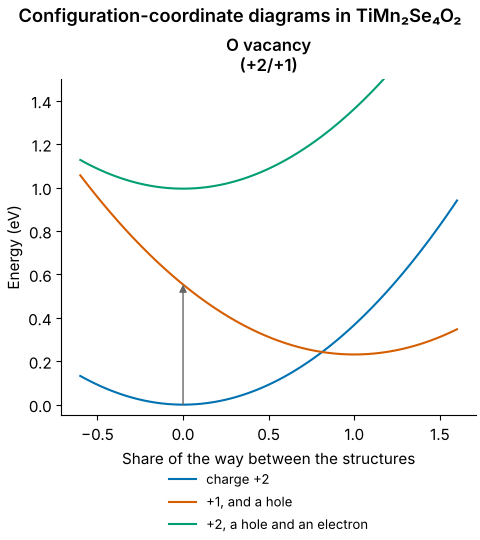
For one transition that has a band shape, each charge state's energy along the straight line between the two relaxed structures, drawn as a parabola through its two calculated points. The arrow up is absorption of an electron from the valence band into the defect, and any arrow down is emission as a hole is caught. The green curve is the blue one raised by the gap.

### Limits

Only two points fix each parabola, so a large change of structure is described roughly. No transition's strength was calculated, nor the rate at which it would pass without light, so these are where bands would lie and not how bright they would be. An absorption above the gap would be hidden by the crystal's own. The error bars leave out the cell's size and the functional.
